# Simulated properties of Sr3Sn2Mo7O28, polymorph F1 (part 3 of 4)

The nominal charges in Sr3Sn2Mo7O28 are Sr +2, Sn +4, Mo +6 and O -2. A structure search gave the polymorphs and their orderings their names. “The learned potential” is the interatomic potential of that search. PET-MAD and PET-OMat are open learned potentials, and are named wherever they're used. Our DFT code, like VASP, is a plane-wave DFT code. These logs supplement a report on the compound, whose other calculations supply the inputs that aren't derived here.

F1-1, one ordering of polymorph F1, as relaxed in r²SCAN+rVV10 with no U, in fractional coordinates:
P1; a 7.419, b 7.441, c 10.093, α 110.0, β 90.1, γ 100.1
Sr 0.114 0.664 0.844
Sr 0.350 0.574 0.165
Sr 0.844 0.944 0.162
Sn 0.563 0.102 0.786
Sn 0.680 0.315 0.504
Mo 0.209 0.800 0.503
Mo 0.170 0.302 0.518
Mo 0.572 0.616 0.804
Mo 0.786 0.401 0.150
Mo 0.326 0.056 0.219
Mo 0.716 0.816 0.501
Mo 0.067 0.103 0.807
O 0.514 0.935 0.190
O 0.554 0.646 0.380
O 0.725 0.028 0.444
O 0.705 0.607 0.152
O 0.416 0.235 0.424
O 0.319 0.485 0.657
O 0.994 0.035 0.948
O 0.140 0.106 0.586
O 0.420 0.548 0.919
O 0.689 0.215 0.987
O 0.444 0.908 0.591
O 0.246 0.862 0.350
O 0.612 0.325 0.708
O 0.499 0.846 0.832
O 0.381 0.238 0.148
O 0.105 0.160 0.326
O 0.211 0.553 0.432
O 0.019 0.450 0.138
O 0.922 0.743 0.434
O 0.792 0.996 0.700
O 0.783 0.685 0.902
O 0.673 0.606 0.609
O 0.017 0.334 0.841
O 0.160 0.862 0.099
O 0.958 0.388 0.567
O 0.753 0.311 0.298
O 0.099 0.834 0.677
O 0.314 0.160 0.848
Sr has 7 or 8 O at 2.42–2.93 Å (uncounted ones from 2.94); Sn has 6 O at 2.02–2.14 Å; Mo has 4 or 5 O at 1.71–2.19 Å (uncounted ones from 2.25).
By those neighbours, the Sr polyhedra share corners, edges and faces with one another and form chains; the Sn polyhedra share corners with one another and form isolated groups; the Mo polyhedra share corners and edges with one another and form isolated groups. All the bonds between cations and anions together form a three-dimensional network.

F1-2, an ordering of polymorph F1, as relaxed in r²SCAN+rVV10 with no U, in fractional coordinates:
P1; a 7.394, b 7.473, c 9.833, α 71.5, β 83.0, γ 81.8
Sr 0.103 0.159 0.164
Sr 0.304 0.629 0.874
Sr 0.850 0.131 0.857
Sn 0.561 0.667 0.212
Sn 0.687 0.719 0.492
Mo 0.181 0.714 0.516
Mo 0.157 0.228 0.476
Mo 0.565 0.176 0.194
Mo 0.781 0.691 0.822
Mo 0.329 0.203 0.783
Mo 0.669 0.207 0.507
Mo 0.064 0.688 0.194
O 0.529 0.278 0.813
O 0.594 0.707 0.698
O 0.725 0.412 0.541
O 0.853 0.456 0.860
O 0.423 0.224 0.564
O 0.315 0.172 0.338
O 0.015 0.897 0.057
O 0.134 0.481 0.410
O 0.428 0.346 0.074
O 0.653 0.709 0.990
O 0.449 0.687 0.415
O 0.257 0.513 0.660
O 0.613 0.373 0.295
O 0.506 0.964 0.163
O 0.360 0.958 0.845
O 0.105 0.197 0.668
O 0.224 0.900 0.574
O 0.981 0.793 0.822
O 0.928 0.705 0.580
O 0.800 0.698 0.291
O 0.784 0.187 0.107
O 0.655 0.016 0.403
O 0.020 0.505 0.131
O 0.168 0.267 0.911
O 0.954 0.182 0.418
O 0.736 0.028 0.662
O 0.111 0.831 0.328
O 0.314 0.661 0.149
Sr has 7 or 8 O at 2.37–2.92 Å (uncounted ones from 2.86); Sn has 6 O at 2.01–2.17 Å; Mo has 4 to 6 O at 1.69–2.18 Å (uncounted ones from 2.23).
By those neighbours, the Sr polyhedra share corners and faces with one another and form chains; the Sn polyhedra share edges with one another and form isolated groups; the Mo polyhedra share corners and edges with one another and form isolated groups and chains. All the bonds between cations and anions together form a three-dimensional network.

A calculation below may use another cell or other axes, or relax the structure again.

## Thermal expansion and heat capacity of polymorph F1

The phonons here are calculated in the learned interatomic potential that was used for the structure search.

A harmonic crystal doesn't expand. A real one does because its frequencies change with strain, so that straining it can lower the phonons' free energy at the cost of some elastic energy. Two routes are taken. The first expands to first order about the static structure, which gives every direction. The second finds the least of the free energy over several volumes, which also gives the bulk modulus against temperature, but it keeps the static shape of the cell at each volume. Neither includes the change of frequency that the phonons' own amplitudes bring.

Polymorph F1 is an ensemble of orderings. The values are for ordering F1-1 (P1, 40 atoms) and ordering F1-2 (P1, 40 atoms), which stand for 83% and 17% of its weight at 300 K, each for itself and for any uncalculated orderings that are assigned to it. Its values are their averages with those weights, scaled to add up to one, at every temperature, and a spread is their weighted standard deviation. Each is a periodic ordering, so disorder within a crystal isn't included.

### Ordering F1-1

The ordering (P1, 40 atoms) was taken from DFT and relaxed again in the learned potential, since phonons need a structure at rest in the forces that are used. Its volume went from 12.855 to 12.779 Å³ per atom, a change of −0.6%, and the furthest that an atom moved within the cell was 0.035 Å. The conventional cell is then a = 7.398, b = 7.432 and c = 10.073 Å, with α = 110.0°, β = 90.1° and γ = 100.1°.

The force constants come from moving each of the 40 atoms of the primitive cell by ±0.02 Å along three axes, in a supercell of 3440 atoms whose shortest repeat is 36.4 Å. On a mesh of 8×8×6 wave vectors, which avoids Γ, the frequencies reach 30.05 THz and average 11.68 THz. As interpolated, the lowest is imaginary, at 0.71i THz, and the 0.02% of the modes that are imaginary or under 0.1 THz are left out of every sum.

The softest interpolated modes were calculated again in supercells that hold their wave vectors, which are given in the conventional cell's reciprocal axes.

| q | Atoms in the supercell | Lowest mode as interpolated (THz) | Calculated directly (THz) |
| --- | --- | --- | --- |
| (−5/29, 2/29, 2/29) | 1160 | 0.75i | 0.64 |
| (1/8, 0, −1/8) | 320 | 0.64i | 0.49 |

The mesh's modes are spread as follows, per atom of the crystal. Each mode is divided among the elements by their shares of its kinetic energy.

| Frequency (THz) | All | O | Sr | Mo | Sn |
| --- | --- | --- | --- | --- | --- |
| 0.00 to 1.00 | 0.0055 | 0.0015 | 0.0009 | 0.0022 | 0.0008 |
| 1.00 to 2.00 | 0.0582 | 0.0147 | 0.0171 | 0.0199 | 0.0066 |
| 2.00 to 3.01 | 0.1617 | 0.0402 | 0.0566 | 0.0488 | 0.0161 |
| 3.01 to 4.01 | 0.2064 | 0.0673 | 0.0497 | 0.0681 | 0.0213 |
| 4.01 to 5.01 | 0.2236 | 0.0840 | 0.0471 | 0.0696 | 0.0228 |
| 5.01 to 6.01 | 0.2122 | 0.1016 | 0.0302 | 0.0591 | 0.0213 |
| 6.01 to 7.01 | 0.1854 | 0.1219 | 0.0110 | 0.0378 | 0.0147 |
| 7.01 to 8.01 | 0.2009 | 0.1358 | 0.0057 | 0.0394 | 0.0201 |
| 8.01 to 9.02 | 0.1573 | 0.1240 | 0.0020 | 0.0231 | 0.0081 |
| 9.02 to 10.02 | 0.1711 | 0.1441 | 0.0014 | 0.0222 | 0.0034 |
| 10.02 to 11.02 | 0.1635 | 0.1454 | 0.0011 | 0.0142 | 0.0028 |
| 11.02 to 12.02 | 0.1749 | 0.1556 | 0.0009 | 0.0162 | 0.0022 |
| 12.02 to 13.02 | 0.1426 | 0.1241 | 0.0004 | 0.0151 | 0.0029 |
| 13.02 to 14.03 | 0.0612 | 0.0539 | 0.0001 | 0.0062 | 0.0010 |
| 14.03 to 15.03 | 0.1025 | 0.0945 | 0.0001 | 0.0061 | 0.0018 |
| 15.03 to 16.03 | 0.0721 | 0.0679 | 0.0001 | 0.0025 | 0.0016 |
| 16.03 to 17.03 | 0.0331 | 0.0306 | 0.0000 | 0.0019 | 0.0006 |
| 17.03 to 18.03 | 0.0173 | 0.0159 | 0.0000 | 0.0012 | 0.0002 |
| 18.03 to 19.03 | 0.0250 | 0.0236 | 0.0000 | 0.0009 | 0.0005 |
| 19.03 to 20.04 | 0.0444 | 0.0405 | 0.0000 | 0.0036 | 0.0002 |
| 20.04 to 21.04 | 0.0467 | 0.0418 | 0.0000 | 0.0047 | 0.0002 |
| 21.04 to 22.04 | 0.0358 | 0.0316 | 0.0000 | 0.0041 | 0.0001 |
| 22.04 to 23.04 | 0.0599 | 0.0518 | 0.0000 | 0.0079 | 0.0001 |
| 23.04 to 24.04 | 0.0382 | 0.0331 | 0.0000 | 0.0050 | 0.0001 |
| 24.04 to 25.05 | 0.0458 | 0.0397 | 0.0000 | 0.0060 | 0.0001 |
| 25.05 to 26.05 | 0.0799 | 0.0688 | 0.0000 | 0.0110 | 0.0000 |
| 26.05 to 27.05 | 0.0585 | 0.0516 | 0.0000 | 0.0068 | 0.0001 |
| 27.05 to 28.05 | 0.0988 | 0.0883 | 0.0000 | 0.0104 | 0.0001 |
| 28.05 to 29.05 | 0.0914 | 0.0826 | 0.0000 | 0.0087 | 0.0001 |
| 29.05 to 30.05 | 0.0255 | 0.0234 | 0.0000 | 0.0021 | 0.0000 |

#### Heat capacity and entropy

With x = hν/kT, a mode adds k·x²eˣ/(eˣ − 1)² to the heat capacity, k[x/(eˣ − 1) − ln(1 − e⁻ˣ)] to the entropy, and hν/2 + kT ln(1 − e⁻ˣ) to the free energy. These are averaged over the mesh, and given per atom. The mean square frequency is 198.81 THz², which corresponds to a Debye temperature of (h/k)·√(5⟨ν²⟩/3) = 874 K.

| T (K) | Free energy (meV) | Energy (meV) | Entropy (k) | Cv (k) | Cv (J/(g K)) |
| --- | --- | --- | --- | --- | --- |
| 0 | 72.44 | 72.44 | 0.0000 | 0.0000 | 0.0000 |
| 30 | 72.41 | 72.52 | 0.0440 | 0.1233 | 0.0253 |
| 40 | 72.35 | 72.68 | 0.0940 | 0.2327 | 0.0478 |
| 50 | 72.24 | 72.93 | 0.1590 | 0.3551 | 0.0729 |
| 75 | 71.69 | 74.04 | 0.3629 | 0.6709 | 0.1377 |
| 100 | 70.66 | 75.80 | 0.5968 | 0.9639 | 0.1979 |
| 125 | 69.11 | 78.16 | 0.8400 | 1.2183 | 0.2501 |
| 150 | 67.04 | 81.02 | 1.0817 | 1.4342 | 0.2945 |
| 200 | 61.37 | 87.97 | 1.5434 | 1.7736 | 0.3641 |
| 250 | 53.80 | 96.18 | 1.9675 | 2.0248 | 0.4157 |
| 300 | 44.47 | 105.33 | 2.3542 | 2.2146 | 0.4547 |
| 350 | 33.56 | 115.20 | 2.7070 | 2.3595 | 0.4844 |
| 400 | 21.19 | 125.62 | 3.0296 | 2.4712 | 0.5074 |
| 450 | 7.49 | 136.46 | 3.3259 | 2.5582 | 0.5252 |
| 500 | −7.44 | 147.64 | 3.5992 | 2.6267 | 0.5393 |
| 600 | −40.61 | 170.73 | 4.0874 | 2.7251 | 0.5595 |
| 700 | −77.70 | 194.51 | 4.5127 | 2.7903 | 0.5729 |
| 800 | −118.24 | 218.76 | 4.8884 | 2.8353 | 0.5821 |
| 900 | −161.84 | 243.34 | 5.2243 | 2.8675 | 0.5887 |
| 1000 | −208.19 | 268.16 | 5.5277 | 2.8912 | 0.5936 |

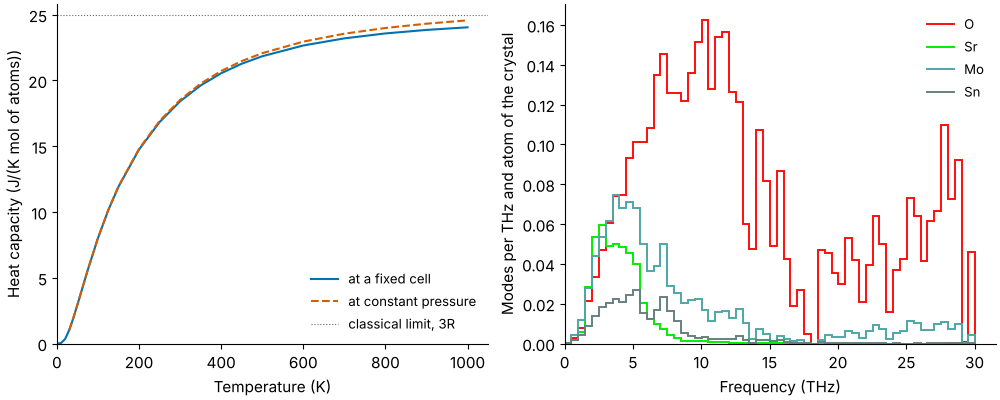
The lattice's heat capacity in ordering F1-1 (left), and the density of the phonons from which it comes, divided among the elements by their shares of each mode's kinetic energy (right).

#### Stiffness

The cell was strained by ±0.6% in each of the six Voigt directions, with shears as engineering strains, and its atoms were relaxed each time. x, y and z are the Cartesian axes in which the conventional cell's unit vectors are a = (1.000, 0.000, 0.000), b = (−0.176, 0.984, 0.000), c = (−0.002, −0.348, 0.937). Stresses are in GPa, and positive in tension.

| Strain | xx | yy | zz | yz | xz | xy | Energy (meV/atom) | Largest shift (Å) |
| --- | --- | --- | --- | --- | --- | --- | --- | --- |
| +xx | 1.267 | 0.287 | 0.392 | 0.001 | 0.012 | 0.050 | 0.309 | 0.016 |
| −xx | −1.371 | −0.299 | −0.409 | 0.003 | −0.011 | −0.058 | 0.326 | 0.017 |
| +yy | 0.287 | 1.029 | 0.385 | 0.020 | 0.019 | −0.028 | 0.251 | 0.020 |
| −yy | −0.298 | −1.116 | −0.402 | −0.026 | −0.018 | 0.038 | 0.266 | 0.020 |
| +zz | 0.389 | 0.383 | 0.963 | −0.043 | −0.021 | −0.020 | 0.234 | 0.017 |
| −zz | −0.414 | −0.402 | −1.019 | 0.043 | 0.018 | 0.018 | 0.243 | 0.016 |
| +yz | 0.000 | 0.023 | −0.045 | 0.156 | −0.040 | 0.010 | 0.039 | 0.019 |
| −yz | 0.000 | −0.022 | 0.042 | −0.161 | 0.039 | −0.010 | 0.040 | 0.019 |
| +xz | 0.012 | 0.018 | −0.023 | −0.040 | 0.212 | 0.021 | 0.052 | 0.015 |
| −xz | −0.012 | −0.020 | 0.017 | 0.040 | −0.210 | −0.021 | 0.052 | 0.015 |
| +xy | 0.053 | −0.035 | −0.017 | 0.010 | 0.021 | 0.194 | 0.048 | 0.014 |
| −xy | −0.054 | 0.032 | 0.020 | −0.010 | −0.021 | −0.194 | 0.048 | 0.014 |

Each column of the stiffness is the difference between two such stresses over 0.012. So C₁₁ = (1.267 − (−1.371))/0.012 = 219.8 GPa. Making the matrix symmetric and giving it the relaxed structure's symmetry changes no entry by more than 0.2 GPa.

| C (GPa) | xx | yy | zz | yz | xz | xy |
| --- | --- | --- | --- | --- | --- | --- |
| xx | 219.8 | 48.8 | 66.8 | −0.1 | 2.0 | 9.0 |
| yy | 48.8 | 178.8 | 65.5 | 3.8 | 3.1 | −5.5 |
| zz | 66.8 | 65.5 | 165.2 | −7.2 | −3.3 | −3.1 |
| yz | −0.1 | 3.8 | −7.2 | 26.4 | −6.6 | 1.7 |
| xz | 2.0 | 3.1 | −3.3 | −6.6 | 35.2 | 3.6 |
| xy | 9.0 | −5.5 | −3.1 | 1.7 | 3.6 | 32.3 |

Its least eigenvalue is 20.9 GPa, so it resists every strain. Its inverse is the compliance S, and one over the sum of S's upper left nine entries is the static bulk modulus under even pressure, 102.0 GPa.

#### Grüneisen parameters

The force constants were calculated again in each of the twelve strained cells. A mode with eigenvector e and angular frequency ω then has γᵢ = −⟨e|∂D/∂εᵢ|e⟩/(2ω²) = −∂ln ω/∂εᵢ, where D is the dynamical matrix, and its volume parameter is the mean of γ along x, y and z. The optical modes at Γ are these. Modes within 0.005 THz share their mean. No separate long-range electric term is added to the phonons, so the splitting of longitudinal from transverse optical modes is missing at Γ and rough near it.

| Mode | THz | Mostly | γ xx | γ yy | γ zz | γ volume |
| --- | --- | --- | --- | --- | --- | --- |
| 4 | 1.81 | Sr 56% | 0.20 | −0.74 | 0.70 | 0.06 |
| 5 | 2.02 | Sr 50% | 0.68 | −0.20 | 1.22 | 0.57 |
| 6 | 2.27 | Sr 34% | 0.27 | −0.08 | 0.62 | 0.27 |
| 7 | 2.37 | Mo 37% | 0.18 | 1.13 | 0.88 | 0.73 |
| 8 | 2.62 | Sr 50% | 1.71 | 0.62 | 4.69 | 2.34 |
| 9 | 2.70 | Mo 31% | 0.20 | 0.33 | −0.05 | 0.16 |
| 10 | 2.85 | Sr 36% | 0.54 | 1.09 | 1.14 | 0.93 |
| 11 | 2.96 | Mo 36% | 0.84 | 0.54 | 1.64 | 1.01 |
| 12 | 3.07 | Mo 36% | 0.48 | 1.05 | 0.99 | 0.84 |
| 13 | 3.23 | Sr 34% | 0.11 | 0.41 | 0.22 | 0.25 |
| 14 | 3.40 | O 35% | 0.85 | 0.72 | 1.18 | 0.92 |
| 15 | 3.47 | Sr 35% | 0.33 | 0.26 | 1.25 | 0.62 |
| 16 | 3.75 | Mo 46% | 0.29 | 0.84 | 0.75 | 0.63 |
| 17 | 3.87 | O 47% | 1.76 | 0.81 | 0.16 | 0.91 |
| 18 | 3.93 | O 49% | 0.60 | 0.56 | 1.56 | 0.91 |
| 19 | 3.99 | Mo 42% | 0.64 | 1.03 | 1.49 | 1.05 |
| 20 | 4.07 | Sr 30% | 1.72 | 1.15 | 0.36 | 1.08 |
| 21 | 4.36 | O 44% | 1.59 | 0.11 | 0.77 | 0.82 |
| 22 | 4.56 | Mo 39% | 0.71 | 1.64 | 1.72 | 1.36 |
| 23 | 4.62 | O 40% | 2.01 | 0.65 | 1.10 | 1.25 |
| 24 | 4.67 | O 53% | 0.57 | 1.88 | 0.67 | 1.04 |
| 25 | 4.89 | O 46% | 2.69 | 0.25 | −0.04 | 0.96 |
| 26 | 4.98 | O 41% | 1.04 | 1.95 | 2.06 | 1.68 |
| 27 | 5.06 | O 38% | 1.39 | 3.28 | 0.71 | 1.79 |
| 28 | 5.08 | O 45% | 1.50 | 0.49 | 0.95 | 0.98 |
| 29 | 5.14 | O 43% | 1.73 | 1.13 | 0.92 | 1.26 |
| 30 | 5.38 | Mo 29% | 2.06 | 1.50 | 3.36 | 2.30 |
| 31 | 5.42 | O 61% | 0.48 | 0.84 | 0.54 | 0.62 |
| 32 | 5.55 | O 51% | 2.00 | 0.07 | 1.17 | 1.08 |
| 33 | 5.72 | O 63% | 2.12 | 0.62 | 0.04 | 0.93 |
| 34 | 5.99 | O 52% | 1.75 | 1.52 | 0.88 | 1.38 |
| 35 | 6.05 | O 57% | 1.20 | 0.98 | 1.31 | 1.16 |
| 36 | 6.15 | O 67% | 1.43 | 0.96 | 0.73 | 1.04 |
| 37 | 6.27 | O 58% | 1.03 | 1.18 | 1.23 | 1.15 |
| 38 | 6.56 | O 66% | 1.43 | 1.35 | 0.92 | 1.24 |
| 39 | 6.58 | O 82% | 0.60 | 1.02 | 0.72 | 0.78 |
| 40 | 6.66 | O 62% | 1.02 | 2.07 | 0.91 | 1.33 |
| 41 | 6.79 | O 81% | 1.26 | 1.04 | 1.74 | 1.35 |
| 42 | 6.93 | O 76% | 1.51 | 1.03 | 0.83 | 1.12 |
| 43 | 7.11 | O 48% | 1.50 | 0.54 | 1.51 | 1.18 |
| 44 | 7.22 | O 70% | 0.90 | 1.43 | 0.98 | 1.10 |
| 45 | 7.29 | O 56% | 0.93 | 1.95 | 0.79 | 1.23 |
| 46 | 7.38 | O 58% | 1.53 | 0.96 | 0.82 | 1.10 |
| 47 | 7.46 | O 68% | 0.77 | 1.03 | 0.39 | 0.73 |
| 48 | 7.54 | O 66% | 1.26 | 1.33 | 0.90 | 1.16 |
| 49 | 7.90 | O 65% | 0.85 | 1.01 | 0.54 | 0.80 |
| 50 | 7.95 | O 64% | 1.19 | 0.91 | 1.15 | 1.08 |
| 51 | 8.01 | O 73% | 0.70 | 0.86 | 0.82 | 0.79 |
| 52 | 8.35 | O 77% | 0.93 | 1.00 | 0.59 | 0.84 |
| 53 | 8.39 | O 93% | 0.52 | 0.85 | 0.73 | 0.70 |
| 54 | 8.43 | O 73% | 0.34 | 0.84 | 0.85 | 0.68 |
| 55 | 8.69 | O 82% | 0.78 | 0.38 | 0.44 | 0.53 |
| 56 | 8.82 | O 84% | 0.93 | 0.21 | 0.70 | 0.61 |
| 57 | 8.96 | O 86% | 0.70 | 0.76 | 0.72 | 0.73 |
| 58 | 9.25 | O 84% | 0.55 | 0.76 | 0.64 | 0.65 |
| 59 | 9.30 | O 81% | 0.71 | 0.05 | 0.75 | 0.50 |
| 60 | 9.44 | O 88% | 0.62 | 0.81 | 0.51 | 0.65 |
| 61 | 9.49 | O 75% | 0.81 | 0.24 | 0.23 | 0.43 |
| 62 | 9.59 | O 88% | 0.18 | 0.15 | 0.08 | 0.13 |
| 63 | 9.82 | O 82% | 0.66 | 0.30 | 0.74 | 0.57 |
| 64 | 9.91 | O 88% | 0.63 | 0.57 | 0.44 | 0.55 |
| 65 | 10.11 | O 92% | 0.52 | 0.29 | 0.44 | 0.42 |
| 66 | 10.18 | O 89% | 0.61 | 0.30 | 0.56 | 0.49 |
| 67 | 10.35 | O 89% | 0.49 | 0.85 | 0.48 | 0.61 |
| 68 | 10.41 | O 88% | 0.69 | 0.54 | 0.45 | 0.56 |
| 69 | 10.64 | O 86% | 0.74 | 0.72 | 0.64 | 0.70 |
| 70 | 10.95 | O 89% | 0.60 | 0.76 | 0.39 | 0.58 |
| 71 | 11.11 | O 90% | 0.49 | 1.11 | 0.38 | 0.66 |
| 72 | 11.25 | O 89% | 0.56 | 0.79 | 0.46 | 0.60 |
| 73 | 11.35 | O 91% | 0.65 | 0.54 | 0.87 | 0.68 |
| 74 | 11.46 | O 85% | 0.82 | 0.72 | 0.41 | 0.65 |
| 75 | 11.69 | O 88% | 0.75 | 0.50 | 0.29 | 0.51 |
| 76 | 11.73 | O 89% | 0.68 | 0.60 | 0.51 | 0.60 |
| 77 | 11.92 | O 87% | 0.56 | 0.93 | 0.67 | 0.72 |
| 78 | 12.13 | O 91% | 1.22 | 0.66 | 0.26 | 0.71 |
| 79 | 12.37 | O 92% | 0.65 | 0.80 | 0.51 | 0.65 |
| 80 | 12.57 | O 87% | 0.68 | 0.84 | 0.53 | 0.69 |
| 81 | 12.73 | O 85% | 1.22 | 0.24 | 0.44 | 0.63 |
| 82 | 12.88 | O 77% | 0.99 | 0.50 | 0.43 | 0.64 |
| 83 | 13.05 | O 83% | 0.86 | 0.92 | 0.33 | 0.71 |
| 84 | 13.30 | O 82% | 1.57 | 0.42 | 0.55 | 0.85 |
| 85 | 13.63 | O 96% | 0.35 | 1.29 | 0.54 | 0.72 |
| 86 | 14.17 | O 91% | 0.87 | 0.43 | −0.03 | 0.42 |
| 87 | 14.32 | O 93% | 0.94 | 0.51 | 0.41 | 0.62 |
| 88 | 14.40 | O 97% | 0.46 | 1.80 | 1.09 | 1.11 |
| 89 | 14.69 | O 90% | 0.81 | 0.18 | 0.65 | 0.55 |
| 90 | 14.91 | O 93% | 1.01 | 0.70 | 0.96 | 0.89 |
| 91 | 15.52 | O 95% | 1.63 | 0.58 | 0.57 | 0.93 |
| 92 | 15.63 | O 94% | 1.96 | 0.47 | 0.52 | 0.99 |
| 93 | 16.35 | O 93% | 0.58 | 0.85 | 0.76 | 0.73 |
| 94 | 17.26 | O 93% | 0.55 | 0.72 | 1.16 | 0.81 |
| 95 | 18.74 | O 96% | 0.47 | 1.18 | 1.26 | 0.97 |
| 96 | 19.42 | O 94% | 0.80 | 1.12 | 0.93 | 0.95 |
| 97 | 19.93 | O 91% | 0.69 | 0.56 | 1.15 | 0.80 |
| 98 | 20.48 | O 89% | 0.76 | 0.68 | 0.82 | 0.75 |
| 99 | 21.03 | O 88% | 0.79 | 0.44 | 1.08 | 0.77 |
| 100 | 21.47 | O 88% | 1.06 | 0.27 | 0.38 | 0.57 |
| 101 | 22.14 | O 86% | 0.83 | 0.49 | 0.52 | 0.61 |
| 102 | 22.65 | O 87% | 0.63 | 0.22 | 0.55 | 0.46 |
| 103 | 22.91 | O 87% | 0.74 | 0.30 | 0.71 | 0.58 |
| 104 | 23.12 | O 85% | 0.44 | 0.47 | 0.63 | 0.51 |
| 105 | 24.18 | O 88% | 0.69 | 0.47 | 0.68 | 0.62 |
| 106 | 24.70 | O 87% | 0.78 | 0.48 | 0.70 | 0.66 |
| 107 | 25.16 | O 87% | 0.07 | 0.48 | 0.50 | 0.35 |
| 108 | 25.43 | O 85% | 0.31 | 0.50 | 0.48 | 0.43 |
| 109 | 25.60 | O 87% | 0.59 | 0.45 | 0.44 | 0.50 |
| 110 | 25.83 | O 84% | 0.54 | 0.34 | 0.60 | 0.49 |
| 111 | 26.60 | O 94% | 0.50 | 0.42 | 0.42 | 0.45 |
| 112 | 26.79 | O 87% | 0.48 | 0.45 | 0.71 | 0.55 |
| 113 | 27.03 | O 84% | 0.27 | 0.30 | 0.55 | 0.37 |
| 114 | 27.47 | O 86% | 0.32 | 0.48 | 0.60 | 0.47 |
| 115 | 27.80 | O 91% | 0.40 | 0.33 | 0.32 | 0.35 |
| 116 | 27.82 | O 94% | 0.42 | 0.43 | 0.42 | 0.42 |
| 117 | 28.25 | O 94% | 0.36 | 0.41 | 0.45 | 0.41 |
| 118 | 28.57 | O 92% | 0.44 | 0.33 | 0.29 | 0.35 |
| 119 | 28.89 | O 90% | 0.38 | 0.31 | 0.36 | 0.35 |
| 120 | 29.62 | O 93% | 0.72 | 0.32 | 0.61 | 0.55 |

Over the whole mesh, with the branches numbered by frequency at each wave vector:

| Branch | Range (THz) | Mean γ | Its standard deviation | Heat capacity at 300 K (k) | Mostly |
| --- | --- | --- | --- | --- | --- |
| 1 | 0.71i to 2.03 | 0.55 | 0.69 | 0.975 | Mo 35% |
| 2 | 0.54 to 2.35 | 1.24 | 0.56 | 0.994 | Mo 34% |
| 3 | 0.70 to 2.47 | 1.16 | 0.56 | 0.992 | Sr 36% |
| 4 | 1.76 to 2.65 | 1.08 | 0.57 | 0.990 | Sr 36% |
| 5 | 1.99 to 2.70 | 1.29 | 0.46 | 0.988 | Sr 38% |
| 6 | 2.17 to 2.81 | 1.23 | 0.42 | 0.987 | Sr 35% |
| 7 | 2.30 to 3.01 | 1.30 | 0.48 | 0.985 | Sr 32% |
| 8 | 2.55 to 3.10 | 1.48 | 0.46 | 0.983 | Sr 33% |
| 9 | 2.67 to 3.19 | 1.16 | 0.38 | 0.982 | Mo 31% |
| 10 | 2.83 to 3.33 | 1.21 | 0.37 | 0.980 | Mo 31% |
| 11 | 2.92 to 3.45 | 1.15 | 0.30 | 0.979 | Mo 31% |
| 12 | 3.09 to 3.55 | 1.06 | 0.30 | 0.977 | Mo 33% |
| 13 | 3.22 to 3.64 | 1.03 | 0.31 | 0.975 | Mo 34% |
| 14 | 3.34 to 3.77 | 1.11 | 0.28 | 0.973 | Mo 34% |
| 15 | 3.49 to 3.92 | 1.06 | 0.27 | 0.971 | Mo 35% |
| 16 | 3.62 to 3.97 | 1.07 | 0.30 | 0.970 | Mo 34% |
| 17 | 3.74 to 4.08 | 1.13 | 0.26 | 0.968 | O 34% |
| 18 | 3.86 to 4.17 | 1.15 | 0.22 | 0.966 | O 35% |
| 19 | 3.94 to 4.32 | 1.24 | 0.26 | 0.964 | O 35% |
| 20 | 4.09 to 4.38 | 1.16 | 0.22 | 0.962 | O 36% |
| 21 | 4.26 to 4.52 | 1.21 | 0.18 | 0.960 | O 35% |
| 22 | 4.37 to 4.62 | 1.22 | 0.17 | 0.958 | O 36% |
| 23 | 4.48 to 4.72 | 1.18 | 0.19 | 0.956 | O 38% |
| 24 | 4.62 to 4.79 | 1.22 | 0.20 | 0.954 | O 38% |
| 25 | 4.71 to 4.95 | 1.17 | 0.22 | 0.952 | O 40% |
| 26 | 4.79 to 5.03 | 1.10 | 0.19 | 0.950 | O 43% |
| 27 | 4.94 to 5.10 | 1.14 | 0.20 | 0.948 | O 43% |
| 28 | 5.04 to 5.27 | 1.20 | 0.19 | 0.946 | O 44% |
| 29 | 5.16 to 5.34 | 1.20 | 0.19 | 0.943 | O 43% |
| 30 | 5.26 to 5.47 | 1.31 | 0.23 | 0.941 | O 41% |
| 31 | 5.40 to 5.53 | 1.30 | 0.22 | 0.939 | O 43% |
| 32 | 5.48 to 5.66 | 1.29 | 0.19 | 0.936 | O 48% |
| 33 | 5.58 to 5.85 | 1.13 | 0.17 | 0.933 | O 54% |
| 34 | 5.77 to 6.02 | 1.18 | 0.16 | 0.930 | O 58% |
| 35 | 5.89 to 6.11 | 1.16 | 0.21 | 0.927 | O 59% |
| 36 | 5.97 to 6.18 | 1.08 | 0.18 | 0.924 | O 60% |
| 37 | 6.14 to 6.39 | 1.08 | 0.18 | 0.921 | O 64% |
| 38 | 6.27 to 6.57 | 1.05 | 0.14 | 0.916 | O 69% |
| 39 | 6.39 to 6.70 | 1.11 | 0.15 | 0.913 | O 68% |
| 40 | 6.56 to 6.82 | 1.15 | 0.13 | 0.910 | O 68% |
| 41 | 6.67 to 6.92 | 1.16 | 0.13 | 0.907 | O 67% |
| 42 | 6.82 to 7.04 | 1.14 | 0.16 | 0.903 | O 67% |
| 43 | 6.94 to 7.21 | 1.05 | 0.13 | 0.900 | O 62% |
| 44 | 7.07 to 7.30 | 1.05 | 0.14 | 0.897 | O 66% |
| 45 | 7.17 to 7.44 | 1.06 | 0.16 | 0.895 | O 63% |
| 46 | 7.30 to 7.52 | 1.08 | 0.13 | 0.891 | O 65% |
| 47 | 7.41 to 7.58 | 1.04 | 0.12 | 0.888 | O 65% |
| 48 | 7.53 to 7.74 | 0.91 | 0.11 | 0.884 | O 72% |
| 49 | 7.70 to 7.92 | 0.85 | 0.13 | 0.879 | O 73% |
| 50 | 7.81 to 8.03 | 0.85 | 0.12 | 0.877 | O 72% |
| 51 | 7.89 to 8.15 | 0.87 | 0.17 | 0.873 | O 74% |
| 52 | 8.06 to 8.35 | 0.83 | 0.14 | 0.868 | O 78% |
| 53 | 8.23 to 8.43 | 0.77 | 0.12 | 0.864 | O 77% |
| 54 | 8.40 to 8.67 | 0.68 | 0.17 | 0.858 | O 77% |
| 55 | 8.61 to 8.91 | 0.62 | 0.12 | 0.852 | O 80% |
| 56 | 8.76 to 8.97 | 0.60 | 0.13 | 0.848 | O 84% |
| 57 | 8.87 to 9.13 | 0.60 | 0.10 | 0.843 | O 86% |
| 58 | 9.12 to 9.31 | 0.70 | 0.24 | 0.837 | O 82% |
| 59 | 9.30 to 9.47 | 0.54 | 0.09 | 0.832 | O 82% |
| 60 | 9.40 to 9.58 | 0.42 | 0.11 | 0.828 | O 83% |
| 61 | 9.50 to 9.74 | 0.55 | 0.13 | 0.825 | O 84% |
| 62 | 9.60 to 9.81 | 0.55 | 0.10 | 0.821 | O 84% |
| 63 | 9.77 to 10.02 | 0.50 | 0.09 | 0.815 | O 87% |
| 64 | 9.92 to 10.15 | 0.54 | 0.08 | 0.810 | O 86% |
| 65 | 10.11 to 10.30 | 0.56 | 0.10 | 0.805 | O 88% |
| 66 | 10.18 to 10.41 | 0.55 | 0.09 | 0.801 | O 89% |
| 67 | 10.34 to 10.58 | 0.56 | 0.07 | 0.796 | O 89% |
| 68 | 10.45 to 10.70 | 0.55 | 0.06 | 0.791 | O 90% |
| 69 | 10.65 to 11.03 | 0.54 | 0.06 | 0.783 | O 89% |
| 70 | 10.86 to 11.09 | 0.55 | 0.05 | 0.779 | O 90% |
| 71 | 10.95 to 11.26 | 0.61 | 0.07 | 0.773 | O 89% |
| 72 | 11.14 to 11.40 | 0.63 | 0.04 | 0.768 | O 89% |
| 73 | 11.34 to 11.50 | 0.64 | 0.04 | 0.763 | O 89% |
| 74 | 11.46 to 11.62 | 0.62 | 0.04 | 0.759 | O 88% |
| 75 | 11.61 to 11.79 | 0.58 | 0.05 | 0.753 | O 89% |
| 76 | 11.70 to 11.87 | 0.59 | 0.05 | 0.750 | O 88% |
| 77 | 11.85 to 12.07 | 0.62 | 0.08 | 0.744 | O 90% |
| 78 | 12.02 to 12.23 | 0.67 | 0.03 | 0.738 | O 90% |
| 79 | 12.17 to 12.39 | 0.67 | 0.04 | 0.732 | O 91% |
| 80 | 12.34 to 12.61 | 0.62 | 0.05 | 0.725 | O 85% |
| 81 | 12.63 to 12.77 | 0.56 | 0.04 | 0.717 | O 86% |
| 82 | 12.76 to 12.95 | 0.63 | 0.03 | 0.711 | O 83% |
| 83 | 12.92 to 13.11 | 0.63 | 0.03 | 0.705 | O 85% |
| 84 | 13.12 to 13.44 | 0.77 | 0.04 | 0.696 | O 83% |
| 85 | 13.55 to 13.71 | 0.76 | 0.02 | 0.683 | O 96% |
| 86 | 14.03 to 14.23 | 0.59 | 0.10 | 0.663 | O 90% |
| 87 | 14.27 to 14.52 | 0.73 | 0.13 | 0.655 | O 93% |
| 88 | 14.39 to 14.82 | 0.92 | 0.15 | 0.646 | O 94% |
| 89 | 14.66 to 14.98 | 0.63 | 0.15 | 0.639 | O 92% |
| 90 | 14.93 to 15.30 | 0.86 | 0.10 | 0.627 | O 94% |
| 91 | 15.48 to 15.73 | 0.99 | 0.05 | 0.611 | O 94% |
| 92 | 15.62 to 16.15 | 1.00 | 0.06 | 0.603 | O 94% |
| 93 | 16.13 to 16.66 | 0.75 | 0.09 | 0.582 | O 92% |
| 94 | 16.78 to 17.79 | 0.70 | 0.07 | 0.552 | O 92% |
| 95 | 18.54 to 18.85 | 0.96 | 0.02 | 0.498 | O 94% |
| 96 | 19.41 to 19.53 | 0.93 | 0.01 | 0.471 | O 91% |
| 97 | 19.69 to 20.12 | 0.82 | 0.01 | 0.456 | O 91% |
| 98 | 20.41 to 20.77 | 0.76 | 0.03 | 0.435 | O 89% |
| 99 | 20.78 to 21.29 | 0.75 | 0.02 | 0.420 | O 89% |
| 100 | 21.29 to 22.07 | 0.61 | 0.05 | 0.404 | O 88% |
| 101 | 21.94 to 22.37 | 0.66 | 0.06 | 0.383 | O 86% |
| 102 | 22.59 to 23.00 | 0.53 | 0.03 | 0.365 | O 87% |
| 103 | 22.85 to 23.35 | 0.53 | 0.04 | 0.358 | O 87% |
| 104 | 23.12 to 23.99 | 0.51 | 0.04 | 0.346 | O 87% |
| 105 | 24.13 to 24.73 | 0.59 | 0.03 | 0.320 | O 87% |
| 106 | 24.68 to 25.16 | 0.51 | 0.08 | 0.306 | O 87% |
| 107 | 25.13 to 25.49 | 0.44 | 0.09 | 0.297 | O 86% |
| 108 | 25.39 to 25.69 | 0.39 | 0.08 | 0.290 | O 87% |
| 109 | 25.52 to 26.06 | 0.51 | 0.05 | 0.285 | O 85% |
| 110 | 25.87 to 26.55 | 0.52 | 0.02 | 0.272 | O 86% |
| 111 | 26.56 to 27.06 | 0.46 | 0.02 | 0.260 | O 91% |
| 112 | 26.79 to 27.21 | 0.48 | 0.04 | 0.254 | O 88% |
| 113 | 27.07 to 27.65 | 0.43 | 0.02 | 0.246 | O 86% |
| 114 | 27.47 to 27.95 | 0.41 | 0.04 | 0.238 | O 90% |
| 115 | 27.80 to 28.11 | 0.40 | 0.04 | 0.234 | O 92% |
| 116 | 27.83 to 28.38 | 0.41 | 0.03 | 0.231 | O 91% |
| 117 | 28.24 to 28.62 | 0.41 | 0.02 | 0.223 | O 91% |
| 118 | 28.58 to 28.90 | 0.36 | 0.01 | 0.218 | O 90% |
| 119 | 28.84 to 29.15 | 0.37 | 0.01 | 0.214 | O 90% |
| 120 | 29.63 to 30.05 | 0.54 | 0.01 | 0.197 | O 92% |

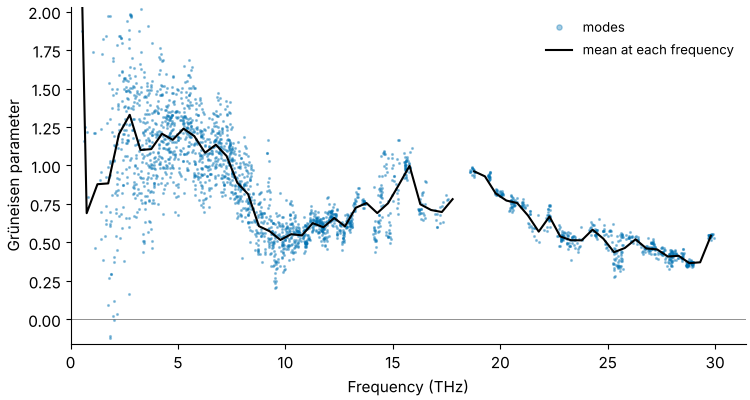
The volume Grüneisen parameters of 2,500 modes of ordering F1-1 picked at random from the mesh, of which 19 lie outside the plot. A positive one softens as the crystal swells. Modes with a negative one hold 0.3% of the heat capacity at 300 K.

#### Expansion to first order

Warming at a fixed cell builds up a thermal pressure, positive in compression, whose slope with temperature is Σ c·γᵢ/V over the modes, where c is a mode's heat capacity. Letting the cell yield turns that into α = S·Σ c·γ/V. At 300 K, Cv = 2.2146 k per atom and V = 12.779 Å³ per atom, so Cv/V = 2.3927 MPa/K.

| Direction | γ, weighted by heat capacity | Thermal pressure's slope (MPa/K) | α (10⁻⁶/K) |
| --- | --- | --- | --- |
| xx | 1.025 | 2.453 | 7.98 |
| yy | 0.881 | 2.108 | 7.96 |
| zz | 0.798 | 1.909 | 4.93 |
| yz | −0.005 | −0.011 | −1.99 |
| xz | −0.092 | −0.220 | −7.24 |
| xy | −0.016 | −0.038 | −0.68 |

The first three add up to a volume coefficient of 20.9×10⁻⁶/K, and the shears are engineering strains. The tensor's principal values are 2.3, 8.1, 10.4×10⁻⁶/K. Zero-point motion alone swells the static cell by 0.60% in volume. The heat capacity at constant pressure adds T·V·α·C·α, which is 0.0132 k per atom at 300 K.

| T (K) | γ = αBV/Cv | α along a (10⁻⁶/K) | along b | along c | α volume | Volume over the static one (%) | Cp (J/(K mol of atoms)) |
| --- | --- | --- | --- | --- | --- | --- | --- |
| 30 | 1.083 | 0.59 | 0.48 | 0.44 | 1.41 | 0.602 | 1.025 |
| 40 | 1.110 | 1.10 | 0.98 | 0.79 | 2.74 | 0.604 | 1.935 |
| 50 | 1.115 | 1.66 | 1.57 | 1.16 | 4.19 | 0.608 | 2.953 |
| 75 | 1.086 | 3.01 | 2.99 | 2.07 | 7.72 | 0.623 | 5.582 |
| 100 | 1.043 | 4.13 | 4.18 | 2.87 | 10.65 | 0.646 | 8.024 |
| 125 | 1.005 | 5.02 | 5.11 | 3.52 | 12.97 | 0.676 | 10.147 |
| 150 | 0.976 | 5.73 | 5.85 | 4.05 | 14.83 | 0.711 | 11.953 |
| 200 | 0.936 | 6.78 | 6.91 | 4.88 | 17.58 | 0.792 | 14.799 |
| 250 | 0.909 | 7.49 | 7.60 | 5.49 | 19.49 | 0.885 | 16.915 |
| 300 | 0.890 | 7.98 | 8.08 | 5.96 | 20.87 | 0.986 | 18.522 |
| 350 | 0.876 | 8.34 | 8.41 | 6.31 | 21.88 | 1.093 | 19.758 |
| 400 | 0.865 | 8.61 | 8.66 | 6.58 | 22.65 | 1.204 | 20.718 |
| 450 | 0.857 | 8.81 | 8.84 | 6.79 | 23.23 | 1.319 | 21.472 |
| 500 | 0.851 | 8.96 | 8.99 | 6.95 | 23.68 | 1.437 | 22.072 |
| 600 | 0.843 | 9.18 | 9.18 | 7.19 | 24.32 | 1.677 | 22.952 |
| 700 | 0.837 | 9.32 | 9.31 | 7.35 | 24.74 | 1.922 | 23.554 |
| 800 | 0.833 | 9.42 | 9.40 | 7.45 | 25.03 | 2.171 | 23.988 |
| 900 | 0.831 | 9.48 | 9.46 | 7.53 | 25.23 | 2.422 | 24.315 |
| 1000 | 0.829 | 9.53 | 9.50 | 7.59 | 25.38 | 2.676 | 24.571 |

Under 30 K the mesh is too coarse for the few modes that count.

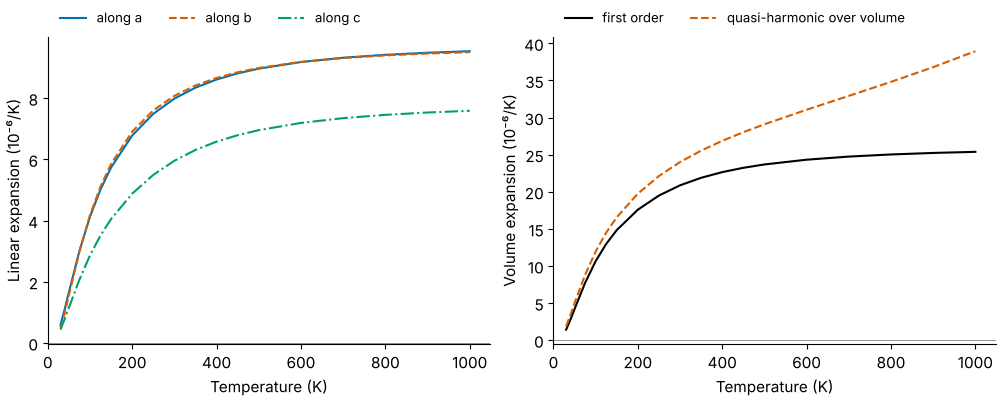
The coefficients of thermal expansion of ordering F1-1, along the conventional cell's axes to first order (left) and of its volume (right). The quasi-harmonic curve ends where its least free energy leaves the volumes in the fit, or at 1,000 K.

#### The quasi-harmonic approximation over volume

At each of these volumes the cell's shape and the atoms were relaxed in the static potential, and the phonons were calculated again. Energies are in meV per atom, the static one being measured from the static minimum.

| Change (%) | Volume (Å³/atom) | Static energy | Static pressure (GPa) | Lowest mode (THz) | Mean (THz) | Phonons' free energy at 0 K | 300 K | 600 K | 900 K | In the fit |
| --- | --- | --- | --- | --- | --- | --- | --- | --- | --- | --- |
| −3.5 | 12.332 | 5.39 | 4.007 | 0.72i | 11.966 | 74.23 | 47.26 | −35.95 | −155.14 | yes |
| −2.0 | 12.523 | 1.70 | 2.181 | 0.72i | 11.840 | 73.45 | 46.09 | −37.87 | −157.89 | yes |
| −1.0 | 12.651 | 0.42 | 1.055 | 0.72i | 11.758 | 72.94 | 45.29 | −39.22 | −159.83 | yes |
| 0.0 | 12.779 | 0.00 | 0.000 | 0.72i | 11.677 | 72.44 | 44.47 | −40.61 | −161.84 | yes |
| 1.0 | 12.907 | 0.40 | −0.985 | 0.71i | 11.599 | 71.96 | 43.67 | −41.98 | −163.82 | yes |
| 2.0 | 13.034 | 1.55 | −1.902 | 0.72i | 11.524 | 71.49 | 42.86 | −43.38 | −165.86 | yes |
| 3.5 | 13.226 | 4.59 | −3.146 | 0.71i | 11.415 | 70.81 | 41.63 | −45.53 | −168.99 | yes |
| 5.0 | 13.418 | 9.01 | −4.225 | 0.73i | 11.312 | 70.18 | 40.40 | −47.71 | −172.17 | yes |
| 7.0 | 13.673 | 16.72 | −5.359 | 0.77i | 11.187 | 69.40 | 38.62 | −50.95 | −176.93 | yes |
| 9.5 | 13.993 | 22.48 | −2.984 | 0.74i | 11.327 | 70.27 | 39.51 | −49.75 | −175.30 | no |

Modes that are imaginary or under 0.1 THz are left out of the sums, and take their entropy with them. So the fit uses the longest run of volumes round the static one in which a real lowest mode keeps a third of its frequency, the share that is left out changes by under 0.05%, the cell relaxed, and the results lie on smooth curves.

The static energy is fitted by a third-order Birch–Murnaghan curve, which gives the calculated pressures within 0.11 GPa, and the phonons' free energy by a parabola, which misses it at 300 K by at most 0.039 meV per atom. Their sum F is least at the equilibrium volume. There B = V·∂²F/∂V², α = (∂s/∂V)/B with s the entropy, and Cp = Cv + T·V·B·α².

| T (K) | Volume (Å³/atom) | B (GPa) | α volume (10⁻⁶/K) | The same to first order | Cp (J/(K mol of atoms)) |
| --- | --- | --- | --- | --- | --- |
| 0 | 12.8543 | 99.5 | 0.0 | 0.0 | 0.000 |
| 50 | 12.8553 | 99.2 | 5.0 | 4.2 | 2.987 |
| 75 | 12.8573 | 98.9 | 8.8 | 7.7 | 5.630 |
| 100 | 12.8607 | 98.4 | 12.0 | 10.6 | 8.077 |
| 125 | 12.8650 | 97.9 | 14.5 | 13.0 | 10.204 |
| 150 | 12.8701 | 97.3 | 16.6 | 14.8 | 12.011 |
| 200 | 12.8818 | 96.1 | 19.7 | 17.6 | 14.862 |
| 250 | 12.8952 | 94.9 | 22.1 | 19.5 | 16.982 |
| 300 | 12.9103 | 93.6 | 24.0 | 20.9 | 18.595 |
| 350 | 12.9264 | 92.2 | 25.5 | 21.9 | 19.837 |
| 400 | 12.9432 | 90.9 | 26.9 | 22.6 | 20.804 |
| 450 | 12.9610 | 89.6 | 28.0 | 23.2 | 21.567 |
| 500 | 12.9794 | 88.2 | 29.1 | 23.7 | 22.179 |
| 600 | 13.0187 | 85.4 | 31.1 | 24.3 | 23.088 |
| 700 | 13.0602 | 82.5 | 32.9 | 24.7 | 23.732 |
| 800 | 13.1045 | 79.6 | 34.8 | 25.0 | 24.219 |
| 900 | 13.1515 | 76.5 | 36.8 | 25.2 | 24.613 |
| 1000 | 13.2015 | 73.4 | 38.9 | 25.4 | 24.955 |

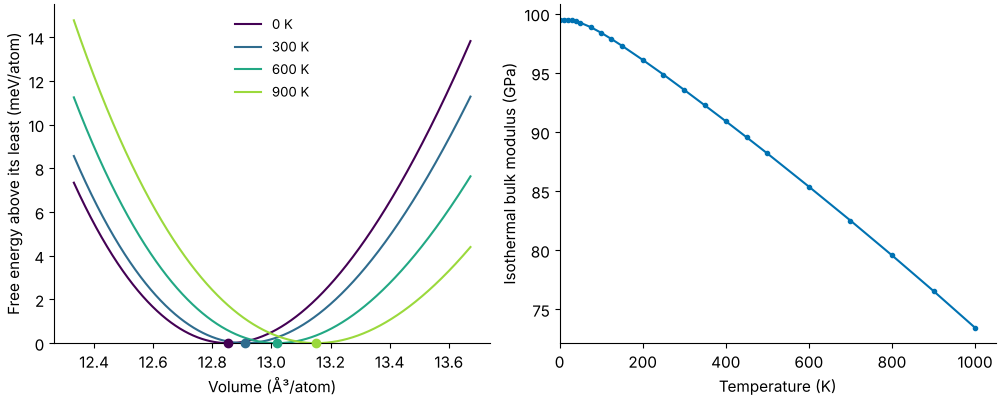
The fitted quasi-harmonic free energy of ordering F1-1 against volume, each curve measured from its own lowest value, with a dot on each minimum that lies inside the range (left). The bulk modulus is the curvature at the minimum (right).

#### Error bars

The first-order calculation was repeated with a supercell of 1400 atoms, a mesh of 6×6×4 and strains of ±1.0%. Its lowest mode is 0.63i THz. At 300 K the two runs give the following.

| Run | α along a (10⁻⁶/K) | along b | along c | α volume | γ = αBV/Cv | Static B (GPa) | Cp (J/(K mol of atoms)) | Entropy (J/(K mol of atoms)) |
| --- | --- | --- | --- | --- | --- | --- | --- | --- |
| Main | 7.98 | 8.08 | 5.96 | 20.87 | 0.89 | 102.01 | 18.52 | 19.57 |
| Repeated | 8.08 | 8.51 | 5.94 | 21.11 | 0.90 | 101.96 | 18.52 | 19.56 |

The fit over volume was repeated without an outer volume.

| Fit | B (GPa) | α volume (10⁻⁶/K) |
| --- | --- | --- |
| All volumes | 93.56 | 24.00 |
| Without the smallest | 94.33 | 23.69 |
| Without the largest | 94.48 | 23.57 |

The potential was tested against r²SCAN+rVV10 in a cell of 40 atoms of ordering F1-1, at rest and with every atom moved at random by about 0.06 Å along each axis, one way and then the opposite way. The part of the forces that changes sign is harmonic, and the part that keeps its sign is anharmonic.

| Part | DFT's rms force (eV/Å) | The potential's over DFT's, by least squares | Rms miss |
| --- | --- | --- | --- |
| Harmonic | 1.8824 | 0.99 | 2% |
| Anharmonic | 0.5770 | 1.00 | 2% |

Scaling each set of constants to match DFT gives a further row. The expansion goes as the cubic constants over the square of the harmonic ones, γ as their plain ratio, B as the harmonic ones, and the entropy as −1.5R times their logarithm.

| Value | Source | Arithmetic | Change |
| --- | --- | --- | --- |
| Volume expansion, first order (10⁻⁶/K) | supercell, mesh and strain | 21.11 − 20.87 | 0.24 |
| Volume expansion, first order (10⁻⁶/K) | the two theories | 24.00 − 20.87 | 3.13 |
| Volume expansion, first order (10⁻⁶/K) | the potential against DFT | 20.87 × (0.99²/1.00 − 1) | −0.42 |
| Volume expansion, quasi-harmonic over volume (10⁻⁶/K) | the two theories | 20.87 − 24.00 | −3.13 |
| Volume expansion, quasi-harmonic over volume (10⁻⁶/K) | the fit's range | 23.57 − 24.00 | −0.43 |
| Volume expansion, quasi-harmonic over volume (10⁻⁶/K) | the potential against DFT | 24.00 × (0.99²/1.00 − 1) | −0.48 |
| Grüneisen parameter, αBV/Cv | supercell, mesh and strain | 0.90 − 0.89 | 0.01 |
| Grüneisen parameter, αBV/Cv | the two theories | 3.13 × 0.0426, which is BV/Cv in 10⁶ K | 0.13 |
| Grüneisen parameter, αBV/Cv | the potential against DFT | 0.89 × (0.99/1.00 − 1) | −0.01 |
| Cp (J/(K mol of atoms)) | supercell, mesh and strain | 18.52 − 18.52 | 0.00 |
| Cp (J/(K mol of atoms)) | the expansion's bar | 2 × 3.17/20.87 × 0.11, which is Cp − Cv | 0.03 |
| Vibrational entropy (J/(K mol of atoms)) | supercell, mesh and strain | 19.56 − 19.57 | −0.01 |
| Vibrational entropy (J/(K mol of atoms)) | the potential against DFT | 1.5R × ln 0.99 | −0.13 |
| Static bulk modulus (GPa) | supercell, mesh and strain | 101.96 − 102.01 | −0.05 |
| Static bulk modulus (GPa) | the potential against DFT | 102.01 × (1/0.99 − 1) | 1.03 |
| Bulk modulus, quasi-harmonic over volume (GPa) | the fit's range | 94.48 − 93.56 | 0.92 |
| Bulk modulus, quasi-harmonic over volume (GPa) | the potential against DFT | 93.56 × (1/0.99 − 1) | 0.95 |

A value's bar is the root of the sum of the squares of its changes, and at least one in the last place that is printed.

### Ordering F1-2

The ordering (P1, 40 atoms) was taken from DFT and relaxed again in the learned potential, since phonons need a structure at rest in the forces that are used. Its volume went from 12.707 to 12.631 Å³ per atom, a change of −0.6%, and the furthest that an atom moved within the cell was 0.048 Å. The conventional cell is then a = 7.378, b = 7.481 and c = 9.780 Å, with α = 71.7°, β = 82.8° and γ = 81.7°.

The force constants come from moving each of the 40 atoms of the primitive cell by ±0.02 Å along three axes, in a supercell of 3240 atoms whose shortest repeat is 36.1 Å. On a mesh of 8×8×6 wave vectors, which avoids Γ, the frequencies reach 30.84 THz and average 11.67 THz. The lowest is 0.38 THz, so none is imaginary.

The mesh's modes are spread as follows, per atom of the crystal. Each mode is divided among the elements by their shares of its kinetic energy.

| Frequency (THz) | All | O | Sr | Mo | Sn |
| --- | --- | --- | --- | --- | --- |
| 0.00 to 1.03 | 0.0065 | 0.0018 | 0.0011 | 0.0026 | 0.0010 |
| 1.03 to 2.06 | 0.0659 | 0.0188 | 0.0179 | 0.0227 | 0.0065 |
| 2.06 to 3.08 | 0.1712 | 0.0479 | 0.0531 | 0.0525 | 0.0177 |
| 3.08 to 4.11 | 0.2167 | 0.0657 | 0.0590 | 0.0646 | 0.0274 |
| 4.11 to 5.14 | 0.2350 | 0.0896 | 0.0457 | 0.0764 | 0.0233 |
| 5.14 to 6.17 | 0.2010 | 0.1031 | 0.0238 | 0.0524 | 0.0217 |
| 6.17 to 7.20 | 0.1788 | 0.1144 | 0.0100 | 0.0388 | 0.0155 |
| 7.20 to 8.23 | 0.1891 | 0.1303 | 0.0065 | 0.0396 | 0.0128 |
| 8.23 to 9.25 | 0.1862 | 0.1443 | 0.0029 | 0.0296 | 0.0093 |
| 9.25 to 10.28 | 0.1617 | 0.1384 | 0.0013 | 0.0199 | 0.0021 |
| 10.28 to 11.31 | 0.1672 | 0.1494 | 0.0013 | 0.0151 | 0.0014 |
| 11.31 to 12.34 | 0.1600 | 0.1449 | 0.0011 | 0.0130 | 0.0011 |
| 12.34 to 13.37 | 0.1247 | 0.1080 | 0.0004 | 0.0131 | 0.0032 |
| 13.37 to 14.40 | 0.0814 | 0.0733 | 0.0001 | 0.0063 | 0.0016 |
| 14.40 to 15.42 | 0.0964 | 0.0910 | 0.0001 | 0.0041 | 0.0012 |
| 15.42 to 16.45 | 0.0725 | 0.0674 | 0.0001 | 0.0033 | 0.0017 |
| 16.45 to 17.48 | 0.0357 | 0.0324 | 0.0000 | 0.0020 | 0.0012 |
| 17.48 to 18.51 | 0.0264 | 0.0248 | 0.0000 | 0.0014 | 0.0003 |
| 18.51 to 19.54 | 0.0486 | 0.0457 | 0.0000 | 0.0026 | 0.0003 |
| 19.54 to 20.57 | 0.0275 | 0.0250 | 0.0000 | 0.0024 | 0.0000 |
| 20.57 to 21.59 | 0.0427 | 0.0382 | 0.0000 | 0.0044 | 0.0001 |
| 21.59 to 22.62 | 0.0548 | 0.0480 | 0.0000 | 0.0067 | 0.0001 |
| 22.62 to 23.65 | 0.0475 | 0.0413 | 0.0000 | 0.0061 | 0.0001 |
| 23.65 to 24.68 | 0.0322 | 0.0275 | 0.0000 | 0.0046 | 0.0000 |
| 24.68 to 25.71 | 0.0757 | 0.0653 | 0.0000 | 0.0103 | 0.0001 |
| 25.71 to 26.73 | 0.0930 | 0.0813 | 0.0000 | 0.0115 | 0.0001 |
| 26.73 to 27.76 | 0.0654 | 0.0585 | 0.0000 | 0.0067 | 0.0001 |
| 27.76 to 28.79 | 0.0861 | 0.0784 | 0.0000 | 0.0075 | 0.0001 |
| 28.79 to 29.82 | 0.0253 | 0.0232 | 0.0000 | 0.0020 | 0.0000 |
| 29.82 to 30.85 | 0.0250 | 0.0220 | 0.0000 | 0.0030 | 0.0000 |

#### Heat capacity and entropy

With x = hν/kT, a mode adds k·x²eˣ/(eˣ − 1)² to the heat capacity, k[x/(eˣ − 1) − ln(1 − e⁻ˣ)] to the entropy, and hν/2 + kT ln(1 − e⁻ˣ) to the free energy. These are averaged over the mesh, and given per atom. The mean square frequency is 197.75 THz², which corresponds to a Debye temperature of (h/k)·√(5⟨ν²⟩/3) = 871 K.

| T (K) | Free energy (meV) | Energy (meV) | Entropy (k) | Cv (k) | Cv (J/(g K)) |
| --- | --- | --- | --- | --- | --- |
| 0 | 72.41 | 72.41 | 0.0000 | 0.0000 | 0.0000 |
| 30 | 72.38 | 72.50 | 0.0451 | 0.1262 | 0.0259 |
| 40 | 72.32 | 72.65 | 0.0961 | 0.2364 | 0.0485 |
| 50 | 72.21 | 72.91 | 0.1618 | 0.3583 | 0.0736 |
| 75 | 71.65 | 74.02 | 0.3663 | 0.6701 | 0.1376 |
| 100 | 70.61 | 75.78 | 0.5995 | 0.9594 | 0.1970 |
| 125 | 69.06 | 78.13 | 0.8414 | 1.2122 | 0.2489 |
| 150 | 66.99 | 80.98 | 1.0820 | 1.4283 | 0.2932 |
| 200 | 61.32 | 87.90 | 1.5423 | 1.7701 | 0.3634 |
| 250 | 53.75 | 96.10 | 1.9658 | 2.0235 | 0.4154 |
| 300 | 44.44 | 105.25 | 2.3525 | 2.2147 | 0.4547 |
| 350 | 33.53 | 115.12 | 2.7053 | 2.3605 | 0.4846 |
| 400 | 21.17 | 125.55 | 3.0282 | 2.4726 | 0.5076 |
| 450 | 7.47 | 136.40 | 3.3246 | 2.5597 | 0.5255 |
| 500 | −7.45 | 147.58 | 3.5980 | 2.6282 | 0.5396 |
| 600 | −40.61 | 170.68 | 4.0865 | 2.7266 | 0.5598 |
| 700 | −77.70 | 194.48 | 4.5121 | 2.7917 | 0.5732 |
| 800 | −118.23 | 218.74 | 4.8880 | 2.8366 | 0.5824 |
| 900 | −161.83 | 243.33 | 5.2240 | 2.8686 | 0.5890 |
| 1000 | −208.17 | 268.15 | 5.5275 | 2.8923 | 0.5938 |

#### Stiffness

The cell was strained by ±0.6% in each of the six Voigt directions, with shears as engineering strains, and its atoms were relaxed each time. x, y and z are the Cartesian axes in which the conventional cell's unit vectors are a = (1.000, 0.000, 0.000), b = (0.143, 0.990, 0.000), c = (0.126, 0.299, 0.946). Stresses are in GPa, and positive in tension.

| Strain | xx | yy | zz | yz | xz | xy | Energy (meV/atom) | Largest shift (Å) |
| --- | --- | --- | --- | --- | --- | --- | --- | --- |
| +xx | 1.206 | 0.234 | 0.404 | 0.003 | −0.002 | −0.065 | 0.289 | 0.014 |
| −xx | −1.289 | −0.245 | −0.427 | −0.004 | 0.007 | 0.071 | 0.302 | 0.014 |
| +yy | 0.237 | 1.036 | 0.366 | 0.013 | 0.089 | 0.028 | 0.249 | 0.029 |
| −yy | −0.242 | −1.146 | −0.377 | −0.005 | −0.086 | −0.033 | 0.267 | 0.027 |
| +zz | 0.394 | 0.360 | 1.091 | 0.129 | 0.047 | 0.001 | 0.262 | 0.022 |
| −zz | −0.437 | −0.382 | −1.179 | −0.142 | −0.036 | 0.006 | 0.275 | 0.022 |
| +yz | 0.000 | 0.006 | 0.130 | 0.221 | 0.017 | 0.024 | 0.054 | 0.018 |
| −yz | −0.007 | −0.012 | −0.141 | −0.219 | −0.016 | −0.025 | 0.053 | 0.018 |
| +xz | −0.006 | 0.086 | 0.036 | 0.015 | 0.232 | 0.018 | 0.056 | 0.019 |
| −xz | 0.003 | −0.088 | −0.045 | −0.019 | −0.226 | −0.018 | 0.055 | 0.019 |
| +xy | −0.069 | 0.030 | −0.004 | 0.025 | 0.017 | 0.222 | 0.054 | 0.011 |
| −xy | 0.067 | −0.031 | 0.001 | −0.024 | −0.018 | −0.223 | 0.054 | 0.011 |

Each column of the stiffness is the difference between two such stresses over 0.012. So C₁₁ = (1.206 − (−1.289))/0.012 = 207.9 GPa. Making the matrix symmetric and giving it the relaxed structure's symmetry changes no entry by more than 0.1 GPa.

| C (GPa) | xx | yy | zz | yz | xz | xy |
| --- | --- | --- | --- | --- | --- | --- |
| xx | 207.9 | 39.9 | 69.3 | 0.5 | −0.8 | −11.4 |
| yy | 39.9 | 181.8 | 61.9 | 1.5 | 14.5 | 5.1 |
| zz | 69.3 | 61.9 | 189.2 | 22.6 | 6.8 | −0.4 |
| yz | 0.5 | 1.5 | 22.6 | 36.7 | 2.8 | 4.1 |
| xz | −0.8 | 14.5 | 6.8 | 2.8 | 38.2 | 3.0 |
| xy | −11.4 | 5.1 | −0.4 | 4.1 | 3.0 | 37.1 |

Its least eigenvalue is 30.0 GPa, so it resists every strain. Its inverse is the compliance S, and one over the sum of S's upper left nine entries is the static bulk modulus under even pressure, 98.6 GPa.

#### Grüneisen parameters

The force constants were calculated again in each of the twelve strained cells. A mode with eigenvector e and angular frequency ω then has γᵢ = −⟨e|∂D/∂εᵢ|e⟩/(2ω²) = −∂ln ω/∂εᵢ, where D is the dynamical matrix, and its volume parameter is the mean of γ along x, y and z. The optical modes at Γ are these. Modes within 0.005 THz share their mean. No separate long-range electric term is added to the phonons, so the splitting of longitudinal from transverse optical modes is missing at Γ and rough near it.

| Mode | THz | Mostly | γ xx | γ yy | γ zz | γ volume |
| --- | --- | --- | --- | --- | --- | --- |
| 4 | 1.76 | Sr 48% | −1.18 | −1.62 | −1.00 | −1.27 |
| 5 | 2.06 | Sr 41% | 1.96 | 0.28 | −0.17 | 0.69 |
| 6 | 2.20 | Mo 34% | −0.05 | 0.39 | 1.18 | 0.50 |
| 7 | 2.34 | Sr 45% | 1.75 | 2.15 | 2.93 | 2.28 |
| 8 | 2.62 | O 36% | −0.39 | 1.21 | 0.89 | 0.57 |
| 9 | 2.71 | O 41% | 0.41 | −0.26 | 0.70 | 0.28 |
| 10 | 2.83 | Sr 49% | 2.05 | 1.37 | 1.57 | 1.66 |
| 11 | 3.04 | Mo 35% | 1.21 | −0.10 | 2.24 | 1.11 |
| 12 | 3.11 | Sr 35% | 0.69 | 0.97 | 1.55 | 1.07 |
| 13 | 3.21 | O 35% | 1.33 | 0.63 | 1.25 | 1.07 |
| 14 | 3.30 | Sr 31% | 0.92 | 1.28 | 2.49 | 1.56 |
| 15 | 3.39 | O 39% | 0.44 | −0.19 | 0.51 | 0.25 |
| 16 | 3.49 | Sr 30% | 1.75 | 0.49 | 0.71 | 0.98 |
| 17 | 3.64 | Mo 41% | 0.95 | 2.49 | 1.83 | 1.76 |
| 18 | 3.88 | Mo 41% | 0.85 | 2.11 | 1.56 | 1.51 |
| 19 | 4.05 | O 33% | 0.86 | 2.01 | 1.41 | 1.42 |
| 20 | 4.10 | O 43% | 2.35 | −0.11 | 0.80 | 1.01 |
| 21 | 4.21 | O 45% | 0.52 | 2.95 | 1.14 | 1.54 |
| 22 | 4.38 | O 36% | 1.48 | 0.22 | 1.07 | 0.92 |
| 23 | 4.56 | O 41% | 1.64 | 1.59 | 1.57 | 1.60 |
| 24 | 4.63 | O 38% | 0.33 | 3.32 | 1.48 | 1.71 |
| 25 | 4.83 | O 46% | 0.36 | 1.40 | 0.48 | 0.75 |
| 26 | 4.92 | O 48% | 0.78 | 2.63 | 1.44 | 1.62 |
| 27 | 4.98 | O 37% | 0.57 | 2.53 | 1.28 | 1.46 |
| 28 | 5.19 | O 41% | 1.17 | 1.55 | 1.88 | 1.53 |
| 29 | 5.24 | O 43% | 0.70 | 1.79 | 0.87 | 1.12 |
| 30 | 5.30 | O 38% | 1.32 | 2.47 | 1.20 | 1.66 |
| 31 | 5.38 | O 55% | 1.89 | 1.59 | 0.98 | 1.49 |
| 32 | 5.68 | O 49% | 1.36 | 0.53 | 2.56 | 1.49 |
| 33 | 5.74 | O 53% | 2.01 | 1.01 | 2.16 | 1.73 |
| 34 | 5.98 | O 62% | 0.70 | 1.54 | 1.58 | 1.27 |
| 35 | 6.08 | O 62% | 1.15 | 1.29 | 1.80 | 1.41 |
| 36 | 6.19 | O 73% | 0.86 | 0.99 | 0.86 | 0.90 |
| 37 | 6.31 | O 75% | 0.69 | 1.92 | 0.72 | 1.11 |
| 38 | 6.45 | O 62% | 0.65 | 1.66 | 2.26 | 1.53 |
| 39 | 6.63 | O 54% | 1.07 | 2.40 | 1.61 | 1.69 |
| 40 | 6.73 | O 73% | 0.92 | 1.55 | 2.07 | 1.51 |
| 41 | 6.92 | O 56% | 0.68 | 1.60 | 1.16 | 1.15 |
| 42 | 7.09 | O 57% | 1.26 | 1.82 | 1.40 | 1.49 |
| 43 | 7.19 | O 78% | 0.58 | 1.82 | 1.17 | 1.19 |
| 44 | 7.27 | O 60% | 0.92 | 1.46 | 1.48 | 1.29 |
| 45 | 7.40 | O 68% | 0.91 | 1.33 | 1.75 | 1.33 |
| 46 | 7.51 | O 71% | 0.91 | 1.18 | 1.32 | 1.14 |
| 47 | 7.69 | O 70% | 0.67 | 1.15 | 1.70 | 1.18 |
| 48 | 7.73 | O 65% | 1.28 | 0.84 | 2.05 | 1.39 |
| 49 | 7.80 | O 56% | 1.30 | 1.37 | 1.06 | 1.24 |
| 50 | 7.90 | O 60% | 0.57 | 1.10 | 0.88 | 0.85 |
| 51 | 8.12 | O 72% | 1.23 | 0.46 | 1.16 | 0.95 |
| 52 | 8.32 | O 68% | 1.53 | 0.28 | 0.99 | 0.93 |
| 53 | 8.39 | O 74% | 0.62 | 1.01 | 0.84 | 0.82 |
| 54 | 8.64 | O 88% | 0.59 | 0.26 | 0.19 | 0.34 |
| 55 | 8.65 | O 77% | 0.60 | 0.59 | 0.86 | 0.68 |
| 56 | 8.81 | O 89% | 0.27 | 0.87 | 0.53 | 0.56 |
| 57 | 8.94 | O 88% | 0.54 | 0.62 | 0.38 | 0.51 |
| 58 | 9.08 | O 82% | 0.57 | 0.82 | 0.73 | 0.71 |
| 59 | 9.19 | O 84% | 0.18 | 0.73 | 0.34 | 0.42 |
| 60 | 9.52 | O 83% | 0.40 | 0.34 | 0.34 | 0.36 |
| 61 | 9.77 | O 89% | 0.45 | 0.31 | 0.19 | 0.32 |
| 62 | 9.80 | O 82% | 1.14 | 0.71 | 1.07 | 0.98 |
| 63 | 9.95 | O 87% | 0.41 | 0.95 | 0.49 | 0.62 |
| 64 | 10.12 | O 85% | 0.06 | 0.67 | 0.12 | 0.28 |
| 65 | 10.19 | O 90% | 0.53 | 0.65 | 0.47 | 0.55 |
| 66 | 10.33 | O 90% | 0.49 | 0.38 | 0.35 | 0.41 |
| 67 | 10.46 | O 87% | 0.79 | 0.70 | 0.93 | 0.81 |
| 68 | 10.64 | O 88% | 0.77 | 0.50 | 0.28 | 0.52 |
| 69 | 10.79 | O 88% | 0.35 | 0.63 | 0.86 | 0.62 |
| 70 | 11.20 | O 90% | 0.36 | 0.80 | 0.48 | 0.55 |
| 71 | 11.26 | O 89% | 0.40 | 0.68 | 0.59 | 0.55 |
| 72 | 11.32 | O 86% | 0.65 | 0.96 | 0.32 | 0.64 |
| 73 | 11.49 | O 88% | 0.94 | 0.75 | 0.64 | 0.78 |
| 74 | 11.59 | O 93% | 0.75 | 0.79 | 0.68 | 0.74 |
| 75 | 11.69 | O 92% | 0.72 | 0.48 | 0.80 | 0.67 |
| 76 | 12.03 | O 90% | 0.31 | 1.03 | 0.60 | 0.65 |
| 77 | 12.18 | O 93% | 0.70 | 0.52 | 0.45 | 0.56 |
| 78 | 12.32 | O 88% | 0.60 | 1.23 | 0.84 | 0.89 |
| 79 | 12.52 | O 84% | 0.52 | 1.06 | 0.74 | 0.77 |
| 80 | 12.63 | O 81% | 0.54 | 0.87 | 0.77 | 0.73 |
| 81 | 12.76 | O 91% | 0.25 | 1.01 | 0.60 | 0.62 |
| 82 | 12.90 | O 80% | 0.70 | 0.94 | 0.80 | 0.81 |
| 83 | 13.27 | O 91% | 0.90 | 0.56 | 0.83 | 0.76 |
| 84 | 13.56 | O 88% | 1.25 | 0.52 | 1.12 | 0.97 |
| 85 | 13.82 | O 88% | 1.52 | 0.17 | 1.04 | 0.91 |
| 86 | 13.86 | O 93% | 1.56 | 0.38 | 1.53 | 1.16 |
| 87 | 14.59 | O 91% | 0.29 | 0.48 | 0.94 | 0.57 |
| 88 | 14.81 | O 93% | 1.79 | 0.45 | 1.41 | 1.22 |
| 89 | 14.96 | O 98% | 0.65 | 0.76 | 1.16 | 0.86 |
| 90 | 15.45 | O 94% | 1.26 | 0.36 | 1.16 | 0.92 |
| 91 | 15.60 | O 94% | 2.12 | 0.59 | 1.30 | 1.33 |
| 92 | 15.77 | O 91% | 1.73 | 0.35 | 0.89 | 0.99 |
| 93 | 16.29 | O 91% | 0.70 | 0.84 | 1.42 | 0.98 |
| 94 | 16.64 | O 93% | 0.82 | 1.69 | 0.51 | 1.00 |
| 95 | 18.22 | O 96% | 0.89 | 1.27 | 0.82 | 0.99 |
| 96 | 18.69 | O 92% | 0.91 | 0.39 | 0.54 | 0.61 |
| 97 | 19.18 | O 96% | 2.25 | 0.55 | 0.88 | 1.23 |
| 98 | 19.63 | O 92% | 0.05 | 0.64 | 0.30 | 0.33 |
| 99 | 20.48 | O 90% | 0.57 | 0.37 | 0.82 | 0.59 |
| 100 | 21.55 | O 86% | 0.46 | 0.27 | 1.21 | 0.65 |
| 101 | 21.69 | O 89% | 0.83 | 0.19 | 0.58 | 0.53 |
| 102 | 22.36 | O 90% | 0.71 | 0.05 | 0.72 | 0.49 |
| 103 | 22.64 | O 88% | 0.73 | 0.11 | 0.65 | 0.50 |
| 104 | 22.99 | O 84% | 0.40 | −0.02 | 1.06 | 0.48 |
| 105 | 24.11 | O 85% | 0.24 | 0.36 | 0.32 | 0.31 |
| 106 | 24.52 | O 86% | 0.49 | 0.25 | 0.09 | 0.28 |
| 107 | 25.00 | O 91% | 0.74 | 0.46 | 0.55 | 0.58 |
| 108 | 25.21 | O 86% | 0.24 | 0.35 | 0.81 | 0.47 |
| 109 | 25.61 | O 85% | 0.25 | −0.07 | 0.38 | 0.19 |
| 110 | 25.77 | O 84% | 0.35 | 0.27 | 0.87 | 0.49 |
| 111 | 26.36 | O 86% | 0.28 | 0.46 | 0.51 | 0.42 |
| 112 | 26.55 | O 91% | 0.32 | 0.42 | 0.34 | 0.36 |
| 113 | 26.79 | O 88% | 0.28 | 0.37 | 0.45 | 0.37 |
| 114 | 26.96 | O 87% | 0.24 | 0.39 | 0.46 | 0.36 |
| 115 | 26.98 | O 92% | 0.38 | 0.31 | 0.37 | 0.35 |
| 116 | 27.98 | O 93% | 0.40 | 0.16 | 0.25 | 0.27 |
| 117 | 28.31 | O 93% | 0.47 | 0.41 | 0.47 | 0.45 |
| 118 | 28.69 | O 92% | 0.45 | 0.32 | 0.38 | 0.39 |
| 119 | 28.92 | O 93% | 0.19 | 0.42 | 0.47 | 0.36 |
| 120 | 30.49 | O 89% | 0.34 | 0.42 | 0.18 | 0.31 |

Over the whole mesh, with the branches numbered by frequency at each wave vector:

| Branch | Range (THz) | Mean γ | Its standard deviation | Heat capacity at 300 K (k) | Mostly |
| --- | --- | --- | --- | --- | --- |
| 1 | 0.38 to 2.07 | 1.39 | 0.82 | 0.995 | Mo 37% |
| 2 | 0.45 to 2.30 | 1.68 | 0.78 | 0.994 | Mo 36% |
| 3 | 0.72 to 2.40 | 1.42 | 0.86 | 0.992 | Mo 33% |
| 4 | 1.77 to 2.50 | 1.22 | 0.90 | 0.990 | Sr 34% |
| 5 | 1.93 to 2.69 | 1.48 | 0.57 | 0.989 | Sr 34% |
| 6 | 2.14 to 2.80 | 1.63 | 0.52 | 0.987 | Sr 33% |
| 7 | 2.28 to 2.92 | 1.46 | 0.49 | 0.986 | Mo 31% |
| 8 | 2.44 to 3.04 | 1.36 | 0.48 | 0.984 | Mo 31% |
| 9 | 2.65 to 3.14 | 1.35 | 0.66 | 0.982 | O 30% |
| 10 | 2.81 to 3.28 | 1.53 | 0.45 | 0.980 | Sr 32% |
| 11 | 2.96 to 3.38 | 1.51 | 0.40 | 0.979 | Sr 30% |
| 12 | 3.10 to 3.50 | 1.44 | 0.35 | 0.977 | O 30% |
| 13 | 3.21 to 3.62 | 1.47 | 0.38 | 0.976 | Sr 29% |
| 14 | 3.34 to 3.75 | 1.44 | 0.34 | 0.974 | O 31% |
| 15 | 3.40 to 3.84 | 1.37 | 0.28 | 0.972 | Mo 31% |
| 16 | 3.55 to 3.94 | 1.46 | 0.28 | 0.970 | Mo 31% |
| 17 | 3.68 to 4.06 | 1.46 | 0.22 | 0.968 | O 32% |
| 18 | 3.83 to 4.13 | 1.41 | 0.24 | 0.966 | O 32% |
| 19 | 3.97 to 4.24 | 1.39 | 0.20 | 0.964 | O 33% |
| 20 | 4.09 to 4.32 | 1.36 | 0.20 | 0.963 | O 34% |
| 21 | 4.23 to 4.44 | 1.33 | 0.22 | 0.961 | O 35% |
| 22 | 4.32 to 4.54 | 1.33 | 0.23 | 0.959 | O 38% |
| 23 | 4.43 to 4.69 | 1.38 | 0.21 | 0.957 | O 39% |
| 24 | 4.52 to 4.80 | 1.43 | 0.21 | 0.955 | O 40% |
| 25 | 4.65 to 4.92 | 1.41 | 0.22 | 0.953 | O 40% |
| 26 | 4.75 to 5.02 | 1.37 | 0.20 | 0.951 | O 39% |
| 27 | 4.85 to 5.14 | 1.34 | 0.19 | 0.949 | O 40% |
| 28 | 4.99 to 5.23 | 1.36 | 0.17 | 0.946 | O 43% |
| 29 | 5.11 to 5.36 | 1.39 | 0.16 | 0.944 | O 42% |
| 30 | 5.23 to 5.44 | 1.43 | 0.19 | 0.941 | O 45% |
| 31 | 5.34 to 5.60 | 1.40 | 0.22 | 0.938 | O 49% |
| 32 | 5.49 to 5.77 | 1.28 | 0.20 | 0.936 | O 48% |
| 33 | 5.58 to 5.87 | 1.20 | 0.22 | 0.933 | O 54% |
| 34 | 5.78 to 5.97 | 1.20 | 0.22 | 0.930 | O 58% |
| 35 | 5.92 to 6.14 | 1.25 | 0.20 | 0.926 | O 56% |
| 36 | 6.03 to 6.25 | 1.26 | 0.20 | 0.924 | O 60% |
| 37 | 6.13 to 6.42 | 1.31 | 0.21 | 0.920 | O 61% |
| 38 | 6.31 to 6.54 | 1.25 | 0.16 | 0.916 | O 63% |
| 39 | 6.45 to 6.74 | 1.32 | 0.21 | 0.913 | O 62% |
| 40 | 6.56 to 6.88 | 1.34 | 0.21 | 0.909 | O 62% |
| 41 | 6.68 to 6.98 | 1.37 | 0.21 | 0.906 | O 64% |
| 42 | 6.78 to 7.13 | 1.30 | 0.22 | 0.901 | O 67% |
| 43 | 7.04 to 7.23 | 1.25 | 0.19 | 0.898 | O 70% |
| 44 | 7.13 to 7.36 | 1.23 | 0.18 | 0.895 | O 71% |
| 45 | 7.26 to 7.47 | 1.18 | 0.15 | 0.892 | O 70% |
| 46 | 7.36 to 7.60 | 1.15 | 0.12 | 0.889 | O 71% |
| 47 | 7.48 to 7.70 | 1.22 | 0.13 | 0.886 | O 68% |
| 48 | 7.63 to 7.85 | 1.14 | 0.19 | 0.881 | O 69% |
| 49 | 7.79 to 8.03 | 1.06 | 0.14 | 0.877 | O 68% |
| 50 | 7.88 to 8.16 | 0.98 | 0.14 | 0.873 | O 68% |
| 51 | 8.04 to 8.32 | 0.90 | 0.16 | 0.868 | O 68% |
| 52 | 8.27 to 8.48 | 0.84 | 0.15 | 0.863 | O 69% |
| 53 | 8.39 to 8.61 | 0.78 | 0.17 | 0.860 | O 72% |
| 54 | 8.53 to 8.72 | 0.71 | 0.16 | 0.855 | O 81% |
| 55 | 8.65 to 8.90 | 0.65 | 0.14 | 0.851 | O 80% |
| 56 | 8.80 to 9.02 | 0.65 | 0.15 | 0.846 | O 80% |
| 57 | 8.94 to 9.17 | 0.61 | 0.13 | 0.842 | O 82% |
| 58 | 9.07 to 9.27 | 0.56 | 0.10 | 0.838 | O 83% |
| 59 | 9.21 to 9.52 | 0.47 | 0.11 | 0.833 | O 83% |
| 60 | 9.51 to 9.77 | 0.44 | 0.10 | 0.824 | O 84% |
| 61 | 9.65 to 9.92 | 0.48 | 0.12 | 0.819 | O 85% |
| 62 | 9.76 to 10.06 | 0.52 | 0.15 | 0.815 | O 87% |
| 63 | 9.93 to 10.12 | 0.51 | 0.14 | 0.810 | O 86% |
| 64 | 10.06 to 10.26 | 0.52 | 0.11 | 0.807 | O 87% |
| 65 | 10.17 to 10.42 | 0.57 | 0.09 | 0.802 | O 89% |
| 66 | 10.32 to 10.63 | 0.62 | 0.11 | 0.795 | O 88% |
| 67 | 10.46 to 10.78 | 0.59 | 0.11 | 0.790 | O 89% |
| 68 | 10.64 to 10.97 | 0.60 | 0.10 | 0.784 | O 88% |
| 69 | 10.81 to 11.06 | 0.62 | 0.07 | 0.779 | O 89% |
| 70 | 10.97 to 11.21 | 0.59 | 0.07 | 0.775 | O 91% |
| 71 | 11.12 to 11.30 | 0.58 | 0.07 | 0.771 | O 90% |
| 72 | 11.24 to 11.42 | 0.59 | 0.06 | 0.765 | O 90% |
| 73 | 11.37 to 11.54 | 0.64 | 0.07 | 0.761 | O 90% |
| 74 | 11.43 to 11.66 | 0.62 | 0.08 | 0.758 | O 91% |
| 75 | 11.57 to 11.82 | 0.67 | 0.07 | 0.752 | O 91% |
| 76 | 11.80 to 12.10 | 0.63 | 0.06 | 0.745 | O 91% |
| 77 | 12.06 to 12.24 | 0.81 | 0.12 | 0.736 | O 92% |
| 78 | 12.20 to 12.44 | 0.74 | 0.11 | 0.730 | O 90% |
| 79 | 12.33 to 12.56 | 0.69 | 0.05 | 0.725 | O 86% |
| 80 | 12.49 to 12.76 | 0.62 | 0.05 | 0.721 | O 85% |
| 81 | 12.67 to 12.85 | 0.69 | 0.04 | 0.715 | O 90% |
| 82 | 12.84 to 13.17 | 0.82 | 0.07 | 0.708 | O 83% |
| 83 | 13.25 to 13.47 | 0.95 | 0.18 | 0.693 | O 88% |
| 84 | 13.42 to 13.69 | 0.96 | 0.10 | 0.685 | O 87% |
| 85 | 13.64 to 13.90 | 0.82 | 0.08 | 0.677 | O 91% |
| 86 | 13.87 to 14.57 | 1.14 | 0.08 | 0.663 | O 94% |
| 87 | 14.61 to 14.89 | 0.83 | 0.20 | 0.641 | O 93% |
| 88 | 14.79 to 14.98 | 0.97 | 0.17 | 0.635 | O 96% |
| 89 | 14.95 to 15.17 | 0.92 | 0.12 | 0.629 | O 95% |
| 90 | 15.21 to 15.51 | 0.98 | 0.08 | 0.618 | O 94% |
| 91 | 15.38 to 15.75 | 1.03 | 0.14 | 0.611 | O 93% |
| 92 | 15.72 to 16.52 | 1.03 | 0.15 | 0.597 | O 93% |
| 93 | 15.99 to 16.64 | 0.99 | 0.12 | 0.581 | O 92% |
| 94 | 16.52 to 17.21 | 1.09 | 0.19 | 0.569 | O 91% |
| 95 | 17.98 to 18.46 | 0.83 | 0.14 | 0.517 | O 94% |
| 96 | 18.48 to 19.12 | 0.64 | 0.16 | 0.497 | O 93% |
| 97 | 19.12 to 19.39 | 1.14 | 0.17 | 0.480 | O 95% |
| 98 | 19.61 to 20.30 | 0.67 | 0.20 | 0.457 | O 91% |
| 99 | 20.46 to 21.27 | 0.57 | 0.10 | 0.426 | O 90% |
| 100 | 21.26 to 21.90 | 0.58 | 0.08 | 0.405 | O 89% |
| 101 | 21.54 to 22.17 | 0.50 | 0.04 | 0.397 | O 88% |
| 102 | 22.18 to 22.53 | 0.56 | 0.07 | 0.379 | O 87% |
| 103 | 22.63 to 23.12 | 0.54 | 0.10 | 0.364 | O 87% |
| 104 | 23.07 to 23.99 | 0.42 | 0.07 | 0.348 | O 86% |
| 105 | 23.92 to 24.40 | 0.29 | 0.04 | 0.328 | O 86% |
| 106 | 24.53 to 25.03 | 0.29 | 0.07 | 0.309 | O 87% |
| 107 | 25.00 to 25.21 | 0.47 | 0.07 | 0.301 | O 87% |
| 108 | 25.21 to 25.63 | 0.40 | 0.05 | 0.292 | O 86% |
| 109 | 25.64 to 26.04 | 0.40 | 0.07 | 0.284 | O 86% |
| 110 | 25.78 to 26.49 | 0.41 | 0.05 | 0.277 | O 86% |
| 111 | 26.19 to 26.61 | 0.43 | 0.06 | 0.269 | O 86% |
| 112 | 26.53 to 26.82 | 0.31 | 0.06 | 0.263 | O 91% |
| 113 | 26.76 to 27.10 | 0.35 | 0.03 | 0.256 | O 93% |
| 114 | 26.94 to 27.63 | 0.39 | 0.03 | 0.249 | O 87% |
| 115 | 27.03 to 27.99 | 0.39 | 0.05 | 0.240 | O 87% |
| 116 | 27.96 to 28.29 | 0.30 | 0.04 | 0.231 | O 91% |
| 117 | 28.30 to 28.55 | 0.42 | 0.02 | 0.224 | O 93% |
| 118 | 28.61 to 28.80 | 0.42 | 0.01 | 0.218 | O 92% |
| 119 | 28.92 to 29.27 | 0.36 | 0.01 | 0.211 | O 92% |
| 120 | 30.50 to 30.84 | 0.32 | 0.00 | 0.181 | O 88% |

#### Expansion to first order

Warming at a fixed cell builds up a thermal pressure, positive in compression, whose slope with temperature is Σ c·γᵢ/V over the modes, where c is a mode's heat capacity. Letting the cell yield turns that into α = S·Σ c·γ/V. At 300 K, Cv = 2.2147 k per atom and V = 12.631 Å³ per atom, so Cv/V = 2.4209 MPa/K.

| Direction | γ, weighted by heat capacity | Thermal pressure's slope (MPa/K) | α (10⁻⁶/K) |
| --- | --- | --- | --- |
| xx | 0.969 | 2.347 | 6.70 |
| yy | 1.118 | 2.707 | 11.54 |
| zz | 1.015 | 2.458 | 7.61 |
| yz | 0.013 | 0.030 | −4.09 |
| xz | −0.065 | −0.157 | −9.70 |
| xy | 0.027 | 0.065 | 3.55 |

The first three add up to a volume coefficient of 25.9×10⁻⁶/K, and the shears are engineering strains. The tensor's principal values are 2.3, 9.1, 14.5×10⁻⁶/K. Zero-point motion alone swells the static cell by 0.65% in volume. The heat capacity at constant pressure adds T·V·α·C·α, which is 0.0185 k per atom at 300 K.

| T (K) | γ = αBV/Cv | α along a (10⁻⁶/K) | along b | along c | α volume | Volume over the static one (%) | Cp (J/(K mol of atoms)) |
| --- | --- | --- | --- | --- | --- | --- | --- |
| 30 | 1.590 | 0.85 | 1.38 | −0.16 | 2.23 | 0.651 | 1.049 |
| 40 | 1.546 | 1.39 | 2.38 | −0.01 | 4.05 | 0.654 | 1.966 |
| 50 | 1.504 | 1.87 | 3.39 | 0.28 | 5.98 | 0.659 | 2.981 |
| 75 | 1.402 | 2.85 | 5.60 | 1.23 | 10.42 | 0.679 | 5.578 |
| 100 | 1.314 | 3.60 | 7.27 | 2.12 | 13.98 | 0.710 | 7.992 |
| 125 | 1.248 | 4.23 | 8.51 | 2.88 | 16.77 | 0.749 | 10.107 |
| 150 | 1.198 | 4.77 | 9.43 | 3.52 | 18.98 | 0.793 | 11.918 |
| 200 | 1.130 | 5.62 | 10.68 | 4.51 | 22.19 | 0.897 | 14.793 |
| 250 | 1.085 | 6.25 | 11.44 | 5.24 | 24.35 | 1.014 | 16.938 |
| 300 | 1.053 | 6.71 | 11.94 | 5.77 | 25.86 | 1.139 | 18.568 |
| 350 | 1.029 | 7.05 | 12.29 | 6.17 | 26.94 | 1.271 | 19.820 |
| 400 | 1.012 | 7.30 | 12.53 | 6.47 | 27.75 | 1.408 | 20.793 |
| 450 | 0.999 | 7.49 | 12.72 | 6.70 | 28.35 | 1.549 | 21.558 |
| 500 | 0.989 | 7.64 | 12.85 | 6.88 | 28.82 | 1.692 | 22.168 |
| 600 | 0.975 | 7.85 | 13.04 | 7.14 | 29.47 | 1.983 | 23.066 |
| 700 | 0.965 | 7.99 | 13.16 | 7.30 | 29.89 | 2.280 | 23.687 |
| 800 | 0.959 | 8.08 | 13.25 | 7.41 | 30.18 | 2.581 | 24.138 |
| 900 | 0.955 | 8.15 | 13.30 | 7.50 | 30.38 | 2.883 | 24.482 |
| 1000 | 0.952 | 8.19 | 13.35 | 7.55 | 30.53 | 3.188 | 24.755 |

Under 30 K the mesh is too coarse for the few modes that count.

#### The quasi-harmonic approximation over volume

At each of these volumes the cell's shape and the atoms were relaxed in the static potential, and the phonons were calculated again. Energies are in meV per atom, the static one being measured from the static minimum.

| Change (%) | Volume (Å³/atom) | Static energy | Static pressure (GPa) | Lowest mode (THz) | Mean (THz) | Phonons' free energy at 0 K | 300 K | 600 K | 900 K | In the fit |
| --- | --- | --- | --- | --- | --- | --- | --- | --- | --- | --- |
| −3.5 | 12.189 | 5.23 | 3.956 | 0.41 | 11.972 | 74.27 | 47.50 | −35.36 | −154.23 | yes |
| −2.0 | 12.378 | 1.64 | 2.142 | 0.40 | 11.840 | 73.45 | 46.20 | −37.58 | −157.43 | yes |
| −1.0 | 12.504 | 0.40 | 1.029 | 0.39 | 11.755 | 72.93 | 45.32 | −39.08 | −159.60 | yes |
| 0.0 | 12.631 | 0.00 | 0.000 | 0.37 | 11.673 | 72.41 | 44.44 | −40.61 | −161.83 | yes |
| 1.0 | 12.757 | 0.38 | −0.942 | 0.37 | 11.593 | 71.92 | 43.55 | −42.16 | −164.08 | yes |
| 2.0 | 12.883 | 1.46 | −1.794 | 0.35 | 11.517 | 71.45 | 42.68 | −43.70 | −166.33 | yes |
| 3.5 | 13.073 | 4.25 | −2.896 | 0.32 | 11.410 | 70.78 | 41.35 | −46.08 | −169.82 | yes |
| 5.0 | 13.262 | 8.17 | −3.635 | 0.25 | 11.316 | 70.20 | 39.85 | −48.89 | −173.97 | yes |
| 7.0 | 13.515 | 14.41 | −4.310 | 0.31 | 11.241 | 69.74 | 38.95 | −50.54 | −176.40 | no |
| 9.5 | 13.831 | 23.93 | −5.389 | 0.30 | 11.134 | 69.07 | 37.56 | −53.07 | −180.12 | no |

Modes that are imaginary or under 0.1 THz are left out of the sums, and take their entropy with them. So the fit uses the longest run of volumes round the static one in which a real lowest mode keeps a third of its frequency, the share that is left out changes by under 0.05%, the cell relaxed, and the results lie on smooth curves.

The static energy is fitted by a third-order Birch–Murnaghan curve, which gives the calculated pressures within 0.17 GPa, and the phonons' free energy by a parabola, which misses it at 300 K by at most 0.063 meV per atom. Their sum F is least at the equilibrium volume. There B = V·∂²F/∂V², α = (∂s/∂V)/B with s the entropy, and Cp = Cv + T·V·B·α².

| T (K) | Volume (Å³/atom) | B (GPa) | α volume (10⁻⁶/K) | The same to first order | Cp (J/(K mol of atoms)) |
| --- | --- | --- | --- | --- | --- |
| 0 | 12.7111 | 94.4 | 0.0 | 0.0 | 0.000 |
| 50 | 12.7130 | 93.9 | 7.5 | 6.0 | 3.027 |
| 75 | 12.7162 | 93.4 | 12.5 | 10.4 | 5.640 |
| 100 | 12.7208 | 92.7 | 16.5 | 14.0 | 8.062 |
| 125 | 12.7264 | 91.9 | 19.7 | 16.8 | 10.183 |
| 150 | 12.7331 | 91.0 | 22.3 | 19.0 | 11.999 |
| 200 | 12.7487 | 89.2 | 26.4 | 22.2 | 14.884 |
| 250 | 12.7667 | 87.3 | 29.6 | 24.3 | 17.041 |
| 300 | 12.7863 | 85.3 | 32.1 | 25.9 | 18.686 |
| 350 | 12.8077 | 83.3 | 34.4 | 26.9 | 19.956 |
| 400 | 12.8303 | 81.2 | 36.4 | 27.7 | 20.952 |
| 450 | 12.8544 | 79.1 | 38.3 | 28.4 | 21.746 |
| 500 | 12.8797 | 76.9 | 40.2 | 28.8 | 22.390 |
| 600 | 12.9339 | 72.4 | 44.1 | 29.5 | 23.379 |
| 700 | 12.9940 | 67.7 | 48.5 | 29.9 | 24.128 |
| 800 | 13.0603 | 62.8 | 53.5 | 30.2 | 24.757 |
| 900 | 13.1341 | 57.6 | 59.7 | 30.4 | 25.349 |
| 1000 | 13.2179 | 52.0 | 67.6 | 30.5 | 25.976 |

#### Error bars

The first-order calculation was repeated with a supercell of 1400 atoms, a mesh of 6×6×4 and strains of ±1.0%. Its lowest mode is 0.93i THz. At 300 K the two runs give the following.

| Run | α along a (10⁻⁶/K) | along b | along c | α volume | γ = αBV/Cv | Static B (GPa) | Cp (J/(K mol of atoms)) | Entropy (J/(K mol of atoms)) |
| --- | --- | --- | --- | --- | --- | --- | --- | --- |
| Main | 6.71 | 11.94 | 5.77 | 25.86 | 1.05 | 98.56 | 18.57 | 19.56 |
| Repeated | 6.84 | 11.79 | 5.92 | 25.95 | 1.06 | 98.51 | 18.56 | 19.54 |

The fit over volume was repeated without an outer volume.

| Fit | B (GPa) | α volume (10⁻⁶/K) |
| --- | --- | --- |
| All volumes | 85.34 | 32.12 |
| Without the smallest | 85.36 | 31.80 |
| Without the largest | 88.42 | 29.85 |

The potential was tested against r²SCAN+rVV10 in a cell of 40 atoms of ordering F1-2, at rest and with every atom moved at random by about 0.06 Å along each axis, one way and then the opposite way. The part of the forces that changes sign is harmonic, and the part that keeps its sign is anharmonic.

| Part | DFT's rms force (eV/Å) | The potential's over DFT's, by least squares | Rms miss |
| --- | --- | --- | --- |
| Harmonic | 1.9817 | 0.99 | 2% |
| Anharmonic | 0.5579 | 1.00 | 2% |

Scaling each set of constants to match DFT gives a further row. The expansion goes as the cubic constants over the square of the harmonic ones, γ as their plain ratio, B as the harmonic ones, and the entropy as −1.5R times their logarithm.

| Value | Source | Arithmetic | Change |
| --- | --- | --- | --- |
| Volume expansion, first order (10⁻⁶/K) | supercell, mesh and strain | 25.95 − 25.86 | 0.09 |
| Volume expansion, first order (10⁻⁶/K) | the two theories | 32.12 − 25.86 | 6.26 |
| Volume expansion, first order (10⁻⁶/K) | the potential against DFT | 25.86 × (0.99²/1.00 − 1) | −0.51 |
| Volume expansion, quasi-harmonic over volume (10⁻⁶/K) | the two theories | 25.86 − 32.12 | −6.26 |
| Volume expansion, quasi-harmonic over volume (10⁻⁶/K) | the fit's range | 29.85 − 32.12 | −2.27 |
| Volume expansion, quasi-harmonic over volume (10⁻⁶/K) | the potential against DFT | 32.12 × (0.99²/1.00 − 1) | −0.64 |
| Grüneisen parameter, αBV/Cv | supercell, mesh and strain | 1.06 − 1.05 | 0.01 |
| Grüneisen parameter, αBV/Cv | the two theories | 6.26 × 0.0407, which is BV/Cv in 10⁶ K | 0.25 |
| Grüneisen parameter, αBV/Cv | the potential against DFT | 1.05 × (0.99/1.00 − 1) | −0.01 |
| Cp (J/(K mol of atoms)) | supercell, mesh and strain | 18.56 − 18.57 | −0.01 |
| Cp (J/(K mol of atoms)) | the expansion's bar | 2 × 6.28/25.86 × 0.15, which is Cp − Cv | 0.07 |
| Vibrational entropy (J/(K mol of atoms)) | supercell, mesh and strain | 19.54 − 19.56 | −0.02 |
| Vibrational entropy (J/(K mol of atoms)) | the potential against DFT | 1.5R × ln 0.99 | −0.13 |
| Static bulk modulus (GPa) | supercell, mesh and strain | 98.51 − 98.56 | −0.05 |
| Static bulk modulus (GPa) | the potential against DFT | 98.56 × (1/0.99 − 1) | 1.00 |
| Bulk modulus, quasi-harmonic over volume (GPa) | the fit's range | 88.42 − 85.34 | 3.08 |
| Bulk modulus, quasi-harmonic over volume (GPa) | the potential against DFT | 85.34 × (1/0.99 − 1) | 0.86 |

A value's bar is the root of the sum of the squares of its changes, and at least one in the last place that is printed.

### The polymorph's values

| At 300 K | Value | Error bar | The bar covers | Spread among orderings |
| --- | --- | --- | --- | --- |
| Volume expansion, first order (10⁻⁶/K) | 21.7 | ±3.7 | supercell, mesh and strain; the two theories; the potential against DFT | 1.9 |
| Volume expansion, quasi-harmonic over volume (10⁻⁶/K) | 25.4 | ±3.8 | the two theories; the fit's range; the potential against DFT | 3.1 |
| Grüneisen parameter, αBV/Cv | 0.92 | ±0.15 | supercell, mesh and strain; the two theories; the potential against DFT | 0.06 |
| Cp (J/(K mol of atoms)) | 18.53 | ±0.04 | supercell, mesh and strain; the expansion's bar | 0.02 |
| Vibrational entropy (J/(K mol of atoms)) | 19.57 | ±0.13 | supercell, mesh and strain; the potential against DFT | 0.01 |
| Static bulk modulus (GPa) | 101.4 | ±1.0 | supercell, mesh and strain; the potential against DFT | 1.3 |
| Bulk modulus, quasi-harmonic over volume (GPa) | 92.1 | ±1.6 | the fit's range; the potential against DFT | 3.1 |
| Cp (J/(g K)) | 0.458 | ±0.001 | supercell, mesh and strain; the expansion's bar | 0.000 |
| Debye temperature of the hot limit, from the mean square frequency (K) | 873 | not calculated | nothing | 1 |

The linear expansion of ordering F1-1 at 300 K, to first order and in 10⁻⁶/K, is:

| Run | Along a | Along b | Along c | Least principal value | Middle | Greatest |
| --- | --- | --- | --- | --- | --- | --- |
| Main | 8.0 | 8.1 | 6.0 | 2.3 | 8.1 | 10.4 |
| Repeated with other settings | 8.1 | 8.5 | 5.9 | 2.1 | 8.4 | 10.6 |

Each error bar is the weighted mean of the orderings' own. No bar covers anharmonicity beyond the quasi-harmonic level or the functional's error. The test against DFT enters only as overall ratios of the forces in a fixed cell, and strains nothing, so the potential's error can be far over these bars, most of all in the bulk modulus. With the force constants interpolated between the supercell's own wave vectors, ordering F1-1 has imaginary modes down to 0.75i THz, which are left out of any sum that meets them. At q = (−5/29, 2/29, 2/29) in the conventional cell's reciprocal axes, interpolation gives 0.75i THz, and a supercell that holds that wave vector gives 0.64 THz. So that mode is an artefact of the interpolation. False softness tends to overstate the atoms' thermal motion, and makes other values that hang on the lowest modes less sure. No separate long-range electric term is added to the phonons, so the splitting of longitudinal from transverse optical modes is missing at Γ and rough near it. Values above room temperature assume that the phase survives.

## Thermal conductivity of the lattice of polymorph F1

The phonons here are calculated in the learned interatomic potential that was used for the structure search.

Phonons carry heat in two ways. Each mode travels as a particle until it is scattered, which gives κ = Σ c·v·v·τ/V from its heat capacity c, group velocity v and lifetime τ. Where branches lie closer together than their widths, heat also passes between them like a wave. That second part, the coherence, comes from the terms of the Green–Kubo formula that join two different branches at one wave vector, each weighted by a Lorentzian of their difference in frequency with the sum of their widths. It is negligible in simple crystals, but its share grows with temperature, and it can dominate in large or soft cells. Both need the modes' widths, and so the cubic part of the energy.

Polymorph F1 is an ensemble of orderings. The values are for ordering F1-1 (P1, 40 atoms) and ordering F1-2 (P1, 40 atoms), which stand for 83% and 17% of its weight at 300 K, each for itself and for any uncalculated orderings that are assigned to it. Its values are their averages with those weights, scaled to add up to one, at every temperature, and a spread is their weighted standard deviation. Each is a periodic ordering, so disorder within a crystal isn't included.

### Ordering F1-1

The structure (40 atoms in the primitive cell) is at rest in the potential, and its harmonic constants come from a supercell of 3440 atoms.

#### How anharmonic it is

Six supercells were drawn at each temperature from the harmonic phonons' own distribution of displacements, with zero-point motion and without modes under 0.3 THz. The measure is the rms of the force that the harmonic constants miss, over the rms of the whole force. The test's supercell is smaller than the phonons', and has harmonic constants of its own. Perturbation theory is taken here to be rough where that passes 0.4.

| T (K) | All atoms | O | Sr | Mo | Sn |
| --- | --- | --- | --- | --- | --- |
| 100 | 0.163 | 0.155 | 0.186 | 0.167 | 0.233 |
| 300 | 0.205 | 0.199 | 0.259 | 0.203 | 0.269 |
| 600 | 0.296 | 0.290 | 0.372 | 0.290 | 0.348 |

#### Third-order force constants

Each atom of the primitive cell was moved by ±0.03 Å along each axis, together with each atom within 5.21 Å of it, in a supercell of 160 atoms. That took 69,120 supercells. From the force F on a third atom, Φ = −[F(+,+) − F(+,−) − F(−,+) + F(−,−)]/(4h²), where h is the step. The constants were kept for the 45,016 ordered sets of three atoms, the first in the primitive cell, that all lie within that range of one another. They should not depend on the order of the three, and averaging over the orders changed them by 0.31%. They should also sum to zero over any one atom, since moving the whole crystal costs nothing. The cut-off breaks that rule slightly, and restoring it changed them by 1.21%.

#### Widths

A mode decays into two others, or merges with one, at a rate given by the golden rule, and its width is that rate over 2π. The sum runs over a mesh of 120 wave vectors, of which 62 are distinct, with tetrahedra for the conservation of energy. Natural isotopes add a width that doesn't depend on temperature. Widths here are full widths in THz, and a lifetime is τ = 1/(2π × width). These are the optical modes at Γ. The rule fails for a mode that is wider than its frequency, and overstates the isotopes' width in a flat branch. No separate long-range electric term is added to the phonons, so the splitting of longitudinal from transverse optical modes is missing at Γ and rough near it.

| Mode | THz | Width at 100 K | 300 K | 600 K | From isotopes | Lifetime at 300 K (ps) |
| --- | --- | --- | --- | --- | --- | --- |
| 4 | 1.81 | 0.0161 | 0.0630 | 0.1302 | 0.0002 | 2.52 |
| 5 | 2.02 | 0.0099 | 0.0420 | 0.0882 | 0.0002 | 3.77 |
| 6 | 2.27 | 0.0098 | 0.0433 | 0.0915 | 0.0003 | 3.66 |
| 7 | 2.37 | 0.0093 | 0.0421 | 0.0889 | 0.0004 | 3.75 |
| 8 | 2.62 | 0.0177 | 0.0682 | 0.1410 | 0.0006 | 2.32 |
| 9 | 2.70 | 0.0091 | 0.0396 | 0.0839 | 0.0004 | 3.97 |
| 10 | 2.85 | 0.0109 | 0.0493 | 0.1048 | 0.0004 | 3.20 |
| 11 | 2.96 | 0.0095 | 0.0439 | 0.0938 | 0.0005 | 3.59 |
| 12 | 3.07 | 0.0086 | 0.0407 | 0.0872 | 0.0005 | 3.87 |
| 13 | 3.23 | 0.0147 | 0.0629 | 0.1326 | 0.0005 | 2.51 |
| 14 | 3.40 | 0.0133 | 0.0574 | 0.1217 | 0.0007 | 2.74 |
| 15 | 3.47 | 0.0145 | 0.0651 | 0.1387 | 0.0007 | 2.42 |
| 16 | 3.75 | 0.0159 | 0.0667 | 0.1407 | 0.0015 | 2.33 |
| 17 | 3.87 | 0.0197 | 0.0812 | 0.1709 | 0.0008 | 1.94 |
| 18 | 3.93 | 0.0195 | 0.0866 | 0.1848 | 0.0011 | 1.82 |
| 19 | 3.99 | 0.0182 | 0.0751 | 0.1583 | 0.0014 | 2.08 |
| 20 | 4.07 | 0.0150 | 0.0650 | 0.1376 | 0.0009 | 2.42 |
| 21 | 4.36 | 0.0196 | 0.0820 | 0.1733 | 0.0020 | 1.90 |
| 22 | 4.56 | 0.0197 | 0.0820 | 0.1733 | 0.0013 | 1.91 |
| 23 | 4.62 | 0.0279 | 0.1200 | 0.2553 | 0.0016 | 1.31 |
| 24 | 4.67 | 0.0266 | 0.1083 | 0.2284 | 0.0009 | 1.46 |
| 25 | 4.89 | 0.0285 | 0.1131 | 0.2382 | 0.0009 | 1.40 |
| 26 | 4.98 | 0.0271 | 0.1085 | 0.2281 | 0.0017 | 1.44 |
| 27 | 5.06 | 0.0341 | 0.1327 | 0.2769 | 0.0022 | 1.18 |
| 28 | 5.08 | 0.0299 | 0.1103 | 0.2293 | 0.0008 | 1.43 |
| 29 | 5.14 | 0.0320 | 0.1239 | 0.2612 | 0.0016 | 1.27 |
| 30 | 5.38 | 0.0451 | 0.1650 | 0.3425 | 0.0057 | 0.932 |
| 31 | 5.42 | 0.0319 | 0.1202 | 0.2506 | 0.0002 | 1.32 |
| 32 | 5.55 | 0.0292 | 0.1146 | 0.2419 | 0.0029 | 1.35 |
| 33 | 5.72 | 0.0388 | 0.1401 | 0.2919 | 0.0027 | 1.11 |
| 34 | 5.99 | 0.0502 | 0.1737 | 0.3590 | 0.0024 | 0.904 |
| 35 | 6.05 | 0.0372 | 0.1334 | 0.2776 | 0.0017 | 1.18 |
| 36 | 6.15 | 0.0365 | 0.1385 | 0.2900 | 0.0012 | 1.14 |
| 37 | 6.27 | 0.0358 | 0.1300 | 0.2712 | 0.0015 | 1.21 |
| 38 | 6.56 | 0.0494 | 0.1699 | 0.3525 | 0.0009 | 0.932 |
| 39 | 6.58 | 0.0331 | 0.1186 | 0.2477 | 0.0010 | 1.33 |
| 40 | 6.66 | 0.0512 | 0.1753 | 0.3646 | 0.0008 | 0.904 |
| 41 | 6.79 | 0.0463 | 0.1612 | 0.3345 | 0.0010 | 0.981 |
| 42 | 6.93 | 0.0450 | 0.1512 | 0.3115 | 0.0015 | 1.04 |
| 43 | 7.11 | 0.0507 | 0.1697 | 0.3514 | 0.0042 | 0.915 |
| 44 | 7.22 | 0.0477 | 0.1680 | 0.3505 | 0.0024 | 0.934 |
| 45 | 7.29 | 0.0524 | 0.1753 | 0.3628 | 0.0016 | 0.900 |
| 46 | 7.38 | 0.0525 | 0.1771 | 0.3679 | 0.0033 | 0.883 |
| 47 | 7.46 | 0.0480 | 0.1634 | 0.3395 | 0.0010 | 0.968 |
| 48 | 7.54 | 0.0566 | 0.1849 | 0.3832 | 0.0014 | 0.854 |
| 49 | 7.90 | 0.0540 | 0.1728 | 0.3567 | 0.0024 | 0.908 |
| 50 | 7.95 | 0.0559 | 0.1821 | 0.3764 | 0.0025 | 0.863 |
| 51 | 8.01 | 0.0549 | 0.1721 | 0.3532 | 0.0011 | 0.919 |
| 52 | 8.35 | 0.0570 | 0.1788 | 0.3691 | 0.0022 | 0.879 |
| 53 | 8.39 | 0.0588 | 0.1735 | 0.3541 | 0.0012 | 0.911 |
| 54 | 8.43 | 0.0562 | 0.1798 | 0.3750 | 0.0003 | 0.884 |
| 55 | 8.69 | 0.0471 | 0.1552 | 0.3236 | 0.0019 | 1.01 |
| 56 | 8.82 | 0.0500 | 0.1580 | 0.3267 | 0.0012 | 1.000 |
| 57 | 8.96 | 0.0509 | 0.1553 | 0.3206 | 0.0012 | 1.02 |
| 58 | 9.25 | 0.0692 | 0.2042 | 0.4176 | 0.0030 | 0.768 |
| 59 | 9.30 | 0.0639 | 0.1823 | 0.3719 | 0.0004 | 0.871 |
| 60 | 9.44 | 0.0561 | 0.1725 | 0.3564 | 0.0008 | 0.918 |
| 61 | 9.49 | 0.0618 | 0.1783 | 0.3624 | 0.0047 | 0.870 |
| 62 | 9.59 | 0.0466 | 0.1381 | 0.2829 | 0.0027 | 1.13 |
| 63 | 9.82 | 0.0588 | 0.1694 | 0.3475 | 0.0010 | 0.934 |
| 64 | 9.91 | 0.0600 | 0.1661 | 0.3379 | 0.0019 | 0.947 |
| 65 | 10.11 | 0.0605 | 0.1670 | 0.3391 | 0.0005 | 0.950 |
| 66 | 10.18 | 0.0645 | 0.1666 | 0.3334 | 0.0027 | 0.940 |
| 67 | 10.35 | 0.0609 | 0.1593 | 0.3215 | 0.0010 | 0.993 |
| 68 | 10.41 | 0.0581 | 0.1581 | 0.3216 | 0.0021 | 0.994 |
| 69 | 10.64 | 0.0780 | 0.1926 | 0.3833 | 0.0024 | 0.816 |
| 70 | 10.95 | 0.0755 | 0.1902 | 0.3798 | 0.0025 | 0.826 |
| 71 | 11.11 | 0.0767 | 0.1949 | 0.3915 | 0.0017 | 0.810 |
| 72 | 11.25 | 0.0815 | 0.1912 | 0.3762 | 0.0027 | 0.821 |
| 73 | 11.35 | 0.0716 | 0.1680 | 0.3305 | 0.0018 | 0.937 |
| 74 | 11.46 | 0.0989 | 0.2320 | 0.4571 | 0.0007 | 0.684 |
| 75 | 11.69 | 0.0715 | 0.1822 | 0.3684 | 0.0078 | 0.838 |
| 76 | 11.73 | 0.0781 | 0.1971 | 0.3967 | 0.0015 | 0.802 |
| 77 | 11.92 | 0.0912 | 0.2253 | 0.4524 | 0.0033 | 0.696 |
| 78 | 12.13 | 0.0766 | 0.1898 | 0.3826 | 0.0044 | 0.819 |
| 79 | 12.37 | 0.1115 | 0.2642 | 0.5281 | 0.0020 | 0.598 |
| 80 | 12.57 | 0.0976 | 0.2448 | 0.4986 | 0.0030 | 0.642 |
| 81 | 12.73 | 0.0982 | 0.2266 | 0.4495 | 0.0143 | 0.661 |
| 82 | 12.88 | 0.1096 | 0.2623 | 0.5252 | 0.0146 | 0.575 |
| 83 | 13.05 | 0.0911 | 0.2130 | 0.4239 | 0.0107 | 0.711 |
| 84 | 13.30 | 0.1073 | 0.2817 | 0.5910 | 0.0106 | 0.545 |
| 85 | 13.63 | 0.1211 | 0.2726 | 0.5406 | 0.0265 | 0.532 |
| 86 | 14.17 | 0.0930 | 0.2438 | 0.4999 | 0.0348 | 0.571 |
| 87 | 14.32 | 0.1005 | 0.2674 | 0.5500 | 0.0072 | 0.580 |
| 88 | 14.40 | 0.1518 | 0.4047 | 0.8229 | 0.0040 | 0.389 |
| 89 | 14.69 | 0.1217 | 0.2740 | 0.5430 | 0.0083 | 0.564 |
| 90 | 14.91 | 0.1212 | 0.3204 | 0.6514 | 0.0062 | 0.487 |
| 91 | 15.52 | 0.1104 | 0.2683 | 0.5400 | 0.0052 | 0.582 |
| 92 | 15.63 | 0.1095 | 0.2665 | 0.5375 | 0.0068 | 0.582 |
| 93 | 16.35 | 0.1465 | 0.3311 | 0.6472 | 0.0110 | 0.465 |
| 94 | 17.26 | 0.1797 | 0.3965 | 0.7756 | 0.0094 | 0.392 |
| 95 | 18.74 | 0.2141 | 0.4330 | 0.8230 | 0.0251 | 0.347 |
| 96 | 19.42 | 0.2641 | 0.5184 | 0.9839 | 0.0030 | 0.305 |
| 97 | 19.93 | 0.1886 | 0.3560 | 0.6664 | 0.0137 | 0.430 |
| 98 | 20.48 | 0.2307 | 0.4267 | 0.7980 | 0.0115 | 0.363 |
| 99 | 21.03 | 0.2034 | 0.3696 | 0.6855 | 0.0229 | 0.406 |
| 100 | 21.47 | 0.2266 | 0.4183 | 0.7832 | 0.0062 | 0.375 |
| 101 | 22.14 | 0.1549 | 0.2935 | 0.5495 | 0.0066 | 0.530 |
| 102 | 22.65 | 0.1553 | 0.3022 | 0.5745 | 0.0006 | 0.526 |
| 103 | 22.91 | 0.1344 | 0.2563 | 0.4827 | 0.0237 | 0.568 |
| 104 | 23.12 | 0.1277 | 0.2310 | 0.4278 | 0.0103 | 0.659 |
| 105 | 24.18 | 0.1251 | 0.2412 | 0.4517 | 0.0003 | 0.659 |
| 106 | 24.70 | 0.1617 | 0.2940 | 0.5369 | 0.0000 | 0.541 |
| 107 | 25.16 | 0.1284 | 0.2225 | 0.4042 | 0.0011 | 0.712 |
| 108 | 25.43 | 0.0901 | 0.1543 | 0.2777 | 0.0017 | 1.02 |
| 109 | 25.60 | 0.0989 | 0.1764 | 0.3197 | 0.0250 | 0.790 |
| 110 | 25.83 | 0.0691 | 0.1350 | 0.2523 | 0.0109 | 1.09 |
| 111 | 26.60 | 0.1759 | 0.2637 | 0.4518 | 0.0022 | 0.599 |
| 112 | 26.79 | 0.0934 | 0.1715 | 0.3113 | 0.0134 | 0.861 |
| 113 | 27.03 | 0.0486 | 0.0850 | 0.1524 | 0.0237 | 1.46 |
| 114 | 27.47 | 0.0437 | 0.0816 | 0.1489 | 0.0194 | 1.58 |
| 115 | 27.80 | 0.0807 | 0.1299 | 0.2256 | 0.0107 | 1.13 |
| 116 | 27.82 | 0.0901 | 0.1466 | 0.2554 | 0.0083 | 1.03 |
| 117 | 28.25 | 0.0967 | 0.1511 | 0.2599 | 0.0030 | 1.03 |
| 118 | 28.57 | 0.0852 | 0.1260 | 0.2129 | 0.0029 | 1.23 |
| 119 | 28.89 | 0.0728 | 0.1140 | 0.1956 | 0.0475 | 0.986 |
| 120 | 29.62 | 0.0472 | 0.0825 | 0.1458 | 0.0000 | 1.93 |

Over the whole mesh at 300 K, with the branches numbered by frequency and the means weighted by heat capacity:

| Branch | Mean THz | Heat capacity (kJ/(m³ K)) | Mean speed (km/s) | Mean width (THz) | Particle conductivity (mW/(m K)) |
| --- | --- | --- | --- | --- | --- |
| 1 | 1.44 | 26.2 | 2.013 | 0.0318 | 415.6 |
| 2 | 1.70 | 26.6 | 2.153 | 0.0358 | 613.1 |
| 3 | 1.98 | 26.6 | 1.550 | 0.0455 | 199.8 |
| 4 | 2.15 | 26.7 | 1.167 | 0.0458 | 73.4 |
| 5 | 2.35 | 26.7 | 0.897 | 0.0485 | 30.5 |
| 6 | 2.49 | 26.7 | 0.918 | 0.0501 | 30.5 |
| 7 | 2.65 | 26.6 | 0.938 | 0.0531 | 30.2 |
| 8 | 2.81 | 26.6 | 0.820 | 0.0548 | 21.3 |
| 9 | 2.94 | 26.5 | 0.707 | 0.0559 | 15.2 |
| 10 | 3.08 | 26.5 | 0.696 | 0.0583 | 14.5 |
| 11 | 3.19 | 26.4 | 0.798 | 0.0592 | 19.0 |
| 12 | 3.32 | 26.4 | 0.689 | 0.0592 | 14.6 |
| 13 | 3.45 | 26.3 | 0.600 | 0.0634 | 10.2 |
| 14 | 3.58 | 26.3 | 0.654 | 0.0671 | 11.1 |
| 15 | 3.69 | 26.2 | 0.619 | 0.0703 | 10.0 |
| 16 | 3.81 | 26.2 | 0.543 | 0.0730 | 6.9 |
| 17 | 3.93 | 26.1 | 0.592 | 0.0757 | 7.8 |
| 18 | 4.03 | 26.1 | 0.561 | 0.0810 | 6.3 |
| 19 | 4.14 | 26.0 | 0.569 | 0.0829 | 6.4 |
| 20 | 4.25 | 26.0 | 0.546 | 0.0836 | 6.5 |
| 21 | 4.38 | 25.9 | 0.476 | 0.0877 | 4.3 |
| 22 | 4.50 | 25.9 | 0.468 | 0.0926 | 4.2 |
| 23 | 4.61 | 25.8 | 0.420 | 0.0991 | 3.1 |
| 24 | 4.72 | 25.8 | 0.401 | 0.1042 | 2.6 |
| 25 | 4.83 | 25.7 | 0.407 | 0.1041 | 2.8 |
| 26 | 4.94 | 25.6 | 0.366 | 0.1063 | 2.1 |
| 27 | 5.03 | 25.6 | 0.340 | 0.1099 | 1.9 |
| 28 | 5.13 | 25.5 | 0.359 | 0.1204 | 1.9 |
| 29 | 5.24 | 25.5 | 0.386 | 0.1188 | 2.2 |
| 30 | 5.36 | 25.4 | 0.419 | 0.1227 | 2.5 |
| 31 | 5.47 | 25.4 | 0.296 | 0.1231 | 1.2 |
| 32 | 5.57 | 25.3 | 0.367 | 0.1276 | 1.9 |
| 33 | 5.72 | 25.2 | 0.414 | 0.1277 | 2.1 |
| 34 | 5.87 | 25.1 | 0.418 | 0.1405 | 2.1 |
| 35 | 5.99 | 25.0 | 0.356 | 0.1396 | 1.5 |
| 36 | 6.10 | 25.0 | 0.400 | 0.1361 | 2.0 |
| 37 | 6.25 | 24.9 | 0.453 | 0.1397 | 2.4 |
| 38 | 6.42 | 24.8 | 0.472 | 0.1427 | 2.5 |
| 39 | 6.56 | 24.7 | 0.493 | 0.1479 | 2.7 |
| 40 | 6.70 | 24.6 | 0.450 | 0.1589 | 1.9 |
| 41 | 6.82 | 24.5 | 0.441 | 0.1639 | 2.0 |
| 42 | 6.94 | 24.4 | 0.403 | 0.1630 | 1.6 |
| 43 | 7.05 | 24.3 | 0.374 | 0.1645 | 1.3 |
| 44 | 7.16 | 24.2 | 0.345 | 0.1614 | 1.2 |
| 45 | 7.27 | 24.2 | 0.362 | 0.1733 | 1.2 |
| 46 | 7.40 | 24.1 | 0.385 | 0.1794 | 1.3 |
| 47 | 7.50 | 24.0 | 0.279 | 0.1847 | 0.7 |
| 48 | 7.63 | 23.9 | 0.364 | 0.1734 | 1.1 |
| 49 | 7.81 | 23.8 | 0.370 | 0.1692 | 1.2 |
| 50 | 7.91 | 23.7 | 0.320 | 0.1702 | 0.9 |
| 51 | 8.05 | 23.6 | 0.385 | 0.1749 | 1.4 |
| 52 | 8.21 | 23.4 | 0.366 | 0.1751 | 1.2 |
| 53 | 8.34 | 23.3 | 0.363 | 0.1748 | 1.1 |
| 54 | 8.53 | 23.2 | 0.412 | 0.1756 | 1.7 |
| 55 | 8.73 | 23.0 | 0.394 | 0.1604 | 1.5 |
| 56 | 8.87 | 22.9 | 0.347 | 0.1659 | 1.0 |
| 57 | 9.01 | 22.8 | 0.383 | 0.1674 | 1.3 |
| 58 | 9.22 | 22.6 | 0.348 | 0.1927 | 0.9 |
| 59 | 9.37 | 22.5 | 0.307 | 0.1787 | 0.8 |
| 60 | 9.50 | 22.4 | 0.324 | 0.1662 | 1.0 |
| 61 | 9.60 | 22.3 | 0.368 | 0.1800 | 1.1 |
| 62 | 9.72 | 22.2 | 0.357 | 0.1783 | 1.0 |
| 63 | 9.88 | 22.0 | 0.392 | 0.1661 | 1.6 |
| 64 | 10.04 | 21.9 | 0.412 | 0.1746 | 1.4 |
| 65 | 10.19 | 21.8 | 0.351 | 0.1809 | 1.0 |
| 66 | 10.30 | 21.6 | 0.378 | 0.1746 | 1.2 |
| 67 | 10.46 | 21.5 | 0.470 | 0.1787 | 2.0 |
| 68 | 10.60 | 21.4 | 0.394 | 0.1801 | 1.3 |
| 69 | 10.84 | 21.2 | 0.562 | 0.1746 | 2.9 |
| 70 | 10.97 | 21.0 | 0.415 | 0.1782 | 1.4 |
| 71 | 11.12 | 20.9 | 0.370 | 0.1947 | 0.9 |
| 72 | 11.27 | 20.7 | 0.363 | 0.1873 | 0.9 |
| 73 | 11.40 | 20.6 | 0.243 | 0.1987 | 0.4 |
| 74 | 11.54 | 20.5 | 0.254 | 0.2108 | 0.4 |
| 75 | 11.69 | 20.3 | 0.254 | 0.1960 | 0.4 |
| 76 | 11.79 | 20.3 | 0.297 | 0.2006 | 0.6 |
| 77 | 11.96 | 20.1 | 0.322 | 0.2185 | 0.6 |
| 78 | 12.12 | 19.9 | 0.320 | 0.2150 | 0.6 |
| 79 | 12.27 | 19.8 | 0.298 | 0.2237 | 0.6 |
| 80 | 12.48 | 19.6 | 0.357 | 0.2348 | 0.7 |
| 81 | 12.70 | 19.4 | 0.224 | 0.2385 | 0.3 |
| 82 | 12.86 | 19.2 | 0.308 | 0.2272 | 0.5 |
| 83 | 13.02 | 19.1 | 0.272 | 0.2371 | 0.4 |
| 84 | 13.26 | 18.8 | 0.368 | 0.2571 | 0.6 |
| 85 | 13.63 | 18.4 | 0.180 | 0.2705 | 0.1 |
| 86 | 14.16 | 17.9 | 0.249 | 0.2984 | 0.2 |
| 87 | 14.38 | 17.7 | 0.325 | 0.3132 | 0.4 |
| 88 | 14.61 | 17.5 | 0.564 | 0.3081 | 1.3 |
| 89 | 14.82 | 17.3 | 0.426 | 0.2764 | 0.8 |
| 90 | 15.14 | 16.9 | 0.502 | 0.2914 | 1.1 |
| 91 | 15.57 | 16.5 | 0.359 | 0.3015 | 0.5 |
| 92 | 15.79 | 16.3 | 0.635 | 0.2926 | 1.6 |
| 93 | 16.36 | 15.7 | 0.626 | 0.3463 | 1.2 |
| 94 | 17.19 | 14.9 | 1.124 | 0.3679 | 3.4 |
| 95 | 18.69 | 13.5 | 0.357 | 0.4771 | 0.2 |
| 96 | 19.49 | 12.7 | 0.212 | 0.5092 | 0.1 |
| 97 | 19.92 | 12.3 | 0.528 | 0.4255 | 0.5 |
| 98 | 20.57 | 11.7 | 0.496 | 0.4471 | 0.4 |
| 99 | 21.01 | 11.4 | 0.560 | 0.3862 | 0.7 |
| 100 | 21.53 | 10.9 | 0.861 | 0.4511 | 1.4 |
| 101 | 22.20 | 10.4 | 0.531 | 0.3543 | 0.7 |
| 102 | 22.81 | 9.9 | 0.513 | 0.2783 | 0.7 |
| 103 | 23.06 | 9.7 | 0.769 | 0.2772 | 1.4 |
| 104 | 23.48 | 9.3 | 1.200 | 0.2956 | 3.6 |
| 105 | 24.40 | 8.6 | 0.955 | 0.2597 | 2.2 |
| 106 | 24.92 | 8.3 | 0.636 | 0.2698 | 0.9 |
| 107 | 25.28 | 8.0 | 0.437 | 0.2464 | 0.5 |
| 108 | 25.54 | 7.8 | 0.443 | 0.2123 | 0.5 |
| 109 | 25.76 | 7.7 | 0.682 | 0.1924 | 1.5 |
| 110 | 26.26 | 7.4 | 0.958 | 0.1471 | 3.7 |
| 111 | 26.80 | 7.0 | 0.618 | 0.2235 | 0.8 |
| 112 | 27.06 | 6.8 | 0.478 | 0.1847 | 0.6 |
| 113 | 27.40 | 6.6 | 0.810 | 0.1455 | 2.3 |
| 114 | 27.75 | 6.4 | 0.648 | 0.1601 | 1.4 |
| 115 | 27.95 | 6.3 | 0.383 | 0.1697 | 0.4 |
| 116 | 28.09 | 6.2 | 0.686 | 0.1584 | 1.6 |
| 117 | 28.46 | 6.0 | 0.569 | 0.1746 | 1.3 |
| 118 | 28.72 | 5.9 | 0.408 | 0.1549 | 0.7 |
| 119 | 28.92 | 5.8 | 0.363 | 0.1969 | 0.7 |
| 120 | 29.78 | 5.3 | 0.434 | 0.1913 | 0.5 |

The heat capacity comes to 2.39 MJ/(m³ K), and the last column to 1.68 W/(m K). The mean mode moves at 0.52 km/s and has a width of 0.16 THz, against a mean spacing between branches of 30.05/120 = 0.25 THz. Weighted by the particle conductivity, the median speed is 2.90 km/s, the median lifetime 7.7 ps and the median mean free path 27 nm.

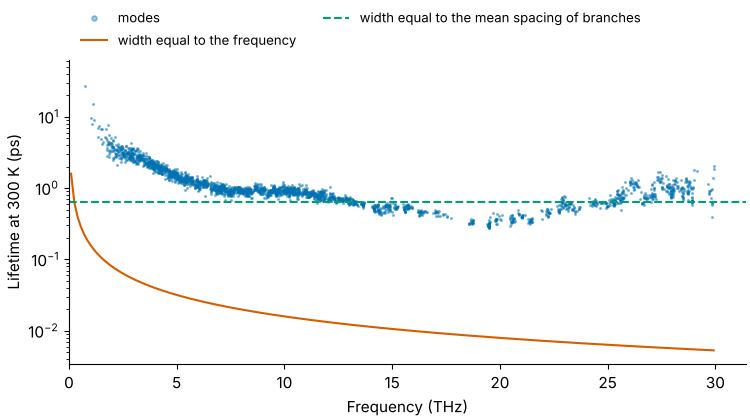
The lifetimes at 300 K of 2,500 modes of ordering F1-1, picked at random from the mesh's distinct wave vectors. Modes below the dashed line overlap their neighbours, as do some above it where branches crowd. Below the solid line a mode would hardly oscillate, and none of those drawn lies there.

#### The conductivity

Conductivities are in W/(m K). x, y and z are the Cartesian axes in which the conventional cell's unit vectors are a = (1.000, 0.000, 0.000), b = (−0.176, 0.984, 0.000), c = (−0.002, −0.348, 0.937).

| T (K) | xx | yy | zz | yz | xz | xy | Mean as particles | Mean between branches | Mean in total | Width ÷ frequency, capped at 100%, mean by heat capacity |
| --- | --- | --- | --- | --- | --- | --- | --- | --- | --- | --- |
| 50 | 19.308 | 17.773 | 21.705 | 0.845 | 2.993 | −0.185 | 19.579 | 0.016 | 19.596 | 0.2% |
| 100 | 6.563 | 5.897 | 6.621 | 0.212 | 0.828 | −0.089 | 6.250 | 0.111 | 6.360 | 0.6% |
| 150 | 4.039 | 3.628 | 3.945 | 0.111 | 0.468 | −0.051 | 3.650 | 0.221 | 3.871 | 0.9% |
| 200 | 3.058 | 2.758 | 2.921 | 0.073 | 0.328 | −0.037 | 2.598 | 0.315 | 2.913 | 1.3% |
| 300 | 2.257 | 2.056 | 2.083 | 0.040 | 0.211 | −0.027 | 1.678 | 0.454 | 2.132 | 1.9% |
| 400 | 1.919 | 1.762 | 1.729 | 0.025 | 0.159 | −0.023 | 1.255 | 0.549 | 1.803 | 2.5% |
| 500 | 1.732 | 1.599 | 1.537 | 0.017 | 0.130 | −0.020 | 1.006 | 0.617 | 1.623 | 3.1% |
| 600 | 1.613 | 1.495 | 1.418 | 0.011 | 0.111 | −0.017 | 0.841 | 0.667 | 1.509 | 3.7% |
| 750 | 1.497 | 1.393 | 1.306 | 0.006 | 0.093 | −0.013 | 0.676 | 0.723 | 1.399 | 4.6% |
| 900 | 1.421 | 1.327 | 1.236 | 0.002 | 0.080 | −0.010 | 0.565 | 0.763 | 1.328 | 5.6% |

At 300 K the principal values are 1.92, 2.07 and 2.40, and the terms between branches give 21% of the mean. From 300 to 600 K the mean goes as T to the power −0.50, where particles with a classical heat capacity would give −1. The value at 50 K hangs on few modes, and is the least sure.

With the heat capacity C, the mean conductivity gives the diffusivity κ/C, which sets how fast a change of temperature spreads, and the effusivity √(κC), which sets how much heat a surface takes up.

| T (K) | κ (W/(m K)) | C (MJ/(m³ K)) | Diffusivity (mm²/s) | Effusivity (W √s/(m² K)) |
| --- | --- | --- | --- | --- |
| 100 | 6.36 | 1.04 | 6.11 | 2570 |
| 300 | 2.13 | 2.39 | 0.891 | 2260 |
| 600 | 1.51 | 2.94 | 0.513 | 2110 |

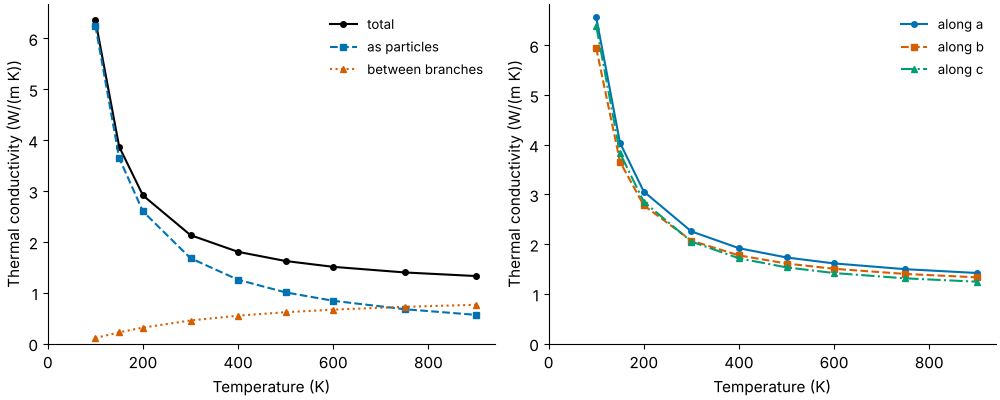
The lattice's thermal conductivity of ordering F1-1, from the first run (on a mesh, with Lorentzian lines), as the mean over directions with its two parts (left), and in total along the conventional cell's axes (right).

#### Which phonons carry it

| Frequency (THz) | Particle conductivity at 300 K (mW/(m K)) |
| --- | --- |
| 0.00 to 1.50 | 927.2 |
| 1.50 to 2.99 | 500.2 |
| 2.99 to 4.49 | 122.0 |
| 4.49 to 5.99 | 29.4 |
| 5.99 to 7.48 | 20.9 |
| 7.48 to 8.98 | 12.0 |
| 8.98 to 10.47 | 12.2 |
| 10.47 to 11.97 | 10.6 |
| 11.97 to 13.47 | 3.8 |
| 13.47 to 14.96 | 2.9 |
| 14.96 to 16.46 | 4.1 |
| 16.46 to 17.96 | 3.7 |
| 17.96 to 19.45 | 0.2 |
| 19.45 to 20.95 | 1.1 |
| 20.95 to 22.44 | 2.6 |
| 22.44 to 23.94 | 5.6 |
| 23.94 to 25.44 | 3.6 |
| 25.44 to 26.93 | 6.5 |
| 26.93 to 28.43 | 6.8 |
| 28.43 to 29.93 | 2.6 |

| Mean free path up to (nm) | Share of the particle conductivity |
| --- | --- |
| 0.24 | 0.4% |
| 0.48 | 2.6% |
| 0.96 | 6.4% |
| 1.9 | 11.1% |
| 3.9 | 19.9% |
| 7.7 | 28.1% |
| 15 | 37.6% |
| 31 | 53.8% |
| 62 | 74.4% |
| 124 | 85.7% |

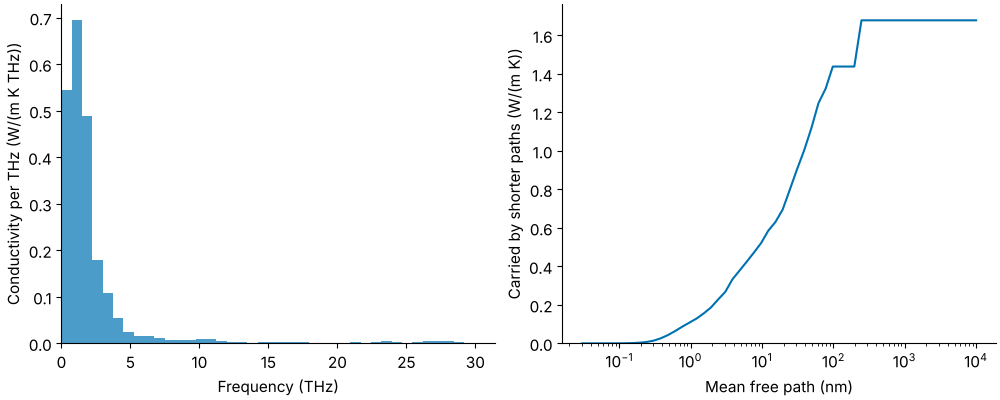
Which phonons of ordering F1-1 carry the particle part of the conductivity at 300 K, by frequency (left) and accumulated over mean free path (right). Half of it comes from under 1.4 THz, and half from paths shorter than 27 nm.

Walls a distance L apart add a rate of about v/L to each mode. This is the mean conductivity with them, taking the terms between branches as unchanged, beside that of an isotopically pure crystal.

| T (K) | Large crystal | L = 10 nm | L = 30 nm | L = 100 nm | L = 1,000 nm | No isotopes |
| --- | --- | --- | --- | --- | --- | --- |
| 100 | 6.36 | 1.08 | 1.88 | 3.09 | 5.35 | 6.44 |
| 300 | 2.13 | 1.08 | 1.38 | 1.70 | 2.05 | 2.14 |
| 600 | 1.51 | 1.10 | 1.24 | 1.38 | 1.49 | 1.51 |

#### Convergence

At 300 K, as means over directions in W/(m K):

| Run | Wave vectors | Range of the constants (Å) | As particles | Between branches | Total |
| --- | --- | --- | --- | --- | --- |
| Main | 120 | 5.21 | 1.678 | 0.454 | 2.132 |
| Coarser mesh | 48 | 5.21 | 1.289 | 0.462 | 1.752 |
| Coarser mesh and shorter range | 48 | 4.28 | 1.207 | 0.468 | 1.675 |

The bar below also uses the test against r²SCAN+rVV10 that was made for the thermal expansion, in which the potential's harmonic forces were 0.99 times DFT's, and its anharmonic ones 1.00 times.

The runs' differences give an error bar on the mean at 300 K. Where the finer mesh gives more, what a mesh misses is taken to go as its spacing. The particle part goes as the harmonic constants to the power 3.5, over the square of the cubic ones, and the coherence roughly as the root of the harmonic ones. Scaling each set to match DFT's forces gives the last two rows.

| Source | Arithmetic | Change (W/(m K)) |
| --- | --- | --- |
| Mesh, carried on to an endless one | (2.132 − 1.752)/(∛(120/48) − 1) | 1.064 |
| Range of the constants | 1.675 − 1.752 | −0.077 |
| The potential against DFT, in the particle part | 1.678 × (1.00²/0.99^3.5 − 1) | 0.060 |
| The potential against DFT, in the coherence | 0.454 × (1/√0.99 − 1) | 0.002 |

The root of the sum of their squares is 1.068 W/(m K).

A finite mesh misses the longest sound waves, and relaxation times treat collisions that keep the crystal momentum as if they resisted the flow. Both tend to make the value too low, and leaving out four-phonon scattering and defects makes it too high.

### Ordering F1-2

The structure (40 atoms in the primitive cell) is at rest in the potential, and its harmonic constants come from a supercell of 3240 atoms.

#### How anharmonic it is

Six supercells were drawn at each temperature from the harmonic phonons' own distribution of displacements, with zero-point motion and without modes under 0.3 THz. The measure is the rms of the force that the harmonic constants miss, over the rms of the whole force. The test's supercell is smaller than the phonons', and has harmonic constants of its own. Perturbation theory is taken here to be rough where that passes 0.4.

| T (K) | All atoms | O | Sr | Mo | Sn |
| --- | --- | --- | --- | --- | --- |
| 100 | 0.162 | 0.154 | 0.182 | 0.167 | 0.241 |
| 300 | 0.216 | 0.211 | 0.277 | 0.214 | 0.261 |
| 600 | 0.310 | 0.310 | 0.365 | 0.298 | 0.358 |

#### Third-order force constants

Each atom of the primitive cell was moved by ±0.03 Å along each axis, together with each atom within 4.96 Å of it, in a supercell of 160 atoms. That took 60,120 supercells. From the force F on a third atom, Φ = −[F(+,+) − F(+,−) − F(−,+) + F(−,−)]/(4h²), where h is the step. The constants were kept for the 33,682 ordered sets of three atoms, the first in the primitive cell, that all lie within that range of one another. They should not depend on the order of the three, and averaging over the orders changed them by 0.28%. They should also sum to zero over any one atom, since moving the whole crystal costs nothing. The cut-off breaks that rule slightly, and restoring it changed them by 1.39%.

#### Widths

A mode decays into two others, or merges with one, at a rate given by the golden rule, and its width is that rate over 2π. The sum runs over a mesh of 120 wave vectors, of which 62 are distinct, with tetrahedra for the conservation of energy. Natural isotopes add a width that doesn't depend on temperature. Widths here are full widths in THz, and a lifetime is τ = 1/(2π × width). These are the optical modes at Γ. The rule fails for a mode that is wider than its frequency, and overstates the isotopes' width in a flat branch. No separate long-range electric term is added to the phonons, so the splitting of longitudinal from transverse optical modes is missing at Γ and rough near it.

| Mode | THz | Width at 100 K | 300 K | 600 K | From isotopes | Lifetime at 300 K (ps) |
| --- | --- | --- | --- | --- | --- | --- |
| 4 | 1.76 | 0.0109 | 0.0462 | 0.0973 | 0.0001 | 3.44 |
| 5 | 2.06 | 0.0208 | 0.0812 | 0.1682 | 0.0004 | 1.95 |
| 6 | 2.20 | 0.0095 | 0.0400 | 0.0837 | 0.0004 | 3.95 |
| 7 | 2.34 | 0.0149 | 0.0608 | 0.1272 | 0.0004 | 2.60 |
| 8 | 2.62 | 0.0129 | 0.0536 | 0.1127 | 0.0006 | 2.94 |
| 9 | 2.71 | 0.0115 | 0.0504 | 0.1063 | 0.0003 | 3.14 |
| 10 | 2.83 | 0.0109 | 0.0480 | 0.1020 | 0.0004 | 3.29 |
| 11 | 3.04 | 0.0110 | 0.0509 | 0.1100 | 0.0010 | 3.07 |
| 12 | 3.11 | 0.0174 | 0.0720 | 0.1512 | 0.0005 | 2.20 |
| 13 | 3.21 | 0.0143 | 0.0611 | 0.1294 | 0.0006 | 2.58 |
| 14 | 3.30 | 0.0162 | 0.0693 | 0.1474 | 0.0009 | 2.26 |
| 15 | 3.39 | 0.0163 | 0.0688 | 0.1452 | 0.0005 | 2.30 |
| 16 | 3.49 | 0.0184 | 0.0722 | 0.1512 | 0.0007 | 2.18 |
| 17 | 3.64 | 0.0205 | 0.0834 | 0.1762 | 0.0011 | 1.88 |
| 18 | 3.88 | 0.0245 | 0.0932 | 0.1943 | 0.0010 | 1.69 |
| 19 | 4.05 | 0.0273 | 0.1004 | 0.2081 | 0.0010 | 1.57 |
| 20 | 4.10 | 0.0378 | 0.1294 | 0.2656 | 0.0011 | 1.22 |
| 21 | 4.21 | 0.0269 | 0.1025 | 0.2139 | 0.0007 | 1.54 |
| 22 | 4.38 | 0.0283 | 0.1090 | 0.2280 | 0.0016 | 1.44 |
| 23 | 4.56 | 0.0295 | 0.1137 | 0.2381 | 0.0014 | 1.38 |
| 24 | 4.63 | 0.0352 | 0.1283 | 0.2660 | 0.0015 | 1.23 |
| 25 | 4.83 | 0.0394 | 0.1400 | 0.2897 | 0.0020 | 1.12 |
| 26 | 4.92 | 0.0398 | 0.1454 | 0.3016 | 0.0021 | 1.08 |
| 27 | 4.98 | 0.0289 | 0.1121 | 0.2352 | 0.0019 | 1.40 |
| 28 | 5.19 | 0.0442 | 0.1704 | 0.3589 | 0.0013 | 0.927 |
| 29 | 5.24 | 0.0367 | 0.1329 | 0.2764 | 0.0033 | 1.17 |
| 30 | 5.30 | 0.0475 | 0.1721 | 0.3573 | 0.0012 | 0.918 |
| 31 | 5.38 | 0.0396 | 0.1404 | 0.2908 | 0.0013 | 1.12 |
| 32 | 5.68 | 0.0333 | 0.1196 | 0.2494 | 0.0012 | 1.32 |
| 33 | 5.74 | 0.0427 | 0.1520 | 0.3158 | 0.0018 | 1.03 |
| 34 | 5.98 | 0.0409 | 0.1488 | 0.3103 | 0.0015 | 1.06 |
| 35 | 6.08 | 0.0424 | 0.1468 | 0.3039 | 0.0012 | 1.08 |
| 36 | 6.19 | 0.0414 | 0.1388 | 0.2862 | 0.0004 | 1.14 |
| 37 | 6.31 | 0.0476 | 0.1698 | 0.3541 | 0.0014 | 0.930 |
| 38 | 6.45 | 0.0542 | 0.1775 | 0.3642 | 0.0018 | 0.888 |
| 39 | 6.63 | 0.0554 | 0.1933 | 0.4022 | 0.0028 | 0.812 |
| 40 | 6.73 | 0.0512 | 0.1768 | 0.3668 | 0.0016 | 0.892 |
| 41 | 6.92 | 0.0472 | 0.1680 | 0.3522 | 0.0029 | 0.931 |
| 42 | 7.09 | 0.0637 | 0.2124 | 0.4393 | 0.0017 | 0.743 |
| 43 | 7.19 | 0.0440 | 0.1518 | 0.3163 | 0.0010 | 1.04 |
| 44 | 7.27 | 0.0556 | 0.1817 | 0.3746 | 0.0048 | 0.853 |
| 45 | 7.40 | 0.0515 | 0.1756 | 0.3638 | 0.0026 | 0.893 |
| 46 | 7.51 | 0.0509 | 0.1691 | 0.3522 | 0.0024 | 0.928 |
| 47 | 7.69 | 0.0467 | 0.1513 | 0.3123 | 0.0004 | 1.05 |
| 48 | 7.73 | 0.0653 | 0.2092 | 0.4319 | 0.0037 | 0.747 |
| 49 | 7.80 | 0.0628 | 0.2028 | 0.4202 | 0.0019 | 0.777 |
| 50 | 7.90 | 0.0567 | 0.1859 | 0.3877 | 0.0033 | 0.841 |
| 51 | 8.12 | 0.0560 | 0.1866 | 0.3898 | 0.0017 | 0.845 |
| 52 | 8.32 | 0.0481 | 0.1638 | 0.3429 | 0.0012 | 0.964 |
| 53 | 8.39 | 0.0546 | 0.1706 | 0.3509 | 0.0024 | 0.920 |
| 54 | 8.64 | 0.0333 | 0.1085 | 0.2265 | 0.0021 | 1.44 |
| 55 | 8.65 | 0.0487 | 0.1477 | 0.3031 | 0.0029 | 1.06 |
| 56 | 8.81 | 0.0480 | 0.1517 | 0.3124 | 0.0008 | 1.04 |
| 57 | 8.94 | 0.0480 | 0.1528 | 0.3162 | 0.0025 | 1.02 |
| 58 | 9.08 | 0.0509 | 0.1628 | 0.3380 | 0.0026 | 0.962 |
| 59 | 9.19 | 0.0499 | 0.1523 | 0.3132 | 0.0018 | 1.03 |
| 60 | 9.52 | 0.0471 | 0.1449 | 0.2995 | 0.0000 | 1.10 |
| 61 | 9.77 | 0.0407 | 0.1166 | 0.2375 | 0.0023 | 1.34 |
| 62 | 9.80 | 0.0626 | 0.1761 | 0.3570 | 0.0025 | 0.891 |
| 63 | 9.95 | 0.0613 | 0.1814 | 0.3725 | 0.0009 | 0.873 |
| 64 | 10.12 | 0.0608 | 0.1678 | 0.3417 | 0.0013 | 0.942 |
| 65 | 10.19 | 0.0603 | 0.1682 | 0.3413 | 0.0018 | 0.936 |
| 66 | 10.33 | 0.0527 | 0.1446 | 0.2931 | 0.0007 | 1.10 |
| 67 | 10.46 | 0.0695 | 0.1967 | 0.4052 | 0.0022 | 0.800 |
| 68 | 10.64 | 0.0530 | 0.1476 | 0.3029 | 0.0009 | 1.07 |
| 69 | 10.79 | 0.0609 | 0.1622 | 0.3280 | 0.0018 | 0.970 |
| 70 | 11.20 | 0.0718 | 0.1738 | 0.3447 | 0.0044 | 0.893 |
| 71 | 11.26 | 0.0678 | 0.1700 | 0.3393 | 0.0002 | 0.935 |
| 72 | 11.32 | 0.0742 | 0.1849 | 0.3698 | 0.0033 | 0.846 |
| 73 | 11.49 | 0.0907 | 0.2190 | 0.4342 | 0.0043 | 0.713 |
| 74 | 11.59 | 0.0853 | 0.2116 | 0.4228 | 0.0028 | 0.742 |
| 75 | 11.69 | 0.1032 | 0.2599 | 0.5221 | 0.0016 | 0.609 |
| 76 | 12.03 | 0.1036 | 0.2398 | 0.4743 | 0.0014 | 0.660 |
| 77 | 12.18 | 0.0682 | 0.1651 | 0.3301 | 0.0035 | 0.944 |
| 78 | 12.32 | 0.1035 | 0.2498 | 0.4993 | 0.0043 | 0.626 |
| 79 | 12.52 | 0.1100 | 0.2704 | 0.5437 | 0.0139 | 0.560 |
| 80 | 12.63 | 0.0934 | 0.2301 | 0.4636 | 0.0038 | 0.680 |
| 81 | 12.76 | 0.0946 | 0.2207 | 0.4382 | 0.0100 | 0.690 |
| 82 | 12.90 | 0.0959 | 0.2304 | 0.4651 | 0.0098 | 0.663 |
| 83 | 13.27 | 0.0959 | 0.2823 | 0.6284 | 0.0000 | 0.564 |
| 84 | 13.56 | 0.1211 | 0.3270 | 0.6774 | 0.0055 | 0.479 |
| 85 | 13.82 | 0.1233 | 0.3089 | 0.6300 | 0.0114 | 0.497 |
| 86 | 13.86 | 0.1315 | 0.3900 | 0.8063 | 0.0014 | 0.407 |
| 87 | 14.59 | 0.1126 | 0.2628 | 0.5251 | 0.0000 | 0.606 |
| 88 | 14.81 | 0.1266 | 0.3159 | 0.6358 | 0.0034 | 0.499 |
| 89 | 14.96 | 0.1167 | 0.3220 | 0.6567 | 0.0055 | 0.486 |
| 90 | 15.45 | 0.1245 | 0.2788 | 0.5492 | 0.0178 | 0.537 |
| 91 | 15.60 | 0.1489 | 0.3533 | 0.7046 | 0.0061 | 0.443 |
| 92 | 15.77 | 0.1059 | 0.2559 | 0.5113 | 0.0049 | 0.610 |
| 93 | 16.29 | 0.1612 | 0.3751 | 0.7380 | 0.0048 | 0.419 |
| 94 | 16.64 | 0.1424 | 0.3285 | 0.6453 | 0.0047 | 0.478 |
| 95 | 18.22 | 0.2695 | 0.5495 | 1.0408 | 0.0085 | 0.285 |
| 96 | 18.69 | 0.1993 | 0.4344 | 0.8427 | 0.0115 | 0.357 |
| 97 | 19.18 | 0.2402 | 0.4758 | 0.8964 | 0.0167 | 0.323 |
| 98 | 19.63 | 0.2547 | 0.4676 | 0.8748 | 0.0053 | 0.337 |
| 99 | 20.48 | 0.2384 | 0.4557 | 0.8557 | 0.0001 | 0.349 |
| 100 | 21.55 | 0.2318 | 0.4324 | 0.8072 | 0.0065 | 0.363 |
| 101 | 21.69 | 0.2335 | 0.4180 | 0.7707 | 0.0145 | 0.368 |
| 102 | 22.36 | 0.1599 | 0.2980 | 0.5606 | 0.0401 | 0.471 |
| 103 | 22.64 | 0.1832 | 0.3288 | 0.6104 | 0.0000 | 0.484 |
| 104 | 22.99 | 0.1654 | 0.3061 | 0.5695 | 0.0044 | 0.513 |
| 105 | 24.11 | 0.2891 | 0.4507 | 0.7944 | 0.0473 | 0.320 |
| 106 | 24.52 | 0.1160 | 0.2193 | 0.4070 | 0.0000 | 0.726 |
| 107 | 25.00 | 0.1739 | 0.3026 | 0.5450 | 0.0011 | 0.524 |
| 108 | 25.21 | 0.1263 | 0.2234 | 0.4072 | 0.0000 | 0.712 |
| 109 | 25.61 | 0.0376 | 0.0724 | 0.1346 | 0.0019 | 2.14 |
| 110 | 25.77 | 0.0697 | 0.1336 | 0.2488 | 0.0331 | 0.955 |
| 111 | 26.36 | 0.0626 | 0.1169 | 0.2144 | 0.0310 | 1.08 |
| 112 | 26.55 | 0.1097 | 0.1901 | 0.3401 | 0.0105 | 0.793 |
| 113 | 26.79 | 0.0770 | 0.1360 | 0.2446 | 0.0009 | 1.16 |
| 114 | 26.96 | 0.0745 | 0.1231 | 0.2168 | 0.0162 | 1.14 |
| 115 | 26.98 | 0.1762 | 0.2568 | 0.4350 | 0.0167 | 0.582 |
| 116 | 27.98 | 0.0998 | 0.1543 | 0.2646 | 0.0001 | 1.03 |
| 117 | 28.31 | 0.1026 | 0.1654 | 0.2870 | 0.0000 | 0.962 |
| 118 | 28.69 | 0.1129 | 0.1762 | 0.3024 | 0.0833 | 0.613 |
| 119 | 28.92 | 0.0749 | 0.1282 | 0.2256 | 0.0000 | 1.24 |
| 120 | 30.49 | 0.0336 | 0.0507 | 0.0857 | 0.0000 | 3.14 |

Over the whole mesh at 300 K, with the branches numbered by frequency and the means weighted by heat capacity:

| Branch | Mean THz | Heat capacity (kJ/(m³ K)) | Mean speed (km/s) | Mean width (THz) | Particle conductivity (mW/(m K)) |
| --- | --- | --- | --- | --- | --- |
| 1 | 1.45 | 27.0 | 1.946 | 0.0419 | 326.4 |
| 2 | 1.69 | 26.9 | 1.961 | 0.0483 | 274.6 |
| 3 | 1.97 | 26.9 | 1.578 | 0.0545 | 158.1 |
| 4 | 2.14 | 27.1 | 1.005 | 0.0582 | 35.7 |
| 5 | 2.30 | 27.0 | 0.947 | 0.0584 | 29.6 |
| 6 | 2.46 | 27.0 | 0.900 | 0.0624 | 23.3 |
| 7 | 2.60 | 26.9 | 0.886 | 0.0620 | 24.3 |
| 8 | 2.76 | 26.9 | 0.831 | 0.0615 | 20.6 |
| 9 | 2.91 | 26.8 | 0.746 | 0.0629 | 17.0 |
| 10 | 3.05 | 26.8 | 0.657 | 0.0650 | 11.5 |
| 11 | 3.18 | 26.7 | 0.687 | 0.0658 | 13.4 |
| 12 | 3.29 | 26.7 | 0.690 | 0.0664 | 12.4 |
| 13 | 3.41 | 26.7 | 0.680 | 0.0683 | 12.0 |
| 14 | 3.52 | 26.6 | 0.680 | 0.0720 | 11.2 |
| 15 | 3.65 | 26.6 | 0.746 | 0.0752 | 12.8 |
| 16 | 3.78 | 26.5 | 0.607 | 0.0821 | 8.1 |
| 17 | 3.91 | 26.5 | 0.563 | 0.0880 | 6.4 |
| 18 | 4.01 | 26.4 | 0.545 | 0.0923 | 5.7 |
| 19 | 4.13 | 26.4 | 0.500 | 0.0906 | 4.8 |
| 20 | 4.22 | 26.3 | 0.456 | 0.0953 | 3.9 |
| 21 | 4.33 | 26.3 | 0.449 | 0.0961 | 3.8 |
| 22 | 4.43 | 26.2 | 0.403 | 0.1047 | 2.6 |
| 23 | 4.55 | 26.2 | 0.483 | 0.1085 | 3.7 |
| 24 | 4.66 | 26.1 | 0.482 | 0.1138 | 3.5 |
| 25 | 4.78 | 26.0 | 0.526 | 0.1173 | 4.1 |
| 26 | 4.88 | 26.0 | 0.488 | 0.1178 | 3.7 |
| 27 | 4.98 | 25.9 | 0.547 | 0.1206 | 4.2 |
| 28 | 5.09 | 25.9 | 0.459 | 0.1228 | 2.9 |
| 29 | 5.23 | 25.8 | 0.479 | 0.1261 | 3.1 |
| 30 | 5.34 | 25.7 | 0.391 | 0.1334 | 2.0 |
| 31 | 5.48 | 25.6 | 0.438 | 0.1371 | 2.4 |
| 32 | 5.61 | 25.6 | 0.473 | 0.1282 | 3.0 |
| 33 | 5.74 | 25.5 | 0.562 | 0.1298 | 3.9 |
| 34 | 5.87 | 25.4 | 0.421 | 0.1421 | 2.0 |
| 35 | 6.01 | 25.3 | 0.428 | 0.1433 | 2.1 |
| 36 | 6.13 | 25.2 | 0.416 | 0.1508 | 2.0 |
| 37 | 6.28 | 25.1 | 0.494 | 0.1595 | 2.5 |
| 38 | 6.44 | 25.0 | 0.458 | 0.1673 | 2.0 |
| 39 | 6.57 | 24.9 | 0.474 | 0.1765 | 2.0 |
| 40 | 6.72 | 24.8 | 0.484 | 0.1755 | 2.0 |
| 41 | 6.84 | 24.8 | 0.427 | 0.1774 | 1.7 |
| 42 | 7.01 | 24.6 | 0.446 | 0.1795 | 1.8 |
| 43 | 7.14 | 24.5 | 0.338 | 0.1729 | 1.1 |
| 44 | 7.26 | 24.5 | 0.381 | 0.1794 | 1.3 |
| 45 | 7.37 | 24.4 | 0.343 | 0.1796 | 1.1 |
| 46 | 7.49 | 24.3 | 0.350 | 0.1786 | 1.1 |
| 47 | 7.59 | 24.2 | 0.381 | 0.1834 | 1.3 |
| 48 | 7.75 | 24.1 | 0.382 | 0.1853 | 1.2 |
| 49 | 7.89 | 24.0 | 0.384 | 0.1888 | 1.2 |
| 50 | 8.04 | 23.9 | 0.434 | 0.1918 | 1.8 |
| 51 | 8.21 | 23.7 | 0.401 | 0.1823 | 1.4 |
| 52 | 8.37 | 23.6 | 0.354 | 0.1775 | 1.2 |
| 53 | 8.49 | 23.5 | 0.356 | 0.1691 | 1.2 |
| 54 | 8.65 | 23.4 | 0.299 | 0.1466 | 0.9 |
| 55 | 8.77 | 23.3 | 0.478 | 0.1507 | 2.3 |
| 56 | 8.93 | 23.1 | 0.287 | 0.1660 | 0.8 |
| 57 | 9.05 | 23.0 | 0.324 | 0.1622 | 1.0 |
| 58 | 9.18 | 22.9 | 0.333 | 0.1555 | 1.2 |
| 59 | 9.35 | 22.8 | 0.439 | 0.1492 | 2.0 |
| 60 | 9.63 | 22.5 | 0.455 | 0.1484 | 2.0 |
| 61 | 9.78 | 22.4 | 0.388 | 0.1595 | 1.4 |
| 62 | 9.90 | 22.3 | 0.421 | 0.1667 | 1.5 |
| 63 | 10.03 | 22.1 | 0.375 | 0.1585 | 1.3 |
| 64 | 10.15 | 22.0 | 0.300 | 0.1649 | 0.8 |
| 65 | 10.29 | 21.9 | 0.421 | 0.1706 | 1.6 |
| 66 | 10.49 | 21.7 | 0.398 | 0.1715 | 1.4 |
| 67 | 10.63 | 21.6 | 0.472 | 0.1745 | 1.9 |
| 68 | 10.81 | 21.4 | 0.421 | 0.1740 | 1.5 |
| 69 | 10.95 | 21.3 | 0.378 | 0.1813 | 1.2 |
| 70 | 11.08 | 21.2 | 0.338 | 0.1782 | 0.8 |
| 71 | 11.20 | 21.1 | 0.323 | 0.1802 | 0.8 |
| 72 | 11.35 | 20.9 | 0.270 | 0.1879 | 0.5 |
| 73 | 11.46 | 20.8 | 0.308 | 0.1970 | 0.6 |
| 74 | 11.56 | 20.7 | 0.322 | 0.1872 | 0.7 |
| 75 | 11.72 | 20.6 | 0.356 | 0.2135 | 0.8 |
| 76 | 11.93 | 20.3 | 0.377 | 0.1944 | 1.1 |
| 77 | 12.16 | 20.1 | 0.291 | 0.2116 | 0.5 |
| 78 | 12.33 | 20.0 | 0.282 | 0.2503 | 0.4 |
| 79 | 12.46 | 19.8 | 0.305 | 0.2613 | 0.5 |
| 80 | 12.58 | 19.7 | 0.315 | 0.2506 | 0.6 |
| 81 | 12.75 | 19.5 | 0.242 | 0.2486 | 0.3 |
| 82 | 12.95 | 19.3 | 0.435 | 0.2533 | 1.0 |
| 83 | 13.36 | 18.9 | 0.326 | 0.3099 | 0.4 |
| 84 | 13.56 | 18.7 | 0.408 | 0.3094 | 0.7 |
| 85 | 13.79 | 18.5 | 0.282 | 0.3182 | 0.3 |
| 86 | 14.16 | 18.1 | 0.870 | 0.3600 | 2.6 |
| 87 | 14.75 | 17.5 | 0.505 | 0.2975 | 1.0 |
| 88 | 14.91 | 17.4 | 0.262 | 0.3135 | 0.3 |
| 89 | 15.07 | 17.2 | 0.359 | 0.3149 | 0.5 |
| 90 | 15.39 | 16.9 | 0.396 | 0.2933 | 0.6 |
| 91 | 15.57 | 16.7 | 0.463 | 0.3044 | 0.8 |
| 92 | 15.96 | 16.3 | 0.908 | 0.2958 | 3.4 |
| 93 | 16.39 | 15.9 | 0.765 | 0.3581 | 1.8 |
| 94 | 16.70 | 15.6 | 0.740 | 0.3741 | 1.7 |
| 95 | 18.17 | 14.1 | 0.694 | 0.5449 | 0.8 |
| 96 | 18.74 | 13.6 | 0.868 | 0.4495 | 1.6 |
| 97 | 19.23 | 13.1 | 0.289 | 0.5174 | 0.2 |
| 98 | 19.88 | 12.5 | 0.793 | 0.5111 | 1.2 |
| 99 | 20.85 | 11.6 | 0.958 | 0.4381 | 1.7 |
| 100 | 21.50 | 11.1 | 0.832 | 0.4588 | 1.2 |
| 101 | 21.76 | 10.8 | 0.761 | 0.3817 | 1.2 |
| 102 | 22.33 | 10.4 | 0.396 | 0.3082 | 0.4 |
| 103 | 22.85 | 9.9 | 0.824 | 0.3381 | 1.3 |
| 104 | 23.41 | 9.5 | 1.029 | 0.3251 | 2.1 |
| 105 | 24.10 | 9.0 | 0.590 | 0.4035 | 0.6 |
| 106 | 24.81 | 8.5 | 0.750 | 0.2499 | 1.2 |
| 107 | 25.11 | 8.2 | 0.325 | 0.2905 | 0.2 |
| 108 | 25.46 | 8.0 | 0.540 | 0.1892 | 0.9 |
| 109 | 25.78 | 7.8 | 0.583 | 0.1905 | 0.9 |
| 110 | 26.09 | 7.6 | 0.758 | 0.1547 | 2.3 |
| 111 | 26.40 | 7.4 | 0.565 | 0.1649 | 1.1 |
| 112 | 26.64 | 7.2 | 0.454 | 0.2311 | 0.5 |
| 113 | 26.98 | 7.0 | 0.406 | 0.2828 | 0.3 |
| 114 | 27.27 | 6.8 | 0.828 | 0.1606 | 2.1 |
| 115 | 27.68 | 6.5 | 1.207 | 0.1638 | 7.4 |
| 116 | 28.10 | 6.3 | 0.516 | 0.1823 | 0.8 |
| 117 | 28.42 | 6.1 | 0.327 | 0.2069 | 0.2 |
| 118 | 28.70 | 6.0 | 0.275 | 0.2032 | 0.1 |
| 119 | 29.03 | 5.8 | 0.380 | 0.1994 | 0.4 |
| 120 | 30.64 | 5.0 | 0.428 | 0.1960 | 0.3 |

The heat capacity comes to 2.42 MJ/(m³ K), and the last column to 1.16 W/(m K). The mean mode moves at 0.54 km/s and has a width of 0.17 THz, against a mean spacing between branches of 30.84/120 = 0.26 THz. Weighted by the particle conductivity, the median speed is 2.32 km/s, the median lifetime 4.6 ps and the median mean free path 14 nm.

#### The conductivity

Conductivities are in W/(m K). x, y and z are the Cartesian axes in which the conventional cell's unit vectors are a = (1.000, 0.000, 0.000), b = (0.143, 0.990, 0.000), c = (0.126, 0.299, 0.946).

| T (K) | xx | yy | zz | yz | xz | xy | Mean as particles | Mean between branches | Mean in total | Width ÷ frequency, capped at 100%, mean by heat capacity |
| --- | --- | --- | --- | --- | --- | --- | --- | --- | --- | --- |
| 50 | 12.572 | 14.705 | 6.950 | −0.149 | −0.206 | −0.060 | 11.386 | 0.023 | 11.409 | 0.2% |
| 100 | 4.574 | 5.205 | 2.621 | −0.046 | −0.032 | −0.014 | 4.001 | 0.132 | 4.133 | 0.6% |
| 150 | 2.956 | 3.320 | 1.765 | −0.032 | −0.011 | −0.021 | 2.427 | 0.253 | 2.680 | 1.0% |
| 200 | 2.326 | 2.585 | 1.441 | −0.024 | −0.005 | −0.027 | 1.762 | 0.356 | 2.117 | 1.4% |
| 300 | 1.818 | 1.989 | 1.195 | −0.016 | −0.004 | −0.032 | 1.163 | 0.504 | 1.667 | 2.1% |
| 400 | 1.606 | 1.738 | 1.105 | −0.012 | −0.006 | −0.034 | 0.881 | 0.602 | 1.483 | 2.7% |
| 500 | 1.489 | 1.598 | 1.061 | −0.009 | −0.007 | −0.034 | 0.712 | 0.671 | 1.382 | 3.4% |
| 600 | 1.412 | 1.507 | 1.037 | −0.007 | −0.008 | −0.034 | 0.598 | 0.720 | 1.319 | 4.0% |
| 750 | 1.337 | 1.416 | 1.017 | −0.004 | −0.009 | −0.033 | 0.483 | 0.774 | 1.257 | 5.0% |
| 900 | 1.287 | 1.356 | 1.007 | −0.002 | −0.010 | −0.032 | 0.405 | 0.812 | 1.217 | 6.0% |

At 300 K the principal values are 1.19, 1.81 and 1.99, and the terms between branches give 30% of the mean. From 300 to 600 K the mean goes as T to the power −0.34, where particles with a classical heat capacity would give −1. The value at 50 K hangs on few modes, and is the least sure.

With the heat capacity C, the mean conductivity gives the diffusivity κ/C, which sets how fast a change of temperature spreads, and the effusivity √(κC), which sets how much heat a surface takes up.

| T (K) | κ (W/(m K)) | C (MJ/(m³ K)) | Diffusivity (mm²/s) | Effusivity (W √s/(m² K)) |
| --- | --- | --- | --- | --- |
| 100 | 4.13 | 1.05 | 3.94 | 2080 |
| 300 | 1.67 | 2.42 | 0.689 | 2010 |
| 600 | 1.32 | 2.98 | 0.443 | 1980 |

#### Which phonons carry it

| Frequency (THz) | Particle conductivity at 300 K (mW/(m K)) |
| --- | --- |
| 0.00 to 1.54 | 532.3 |
| 1.54 to 3.08 | 385.9 |
| 3.08 to 4.63 | 104.8 |
| 4.63 to 6.17 | 37.9 |
| 6.17 to 7.71 | 18.4 |
| 7.71 to 9.25 | 14.0 |
| 9.25 to 10.80 | 14.8 |
| 10.80 to 12.34 | 8.0 |
| 12.34 to 13.88 | 4.0 |
| 13.88 to 15.42 | 4.9 |
| 15.42 to 16.96 | 7.5 |
| 16.96 to 18.51 | 1.1 |
| 18.51 to 20.05 | 2.6 |
| 20.05 to 21.59 | 2.9 |
| 21.59 to 23.13 | 3.3 |
| 23.13 to 24.67 | 3.0 |
| 24.67 to 26.22 | 4.0 |
| 26.22 to 27.76 | 11.8 |
| 27.76 to 29.30 | 2.2 |
| 29.30 to 30.84 | 0.3 |

| Mean free path up to (nm) | Share of the particle conductivity |
| --- | --- |
| 0.24 | 0.7% |
| 0.48 | 3.9% |
| 0.96 | 11.0% |
| 1.9 | 18.1% |
| 3.9 | 30.4% |
| 7.7 | 40.7% |
| 15 | 52.1% |
| 31 | 80.0% |
| 62 | 92.2% |

Walls a distance L apart add a rate of about v/L to each mode. This is the mean conductivity with them, taking the terms between branches as unchanged, beside that of an isotopically pure crystal.

| T (K) | Large crystal | L = 10 nm | L = 30 nm | L = 100 nm | L = 1,000 nm | No isotopes |
| --- | --- | --- | --- | --- | --- | --- |
| 100 | 4.13 | 1.04 | 1.71 | 2.59 | 3.81 | 4.19 |
| 300 | 1.67 | 1.08 | 1.30 | 1.49 | 1.64 | 1.68 |
| 600 | 1.32 | 1.10 | 1.20 | 1.27 | 1.31 | 1.32 |

#### Convergence

At 300 K, as means over directions in W/(m K):

| Run | Wave vectors | Range of the constants (Å) | As particles | Between branches | Total |
| --- | --- | --- | --- | --- | --- |
| Main | 120 | 4.96 | 1.163 | 0.504 | 1.667 |
| Coarser mesh | 48 | 4.96 | 0.914 | 0.510 | 1.425 |
| Coarser mesh and shorter range | 48 | 4.07 | 0.937 | 0.510 | 1.447 |

The bar below also uses the test against r²SCAN+rVV10 that was made for the thermal expansion, in which the potential's harmonic forces were 0.99 times DFT's, and its anharmonic ones 1.00 times.

The runs' differences give an error bar on the mean at 300 K. Where the finer mesh gives more, what a mesh misses is taken to go as its spacing. The particle part goes as the harmonic constants to the power 3.5, over the square of the cubic ones, and the coherence roughly as the root of the harmonic ones. Scaling each set to match DFT's forces gives the last two rows.

| Source | Arithmetic | Change (W/(m K)) |
| --- | --- | --- |
| Mesh, carried on to an endless one | (1.667 − 1.425)/(∛(120/48) − 1) | 0.677 |
| Range of the constants | 1.447 − 1.425 | 0.022 |
| The potential against DFT, in the particle part | 1.163 × (1.00²/0.99^3.5 − 1) | 0.042 |
| The potential against DFT, in the coherence | 0.504 × (1/√0.99 − 1) | 0.003 |

The root of the sum of their squares is 0.679 W/(m K).

A finite mesh misses the longest sound waves, and relaxation times treat collisions that keep the crystal momentum as if they resisted the flow. Both tend to make the value too low, and leaving out four-phonon scattering and defects makes it too high.

### The polymorph's values

| T (K) | Mean over directions (W/(m K)) | Share from coherence between branches | Spread among orderings |
| --- | --- | --- | --- |
| 100 | 5.97 | 2% | 0.84 |
| 200 | 2.77 | 12% | 0.30 |
| 300 | 2.05 | 23% | 0.18 |
| 600 | 1.48 | 46% | 0.072 |
| 900 | 1.31 | 59% | 0.042 |

At 300 K the mean is 2.1 ± 1.0 W/(m K). That bar is the mean's alone, and covers the mesh and the range of the third-order constants, and the potential's difference from DFT. It doesn't cover the harmonic supercell's size, four-phonon scattering, the shift of frequencies with temperature or defects, which may matter more.

At 300 K ordering F1-1 conducts 2.26, 2.07 and 2.05 W/(m K) along its conventional axes a, b and c. Half of its particle part comes from mean free paths under 27 nm, and grains of 30 nm would bring the average over the orderings down to 1.36 W/(m K).

The error bar is the weighted mean of the orderings' own, which are 1.068 for ordering F1-1 and 0.679 for ordering F1-2. In ordering F1-1 a coarser mesh changes the value at 300 K by −18%, so it isn't converged to better than that. In ordering F1-2 a coarser mesh changes the value at 300 K by −15%, so it isn't converged to better than that. With the force constants interpolated between the supercell's own wave vectors, ordering F1-1 has imaginary modes down to 0.75i THz, which are left out of any sum that meets them. At q = (−5/29, 2/29, 2/29) in the conventional cell's reciprocal axes, interpolation gives 0.75i THz, and a supercell that holds that wave vector gives 0.64 THz. So that mode is an artefact of the interpolation. False softness tends to overstate the atoms' thermal motion, and makes other values that hang on the lowest modes less sure. No separate long-range electric term is added to the phonons, so the splitting of longitudinal from transverse optical modes is missing at Γ and rough near it. The values are for a perfect crystal, and assume that the phase survives at each temperature.

## Optical properties of Sr3Sn2Mo7O28 in polymorph F1

Values are weighted means over 2 orderings of this polymorph, ordering F1-1 (P1) (83%) and ordering F1-2 (P1) (17%), which together stand for 100% of its weight at 300 K. Each one's share includes the orderings that it stands for, which have no DFT of their own.

### Ordering F1-1 (P1)

#### Set-up

The cell has 40 atoms, and these vectors in Å, which fix the axes x, y and z and all fractional coordinates: a₁ = (7.4191, -0.0010, 0.0013); a₂ = (-1.3095, 7.3250, -0.0003); a₃ = (-0.0167, -3.5132, 9.4619). The ground state is that of r²SCAN+rVV10 in VASP, at 600 eV on a 3×3×2 mesh, with 324 valence electrons.

```
       N       E                     dE             d eps       ncg     rms          rms(c)
DAV:   1    -0.548993951935E+03   -0.54899E+03   -0.69306E+00  6256   0.212E+01    0.118E+01
DAV:   2    -0.548903116319E+03    0.90836E-01   -0.20373E+00  7480   0.126E+01    0.118E+01
DAV:   3    -0.548891919587E+03    0.11197E-01   -0.25583E-01  7920   0.345E+00    0.869E+00
DAV:   4    -0.548898910337E+03   -0.69907E-02   -0.18825E-01  7248   0.487E+00    0.445E+00
DAV:   5    -0.548887033772E+03    0.11877E-01   -0.54764E-02  7848   0.257E+00    0.519E-01
DAV:   6    -0.548887106433E+03   -0.72661E-04   -0.76803E-03  7440   0.425E-01    0.300E-01
DAV:   7    -0.548887072054E+03    0.34380E-04   -0.92678E-04  7584   0.251E-01    0.175E-01
DAV:   8    -0.548886958646E+03    0.11341E-03   -0.36641E-04  6784   0.149E-01    0.120E-01
DAV:   9    -0.548886931385E+03    0.27261E-04   -0.16463E-04  5864   0.907E-02    0.631E-02
DAV:  10    -0.548886931174E+03    0.21092E-06   -0.26787E-05  3568   0.424E-02
   1 F= -.54888693E+03 E0= -.54888693E+03  d E =-.526857E-32
```

Its density was then held while many empty bands were found on other meshes. ε₂ is the sum of the squared dipoles of all the vertical transitions at each energy, integrated by tetrahedra, and ε₁ follows from it by the Kramers–Kronig relation. This treats electrons and holes as independent, so it has no excitons, no local fields and no transitions that need a phonon. These are the optical run's main settings.

```
ENCUT = 600
NBANDS = 316
ISMEAR = -5
SIGMA = 0.03
METAGGA = R2SCAN
LUSE_VDW = True
BPARAM = 11.95
CPARAM = 0.0093
ICHARG = 11
LOPTICS = True
OMEGAMAX = 120
NEDOS = 12001
CSHIFT = 1e-06
```

#### Convergence

On the 2×3×2 mesh VASP's real part begins with the static tensor:

```
  frequency dependent      REAL DIELECTRIC FUNCTION (independent particle, no local field effects) density-density
     E(ev)        X           Y           Z          XY          YZ          ZX
    0.000000    5.317324    5.393952    5.033831   -0.007927    0.008236    0.054355
```

On the 3×4×3 mesh VASP's real part begins with the static tensor:

```
  frequency dependent      REAL DIELECTRIC FUNCTION (independent particle, no local field effects) density-density
     E(ev)        X           Y           Z          XY          YZ          ZX
    0.000000    5.280684    5.393238    5.031959   -0.005169    0.009423    0.055745
```

| Mesh | Distinct points | Bands | Complete to (eV) | Least direct gap (eV) | ε₁(0) along x | Along y | Along z | Mean |
| --- | --- | --- | --- | --- | --- | --- | --- | --- |
| 2×3×2 | 8 | 320 | 24.55 | 2.834 | 5.317 | 5.394 | 5.034 | 5.248 |
| 3×4×3 | 19 | 320 | 24.37 | 2.840 | 5.281 | 5.393 | 5.032 | 5.235 |

A run is complete up to its top band's lowest level, measured from the valence top. VASP rounds the number of bands up to suit its processors, so two meshes can have unlike numbers. The finer mesh is the one used from here on. As a check, the static limit was also summed directly from the dipoles at the mesh's points, as ε = 1 + (8π e²/V) Σ w r²/ΔE, where r² is the squared dipole as a mean over x, y and z, with e² = 14.400 eV Å, V = 514.20 Å³ and w each point's weight with its spins. That gives 5.229, against 5.235 from VASP. Up to 22 eV, where both runs are complete, this sum is 5.020 on the coarser mesh and 5.011 on the finer. The table shows how this sum and the oscillator strengths build up with the transitions' energy.

| Up to (eV) | ε₁(0) so far | Electrons' worth of strength |
| --- | --- | --- |
| 3 | 1.006 | 0.02 |
| 4 | 1.349 | 1.77 |
| 5 | 2.279 | 8.87 |
| 6 | 2.950 | 16.26 |
| 7 | 3.277 | 21.38 |
| 8 | 3.602 | 28.24 |
| 9 | 3.937 | 37.22 |
| 10 | 4.192 | 45.79 |
| 12 | 4.480 | 58.48 |
| 14 | 4.628 | 67.72 |
| 16 | 4.735 | 76.67 |
| 18 | 4.836 | 87.61 |
| 20 | 4.926 | 99.67 |
| 22 | 5.011 | 113.62 |
| 24 | 5.091 | 129.58 |
| 26 | 5.150 | 143.23 |
| 28 | 5.170 | 148.47 |
| 30 | 5.178 | 151.12 |
| all | 5.229 | 182.33 |

A complete set of bands would give about the cell's 324 electrons, so 142 are missing, all in transitions above 24.37 eV. One electron's strength at the energy ΔE adds (4π e² ħ²/mV)/ΔE² = 2.68 eV²/ΔE² to the static permittivity. So the permittivity here is too low, by at most 142 × 2.68/24.37² = 0.64, and by less as far as those transitions lie higher.

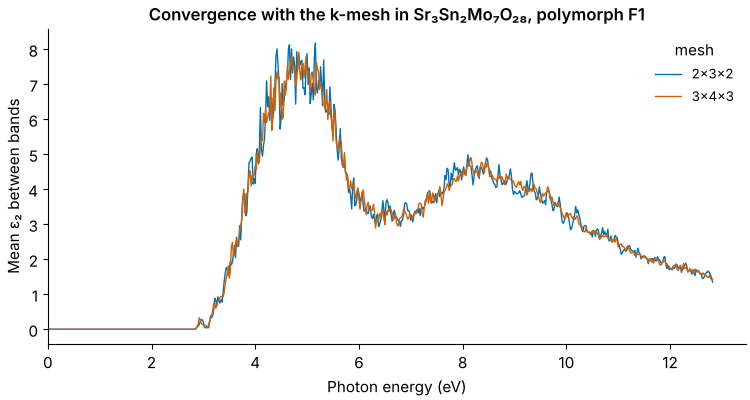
Ordering F1-1 (P1). The mean ε₂ of transitions between bands on each k-mesh, as calculated, with no shift and no further smoothing.

#### The gap

The band edges were sought on the finer mesh and in a further run at the held density, at Γ and at the band edges' own points. These are VASP's levels in eV round the gap, where the edges and the least direct gap lie.

```
 k-point     1 :       0.0000    0.0000    0.3333
  band No.  band energies     occupation
    161       3.1292      2.00000
    162       3.4115      2.00000
    163       6.2512      0.00000
    164       6.3485      0.00000
 k-point     2 :       0.3333    0.2500    0.3333
  band No.  band energies     occupation
    161       3.1355      2.00000
    162       3.2997      2.00000
    163       6.2165      0.00000
    164       6.4721      0.00000
```

So r²SCAN+rVV10 has the valence top at (0, 0, 0.333) and the conduction bottom at (0.333, 0.25, 0.333), and its gap is 6.2165 − 3.4115 = 2.805 eV. The least direct gap is 2.840 eV, at (0, 0, 0.333).

A semilocal functional tends to make gaps too narrow, so the levels were calculated again in the hybrid HSE06. A gap needs fewer k-points than a spectrum does. It was run at 500 eV on a 3×3×2 mesh, with the band edges' own points added at no weight where the mesh lacks them. r²SCAN was run first with the same settings and no rVV10, to give the starting orbitals and a gap to compare with.

```
 k-point     6 :       0.0000    0.0000    0.5000
  band No.  band energies     occupation
    161       3.1435      2.00000
    162       3.4286      2.00000
    163       6.2658      0.00000
    164       6.3624      0.00000
 k-point    12 :       0.3333    0.2500    0.3333
  band No.  band energies     occupation
    161       3.1514      2.00000
    162       3.3167      2.00000
    163       6.2363      0.00000
    164       6.4909      0.00000
```

Its gap is 6.2363 − 3.4286 = 2.808 eV, and its least direct gap among these few points 2.837 eV. The hybrid then took these settings and cycles.

```
ENCUT = 500
NBANDS = 188
GGA = PE
LHFCALC = True
HFSCREEN = 0.20787
PRECFOCK = Fast
```

```
       N       E                     dE             d eps       ncg     rms          rms(c)
DAV:   1    -0.404034009115E+03   -0.40403E+03   -0.58969E+00  7972   0.155E+01    0.491E+00
DAV:   2    -0.404058219794E+03   -0.24211E-01   -0.59125E-01  8788   0.553E+00    0.563E+00
DAV:   3    -0.404031102110E+03    0.27118E-01   -0.11527E-01  8160   0.187E+00    0.584E+00
DAV:   4    -0.404029051067E+03    0.20510E-02   -0.31412E-02  7464   0.104E+00    0.499E+00
DAV:   5    -0.404026274528E+03    0.27765E-02   -0.11554E-02  6780   0.654E-01    0.405E+00
DAV:   6    -0.404025345088E+03    0.92944E-03   -0.20817E-03  3536   0.472E-01    0.307E+00
DAV:   7    -0.404024944242E+03    0.40085E-03   -0.10698E-03  3216   0.573E-01    0.232E+00
DAV:   8    -0.404024771612E+03    0.17263E-03   -0.12320E-03  2736   0.475E-01
   1 F= -.40402477E+03 E0= -.40402477E+03  d E =-.424360E-16
```

These are its levels at every point that was run.

```
 k-point     1 :       0.0000    0.0000    0.0000
  band No.  band energies     occupation
    161       2.4310      2.00000
    162       2.6664      2.00000
    163       6.5728      0.00000
    164       6.6853      0.00000
 k-point     2 :       0.3333    0.0000    0.0000
  band No.  band energies     occupation
    161       2.4213      2.00000
    162       2.6222      2.00000
    163       6.6174      0.00000
    164       6.6967      0.00000
 k-point     3 :       0.0000    0.3333    0.0000
  band No.  band energies     occupation
    161       2.4522      2.00000
    162       2.6020      2.00000
    163       6.5958      0.00000
    164       6.8443      0.00000
 k-point     4 :       0.3333    0.3333    0.0000
  band No.  band energies     occupation
    161       2.4319      2.00000
    162       2.5365      2.00000
    163       6.5735      0.00000
    164       6.8402      0.00000
 k-point     5 :      -0.3333    0.3333    0.0000
  band No.  band energies     occupation
    161       2.3950      2.00000
    162       2.5533      2.00000
    163       6.6591      0.00000
    164       6.8008      0.00000
 k-point     6 :       0.0000    0.0000    0.5000
  band No.  band energies     occupation
    161       2.4287      2.00000
    162       2.6712      2.00000
    163       6.5557      0.00000
    164       6.6590      0.00000
 k-point     7 :       0.3333    0.0000    0.5000
  band No.  band energies     occupation
    161       2.4532      2.00000
    162       2.6096      2.00000
    163       6.5909      0.00000
    164       6.6644      0.00000
 k-point     8 :       0.0000    0.3333    0.5000
  band No.  band energies     occupation
    161       2.4067      2.00000
    162       2.5805      2.00000
    163       6.5715      0.00000
    164       6.8345      0.00000
 k-point     9 :       0.3333    0.3333    0.5000
  band No.  band energies     occupation
    161       2.4387      2.00000
    162       2.4980      2.00000
    163       6.5410      0.00000
    164       6.8349      0.00000
 k-point    10 :      -0.3333    0.3333    0.5000
  band No.  band energies     occupation
    161       2.4027      2.00000
    162       2.5332      2.00000
    163       6.6368      0.00000
    164       6.8054      0.00000
 k-point    11 :       0.0000    0.0000    0.3333
  band No.  band energies     occupation
    161       2.4302      2.00000
    162       2.6698      2.00000
    163       6.5604      0.00000
    164       6.6646      0.00000
 k-point    12 :       0.3333    0.2500    0.3333
  band No.  band energies     occupation
    161       2.4237      2.00000
    162       2.5468      2.00000
    163       6.5285      0.00000
    164       6.7995      0.00000
```

The valence top lies at (0, 0, 0.5) and the conduction bottom at (0.333, 0.25, 0.333), so the gap is 6.5285 − 2.6712 = 3.857 eV. Among these points the least direct gap is 3.885 eV, at (0, 0, 0.5). At the same settings the hybrid thus changes the gap by +1.050 eV. Those settings, with no rVV10, a lower cutoff and fewer points, take the gap from r²SCAN+rVV10's 2.805 to 2.808 eV, which no error bar here covers. Against the gap of the spectrum's own bands, HSE06's lies 3.8573 − 2.8050 = 1.0523 eV higher. Moving all their empty levels up by that puts their least direct gap at 2.840 + 1.052 = 3.89 eV.

For an error bar both were run again on a 2×2×2 mesh. First r²SCAN, then HSE06:

```
 k-point     5 :       0.0000    0.0000    0.5000
  band No.  band energies     occupation
    161       3.1435      2.00000
    162       3.4293      2.00000
    163       6.2658      0.00000
    164       6.3626      0.00000
 k-point    10 :       0.3333    0.2500    0.3333
  band No.  band energies     occupation
    161       3.1518      2.00000
    162       3.3174      2.00000
    163       6.2364      0.00000
    164       6.4908      0.00000
```

```
 k-point     5 :       0.0000    0.0000    0.5000
  band No.  band energies     occupation
    161       2.4305      2.00000
    162       2.6733      2.00000
    163       6.5588      0.00000
    164       6.6624      0.00000
 k-point    10 :       0.3333    0.2500    0.3333
  band No.  band energies     occupation
    161       2.4253      2.00000
    162       2.5484      2.00000
    163       6.5316      0.00000
    164       6.8026      0.00000
```

Here the gaps are 6.2364 − 3.4293 = 2.807 eV and 6.5316 − 2.6733 = 3.858 eV, so the hybrid's change is +1.051 eV. HSE06's gaps on the two meshes differ by |3.8573 − 3.8583| = 0.0010 eV.

Heavy atoms' orbitals make up part of the band edges, so r²SCAN was also run with spinors and spin–orbit coupling, self-consistently on a 2×2×2 mesh with the band edges' own points added. Without the coupling it gave edges that are already printed above. These are the edges with it, where each level holds one electron.

```
 k-point     5 :       0.0000    0.0000    0.5000
  band No.  band energies     occupation
    321       3.1424      1.00000
    322       3.1424      1.00000
    323       3.4281      1.00000
    324       3.4281      1.00000
    325       6.2569      0.00000
    326       6.2569      0.00000
    327       6.3596      0.00000
    328       6.3596      0.00000
 k-point    10 :       0.3333    0.2500    0.3333
  band No.  band energies     occupation
    321       3.1498      1.00000
    322       3.1517      1.00000
    323       3.3156      1.00000
    324       3.3169      1.00000
    325       6.2145      0.00000
    326       6.2472      0.00000
    327       6.4734      0.00000
    328       6.4951      0.00000
```

The gap goes from 6.2364 − 3.4293 = 2.807 eV to 6.2145 − 3.4281 = 2.786 eV, a change of -0.021 eV. Added to HSE06's gap, that gives 3.84 eV. The spectrum below leaves the coupling out.

#### Which transitions are allowed

A transition's oscillator strength along an axis is f = ΔE |r|² / (ħ²/2m), with r the dipole between its two states, read from VASP's file WAVEDER. It is added up over degenerate levels, for one spin. ħ²/2m is 3.810 eV Å². Here and below, physical constants are CODATA's. V1 is the highest filled band and C1 the lowest empty one. Here a transition counts as allowed if f reaches 0.05 along some axis, as forbidden if it stays under 0.001, and as weak in between. These are the lowest at the points of the further run, among those from at most the 11 highest filled bands to at most the 7 lowest empty ones, with r²SCAN+rVV10's own energies.

At (0, 0, 0.333):

| ΔE (eV) | From | To | r² along x, y, z (Å²) | f along x | f along y | f along z | Kind |
| --- | --- | --- | --- | --- | --- | --- | --- |
| 2.840 | V1 (O p 98%) | C1 (Mo d 63% and O p 29%) | 0.0028, 0.0026, 0.0390 | 0.0021 | 0.0019 | 0.0291 | weak |
| 2.937 | V1 (O p 98%) | C2 (Mo d 64% and O p 27%) | 0.0102, 0.0012, 0.0014 | 0.0078 | 0.0009 | 0.0011 | weak |
| 3.110 | V1 (O p 98%) | C3 (Mo d 66% and O p 28%) | 0.0006, 0.0135, 0.0161 | 0.0005 | 0.0111 | 0.0131 | weak |
| 3.122 | V2 (O p 96%) | C1 (Mo d 63% and O p 29%) | 0.0084, 0.0055, 0.0068 | 0.0069 | 0.0045 | 0.0056 | weak |
| 3.208 | V3 (O p 95%) | C1 (Mo d 63% and O p 29%) | 0.0033, 0.0120, 0.0087 | 0.0027 | 0.0101 | 0.0073 | weak |
| 3.219 | V2 (O p 96%) | C2 (Mo d 64% and O p 27%) | 0.0343, 0.0001, 0.0064 | 0.0290 | 0.0001 | 0.0054 | weak |
| 3.251 | V4 (O p 96%) | C1 (Mo d 63% and O p 29%) | 0.0194, 0.0167, 0.0257 | 0.0165 | 0.0143 | 0.0219 | weak |
| 3.281 | V1 (O p 98%) | C4 (Mo d 64% and O p 28%) | 0.0058, 0.0005, 0.0001 | 0.0050 | 0.0005 | 0.0001 | weak |
| 3.305 | V3 (O p 95%) | C2 (Mo d 64% and O p 27%) | 0.0015, 0.0025, 0.0055 | 0.0013 | 0.0022 | 0.0048 | weak |
| 3.326 | V5 (O p 95%) | C1 (Mo d 63% and O p 29%) | 0.0024, 0.0306, 0.0071 | 0.0021 | 0.0267 | 0.0062 | weak |
| 3.338 | V1 (O p 98%) | C5 (Mo d 66% and O p 26%) | 0.0014, 0.0040, 0.0004 | 0.0013 | 0.0035 | 0.0003 | weak |
| 3.348 | V4 (O p 96%) | C2 (Mo d 64% and O p 27%) | 0.0002, 0.0103, 0.0006 | 0.0002 | 0.0091 | 0.0005 | weak |

At (0.333, 0.25, 0.333):

| ΔE (eV) | From | To | r² along x, y, z (Å²) | f along x | f along y | f along z | Kind |
| --- | --- | --- | --- | --- | --- | --- | --- |
| 2.917 | V1 (O p 97%) | C1 (Mo d 67% and O p 26%) | 0.0192, 0.0013, 0.0215 | 0.0147 | 0.0010 | 0.0164 | weak |
| 3.081 | V2 (O p 96%) | C1 (Mo d 67% and O p 26%) | 0.0129, 0.0131, 0.0010 | 0.0104 | 0.0106 | 0.0008 | weak |
| 3.135 | V3 (O p 96%) | C1 (Mo d 67% and O p 26%) | 0.0291, 0.0132, 0.0007 | 0.0240 | 0.0109 | 0.0006 | weak |
| 3.172 | V1 (O p 97%) | C2 (Mo d 65% and O p 26%) | 0.0002, 0.0052, 0.0053 | 0.0002 | 0.0043 | 0.0044 | weak |
| 3.253 | V4 (O p 95%) | C1 (Mo d 67% and O p 26%) | 0.0083, 0.0136, 0.0062 | 0.0071 | 0.0117 | 0.0053 | weak |
| 3.298 | V5 (O p 95%) | C1 (Mo d 67% and O p 26%) | 0.0047, 0.0019, 0.0254 | 0.0041 | 0.0016 | 0.0220 | weak |
| 3.329 | V1 (O p 97%) | C3 (Mo d 68% and O p 26%) | 0.0260, 0.0002, 0.0035 | 0.0227 | 0.0002 | 0.0031 | weak |
| 3.337 | V2 (O p 96%) | C2 (Mo d 65% and O p 26%) | 0.0125, 0.0152, 0.0008 | 0.0109 | 0.0133 | 0.0007 | weak |
| 3.371 | V6 (O p 94%) | C1 (Mo d 67% and O p 26%) | 0.0543, 0.0234, 0.0011 | 0.0481 | 0.0207 | 0.0010 | weak |
| 3.388 | V1 (O p 97%) | C4 (Mo d 65% and O p 30%) | 0.0028, 0.0012, 0.0071 | 0.0025 | 0.0011 | 0.0063 | weak |
| 3.390 | V3 (O p 96%) | C2 (Mo d 65% and O p 26%) | 0.0043, 0.0556, 0.0315 | 0.0038 | 0.0495 | 0.0280 | weak |
| 3.430 | V7 (O p 93%) | C1 (Mo d 67% and O p 26%) | 0.0188, 0.0030, 0.0125 | 0.0170 | 0.0027 | 0.0112 | weak |

At Γ:

| ΔE (eV) | From | To | r² along x, y, z (Å²) | f along x | f along y | f along z | Kind |
| --- | --- | --- | --- | --- | --- | --- | --- |
| 2.854 | V1 (O p 97%) | C1 (Mo d 63% and O p 29%) | 0.0004, 0.0006, 0.0345 | 0.0003 | 0.0005 | 0.0258 | weak |
| 2.959 | V1 (O p 97%) | C2 (Mo d 63% and O p 27%) | 0.0181, 0.0034, 0.0039 | 0.0141 | 0.0026 | 0.0030 | weak |
| 3.119 | V1 (O p 97%) | C3 (Mo d 66% and O p 28%) | 0.0002, 0.0146, 0.0086 | 0.0001 | 0.0119 | 0.0071 | weak |
| 3.136 | V2 (O p 96%) | C1 (Mo d 63% and O p 29%) | 0.0163, 0.0035, 0.0060 | 0.0134 | 0.0029 | 0.0049 | weak |
| 3.210 | V3 (O p 96%) | C1 (Mo d 63% and O p 29%) | 0.0013, 0.0025, 0.0094 | 0.0011 | 0.0021 | 0.0079 | weak |
| 3.241 | V2 (O p 96%) | C2 (Mo d 63% and O p 27%) | 0.0603, 0.0002, 0.0177 | 0.0513 | 0.0002 | 0.0151 | allowed |
| 3.264 | V1 (O p 97%) | C4 (Mo d 63% and O p 28%) | 0.0034, 0.0000, 0.0042 | 0.0029 | 0.0000 | 0.0036 | weak |
| 3.273 | V4 (O p 96%) | C1 (Mo d 63% and O p 29%) | 0.0150, 0.0480, 0.0493 | 0.0128 | 0.0413 | 0.0423 | weak |
| 3.282 | V5 (O p 95%) | C1 (Mo d 63% and O p 29%) | 0.0019, 0.0028, 0.0008 | 0.0016 | 0.0024 | 0.0007 | weak |
| 3.315 | V3 (O p 96%) | C2 (Mo d 63% and O p 27%) | 0.0138, 0.0013, 0.0001 | 0.0120 | 0.0012 | 0.0001 | weak |
| 3.350 | V6 (O p 94%) | C1 (Mo d 63% and O p 29%) | 0.0030, 0.0151, 0.0024 | 0.0026 | 0.0133 | 0.0021 | weak |
| 3.378 | V4 (O p 96%) | C2 (Mo d 63% and O p 27%) | 0.0002, 0.0080, 0.0009 | 0.0001 | 0.0071 | 0.0008 | weak |

The lowest transition, at (0, 0, 0.333), goes from O p 98% to Mo d 63% and O p 29%. It is weak, with f = 0.029 along z. The lowest allowed one at the points listed lies 0.401 eV higher, at Γ.

#### The spectrum

These are rows of VASP's imaginary part, every 0.1 eV and then every 0.5, on the 3×4×3 mesh, from just under the gap, before any shift.

```
  frequency dependent IMAGINARY DIELECTRIC FUNCTION (independent particle, no local field effects) density-density
     E(ev)      X         Y         Z        XY        YZ        ZX
    2.600000    0.000000    0.000000    0.000000    0.000000    0.000000    0.000000
    2.700000    0.000000    0.000000    0.000000    0.000000    0.000000    0.000000
    2.800000    0.000000    0.000000    0.000000    0.000000    0.000000    0.000000
    2.900000    0.107451    0.033771    0.285599    0.042432   -0.059316   -0.133272
    3.000000    0.106649    0.068056    0.201215    0.014026   -0.036665   -0.086245
    3.100000    0.118294    0.166524    0.101923   -0.022509   -0.020725   -0.028064
    3.200000    0.598450    0.914125    0.650749   -0.282762    0.177459   -0.155107
    3.300000    0.847531    1.056384    0.622458   -0.021258    0.326182   -0.104822
    3.400000    1.077885    1.344566    0.706901    0.195035    0.039933   -0.060528
    3.500000    1.620391    1.549283    1.137585    0.111236    0.059346   -0.147027
    3.600000    1.822718    2.215142    2.208102    0.190805   -0.335028    0.346285
    3.700000    3.393023    2.935044    2.142498   -0.132939   -0.256407    0.395115
    3.800000    3.470476    3.247875    3.040525   -0.066570   -0.858381    0.538456
    3.900000    5.954244    4.547992    3.855484   -0.262825   -0.645613    0.302763
    4.000000    5.266971    4.678869    4.441067    0.207583   -0.401339    0.412851
    4.100000    5.734264    5.524592    4.503922    0.169534   -0.464826    0.901350
    4.200000    6.256507    7.507412    5.447442   -0.171300    0.378649    0.624287
    4.300000    8.801511    8.393656    5.560866    0.071495    0.586971    1.026628
    4.400000    7.731496    7.054361    6.241407    0.319784    0.245822    1.322889
    4.500000    6.544798    6.948147    7.732832   -0.218629   -0.036783    1.054983
    4.600000    6.423217    7.299373    6.276348    0.232685   -0.161440    0.864053
    4.700000    7.814939    9.015715    6.199715    0.323216   -0.130121    1.043315
    4.800000    8.009515    7.765800    5.663440    1.176796    0.549063    0.752805
    4.900000    8.110624    8.392868    6.053056    0.829202    0.312131    0.422590
    5.000000    7.089198    7.714734    6.716955    0.906515    0.659091    0.373527
    5.100000    7.298984    8.077091    6.601377   -0.115443   -0.033254    0.231741
    5.200000    8.085008    7.450463    6.911643   -0.045168    0.397352   -0.611307
    5.300000    6.272699    7.102377    5.673969   -0.532467    0.409152   -0.560122
    5.400000    5.590938    6.966050    4.680130   -0.657016   -0.222821   -0.286036
    5.500000    4.818275    5.907482    4.650247   -0.064886   -0.170377    0.233039
    5.600000    4.672243    5.344736    5.189537    0.006657   -0.017350   -0.193179
    5.700000    4.497130    4.639374    4.497558   -0.363383    0.183927    0.018571
    5.800000    3.562627    4.501459    3.847559   -0.164499   -0.325365   -0.173738
    5.900000    3.726410    4.883976    4.066197   -0.194683   -0.140600    0.021239
    6.000000    3.360636    4.182381    3.661353   -0.294231    0.014110    0.087779
    6.100000    3.435347    4.213605    3.669230   -0.314046    0.099557   -0.293124
    6.200000    3.216727    3.812537    3.302886   -0.132404   -0.060352   -0.381127
    6.300000    3.450805    3.537554    3.164112   -0.072500    0.003546   -0.343229
    6.400000    3.313605    3.661780    3.144758   -0.118796   -0.063225   -0.090908
    6.500000    2.854928    2.915760    3.005112   -0.026186    0.142440   -0.065974
    6.600000    3.317190    3.641688    3.333668   -0.129718   -0.221786   -0.323651
    6.700000    3.431881    3.360542    3.356004   -0.210407   -0.022352   -0.380003
    6.800000    3.145178    3.021647    3.409652   -0.026900   -0.168702   -0.361096
    6.900000    3.250236    3.369673    3.442086   -0.121916    0.033015   -0.159771
    7.000000    3.011371    3.023989    3.714788   -0.186356   -0.006394   -0.013769
    7.100000    3.354739    2.861563    3.689411   -0.088367    0.088810    0.065861
    7.200000    3.564720    3.325650    3.975577   -0.199678    0.188218    0.005601
    7.300000    3.275876    3.714116    4.212176   -0.066559    0.316904   -0.097868
    7.400000    2.990416    3.550946    4.065939   -0.245757    0.108159   -0.123763
    7.500000    3.422510    3.572176    4.259908   -0.060879    0.195927   -0.028531
    7.600000    3.034005    3.490319    3.857396   -0.331224    0.169954   -0.118141
    7.700000    3.593953    3.895357    4.859418   -0.358789    0.089410    0.253873
    7.800000    4.062514    3.935325    4.363761   -0.395057    0.196775    0.263196
    7.900000    4.344568    4.456212    4.417620   -0.386251    0.176847    0.262117
    8.000000    4.186599    4.042074    4.740314   -0.005132    0.008907    0.219254
    8.100000    4.719912    4.479079    5.049870   -0.091095   -0.047390    0.346458
    8.200000    4.026287    4.117199    5.222227   -0.066432    0.058665    0.115142
    8.300000    4.359582    3.887690    4.742571    0.110203    0.123477    0.004856
    8.400000    4.646743    4.288828    4.929124    0.154789    0.184957   -0.052431
    8.500000    4.342479    4.710905    4.950359    0.039745    0.013852    0.060096
    8.600000    4.118266    4.318049    4.493178   -0.256099    0.250856   -0.187715
    8.700000    4.442853    4.335522    3.894032   -0.072556   -0.027710   -0.227479
    8.800000    4.345882    4.304810    3.908079   -0.088573   -0.036422   -0.061273
    8.900000    4.682102    4.391053    4.000078   -0.240566   -0.038784   -0.073396
    9.000000    4.548436    4.166643    3.529646   -0.196161    0.165489   -0.483088
    9.100000    4.222465    4.330189    3.751485    0.009165    0.196548   -0.323879
    9.200000    4.190496    4.184682    3.592320   -0.263254    0.226359   -0.363951
    9.300000    4.177711    4.079720    3.461252   -0.119415    0.269079   -0.238586
    9.400000    4.381687    3.934513    3.696727   -0.203979    0.186158   -0.201622
    9.500000    4.051867    3.630957    3.183707   -0.256073    0.038510    0.055039
    9.600000    4.274336    4.136300    3.234918   -0.101530    0.091021   -0.195877
    9.700000    4.229119    3.847697    3.054981   -0.376923    0.072988   -0.058341
    9.800000    3.843534    3.678409    3.032528   -0.070153   -0.006725   -0.001661
    9.900000    3.513478    3.579009    3.036469   -0.084787    0.210910    0.013720
   10.000000    3.547362    3.546394    2.993239   -0.169925    0.109350    0.085746
   10.100000    3.351238    3.312268    2.884979   -0.115386    0.202999    0.140378
   10.200000    3.102619    3.504167    3.067749   -0.151130    0.061553    0.134410
   10.300000    3.041395    3.074379    2.729586    0.079300    0.081095    0.129034
   10.400000    2.833653    2.679602    2.759268   -0.060936   -0.075442    0.115145
   10.500000    2.925557    2.725385    2.753817   -0.046276   -0.000794   -0.093097
   10.600000    2.915352    2.522502    2.720783   -0.036384    0.065543   -0.051947
   10.700000    2.666557    2.587592    2.799290    0.129378    0.053625    0.014246
   10.800000    2.812755    2.423261    2.533625    0.058621   -0.055377    0.040556
   10.900000    2.723657    2.404147    2.607618    0.175602   -0.126748   -0.078054
   11.000000    2.395640    2.280371    2.268338    0.030304    0.000119   -0.100241
   11.100000    2.365887    2.306824    2.492034    0.085067   -0.128991   -0.139521
   11.200000    2.307317    2.167533    2.423126    0.174894   -0.051650   -0.088508
   11.300000    2.134212    2.089936    2.297372    0.077443   -0.119730   -0.090644
   11.400000    2.103929    2.085682    2.249575   -0.010079   -0.049220   -0.232284
   11.500000    2.040945    2.098076    2.112896   -0.019703   -0.016004   -0.090396
   11.600000    1.965485    2.027969    2.057074   -0.017929   -0.063327   -0.087227
   11.700000    1.911877    2.017083    2.034165    0.087162   -0.015460   -0.131013
   11.800000    1.857334    1.726618    1.894456    0.019364    0.086906   -0.096069
   11.900000    2.005245    1.977756    1.993587    0.016475    0.044358   -0.151185
   12.000000    1.774146    1.721452    1.737434    0.019378   -0.035201   -0.100679
   12.100000    1.715786    1.914442    1.940258    0.009946    0.090510   -0.150897
   12.200000    1.772166    1.822186    1.904661   -0.075535    0.117960   -0.177134
   12.300000    1.718745    1.777808    1.737020   -0.123747    0.024576   -0.110790
   12.400000    1.611902    1.713078    1.700748   -0.087176   -0.003731   -0.168682
   12.500000    1.691578    1.641162    1.710605   -0.007087   -0.047133   -0.153696
   12.600000    1.516319    1.483708    1.647608   -0.039923    0.014060   -0.071309
   12.700000    1.511436    1.564701    1.626611   -0.006637   -0.004404   -0.058246
   12.800000    1.478543    1.331970    1.410132    0.056737    0.053268   -0.097993
   13.000000    1.418338    1.396055    1.454341    0.033625   -0.011406   -0.040713
   13.500000    1.373354    1.433233    1.288761   -0.008425   -0.010164    0.022002
   14.000000    1.287769    1.346055    1.275863    0.038374    0.010835    0.018313
   14.500000    1.258312    1.220725    1.098478   -0.028493   -0.022677   -0.045871
   15.000000    1.383675    1.267028    1.188552   -0.017770    0.009900   -0.003177
   15.500000    1.366285    1.257631    1.131115    0.001687   -0.002548    0.007700
   16.000000    1.359979    1.266199    1.295177   -0.021383   -0.010855    0.022117
   16.500000    1.271832    1.310495    1.363206    0.012140    0.046328   -0.087759
   17.000000    1.274231    1.268220    1.316310   -0.041428    0.081343   -0.042981
   17.500000    1.424763    1.348169    1.470824   -0.021510    0.037320   -0.015488
   18.000000    1.512855    1.387909    1.355638   -0.025138    0.117067   -0.016014
   18.500000    1.490073    1.306415    1.432325    0.028265    0.049687    0.005836
   19.000000    1.405254    1.328979    1.520285    0.013903   -0.015762   -0.042594
   19.500000    1.317892    1.295574    1.308479   -0.019903   -0.037341    0.007212
   20.000000    1.226970    1.257017    1.270173    0.041236    0.001136    0.021883
   20.500000    1.435417    1.375284    1.450834    0.015938    0.046510   -0.025794
   21.000000    1.544178    1.388606    1.484062   -0.016604   -0.007927    0.070309
   21.500000    1.396717    1.618883    1.558285    0.117995   -0.094930    0.087264
   22.000000    1.232291    1.355336    1.436248   -0.002263   -0.134096    0.064078
   22.500000    1.017560    1.088788    1.158917   -0.012180   -0.036785    0.038671
   23.000000    1.373750    1.285645    1.424361    0.032577    0.041230    0.207397
   23.500000    1.421367    1.711350    1.494325   -0.026750   -0.090879    0.032677
```

Every transition under 30 eV was moved up by the 1.052 eV that brings the gap to HSE06's, with its dipole kept, and ε₁ was found again. That takes the mean static permittivity from 5.24 to 4.66, with principal values from 4.48 to 4.79.

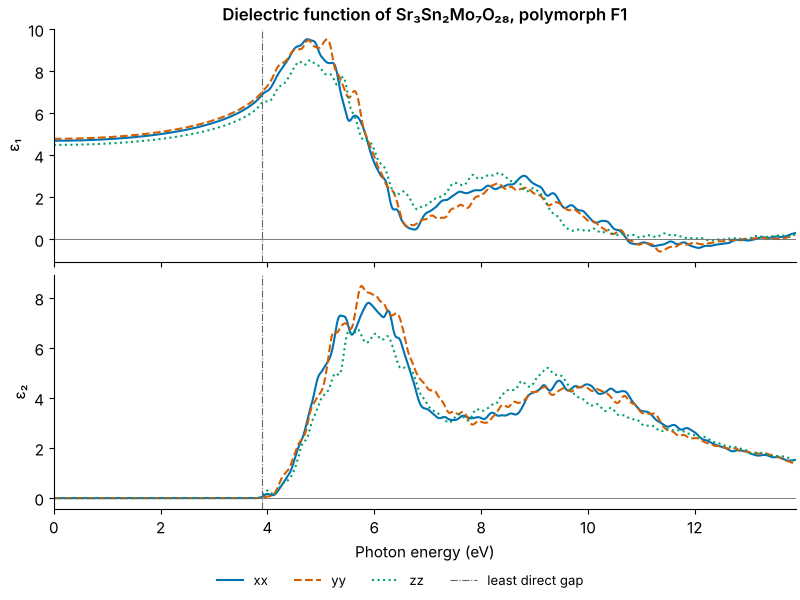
Ordering F1-1 (P1). The real (top) and imaginary (bottom) diagonal parts of the dielectric tensor from independent transitions in r²SCAN+rVV10, moved up by 1.05 eV to HSE06's gap, smoothed by 0.05 eV.

The table gives the tensor that results, in the axes above, each value as a mean over 0.02 eV. The complex index is n + ik = √ε, the absorption coefficient is α = 4πk/λ, and the reflectance face on is |(√ε − 1)/(√ε + 1)|². In the table n, k and α are those of the mean of the tensor's diagonal, and R is the mean over its three principal polarisations.

| Energy (eV) | ε₁ xx | ε₁ yy | ε₁ zz | ε₁ xy | ε₁ xz | ε₁ yz | ε₂ xx | ε₂ yy | ε₂ zz | ε₂ xy | ε₂ xz | ε₂ yz | n | k | α (1/µm) | R (%) |
| --- | --- | --- | --- | --- | --- | --- | --- | --- | --- | --- | --- | --- | --- | --- | --- | --- |
| 0.0 | 4.69 | 4.79 | 4.49 | -0.01 | 0.04 | 0.01 | 0.00 | 0.00 | 0.00 | 0.00 | 0.00 | 0.00 | 2.158 | 0.000 | 0.00 | 13.4 |
| 0.5 | 4.71 | 4.80 | 4.51 | -0.01 | 0.04 | 0.01 | 0.00 | 0.00 | 0.00 | 0.00 | 0.00 | 0.00 | 2.162 | 0.000 | 0.00 | 13.5 |
| 1.0 | 4.77 | 4.86 | 4.56 | -0.01 | 0.04 | 0.01 | 0.00 | 0.00 | 0.00 | 0.00 | 0.00 | 0.00 | 2.174 | 0.000 | 0.00 | 13.7 |
| 1.5 | 4.86 | 4.96 | 4.64 | -0.01 | 0.05 | 0.01 | 0.00 | 0.00 | 0.00 | 0.00 | 0.00 | 0.00 | 2.196 | 0.000 | 0.00 | 14.0 |
| 2.0 | 5.01 | 5.11 | 4.78 | 0.00 | 0.05 | 0.01 | 0.00 | 0.00 | 0.00 | 0.00 | 0.00 | 0.00 | 2.228 | 0.000 | 0.00 | 14.5 |
| 2.5 | 5.23 | 5.34 | 4.97 | 0.00 | 0.06 | 0.01 | 0.00 | 0.00 | 0.00 | 0.00 | 0.00 | 0.00 | 2.276 | 0.000 | 0.00 | 15.2 |
| 2.9 | 5.48 | 5.60 | 5.19 | 0.00 | 0.07 | 0.00 | 0.00 | 0.00 | 0.00 | 0.00 | 0.00 | 0.00 | 2.329 | 0.000 | 0.00 | 15.9 |
| 3.0 | 5.55 | 5.68 | 5.26 | 0.00 | 0.07 | 0.00 | 0.00 | 0.00 | 0.00 | 0.00 | 0.00 | 0.00 | 2.345 | 0.000 | 0.00 | 16.2 |
| 3.1 | 5.64 | 5.76 | 5.34 | 0.00 | 0.07 | 0.00 | 0.00 | 0.00 | 0.00 | 0.00 | 0.00 | 0.00 | 2.362 | 0.000 | 0.00 | 16.4 |
| 3.2 | 5.73 | 5.86 | 5.42 | 0.00 | 0.07 | 0.00 | 0.00 | 0.00 | 0.00 | 0.00 | 0.00 | 0.00 | 2.381 | 0.000 | 0.00 | 16.7 |
| 3.3 | 5.83 | 5.96 | 5.51 | 0.00 | 0.08 | -0.01 | 0.00 | 0.00 | 0.00 | 0.00 | 0.00 | 0.00 | 2.402 | 0.000 | 0.00 | 17.0 |
| 3.4 | 5.95 | 6.08 | 5.61 | 0.01 | 0.08 | -0.01 | 0.00 | 0.00 | 0.00 | 0.00 | 0.00 | 0.00 | 2.425 | 0.000 | 0.00 | 17.3 |
| 3.5 | 6.07 | 6.21 | 5.73 | 0.01 | 0.08 | -0.01 | 0.00 | 0.00 | 0.00 | 0.00 | 0.00 | 0.00 | 2.450 | 0.000 | 0.00 | 17.7 |
| 3.6 | 6.22 | 6.36 | 5.86 | 0.01 | 0.08 | -0.02 | 0.00 | 0.00 | 0.00 | 0.00 | 0.00 | 0.00 | 2.479 | 0.000 | 0.00 | 18.1 |
| 3.7 | 6.39 | 6.54 | 6.01 | 0.01 | 0.08 | -0.02 | 0.00 | 0.00 | 0.00 | 0.00 | 0.00 | 0.00 | 2.513 | 0.000 | 0.00 | 18.5 |
| 3.8 | 6.59 | 6.74 | 6.21 | 0.02 | 0.07 | -0.03 | 0.00 | 0.00 | 0.00 | 0.00 | 0.00 | 0.00 | 2.552 | 0.000 | 0.00 | 19.1 |
| 3.9 | 6.89 | 7.01 | 6.55 | 0.04 | 0.00 | -0.07 | 0.01 | 0.00 | 0.03 | 0.00 | -0.01 | -0.01 | 2.610 | 0.003 | 0.12 | 19.9 |
| 4.0 | 6.97 | 7.27 | 6.42 | -0.04 | 0.22 | 0.02 | 0.24 | 0.08 | 0.39 | 0.07 | -0.24 | -0.08 | 2.625 | 0.045 | 1.83 | 20.1 |
| 4.1 | 7.34 | 7.67 | 6.70 | -0.04 | 0.22 | 0.03 | 0.08 | 0.08 | 0.13 | 0.01 | -0.05 | -0.04 | 2.691 | 0.018 | 0.75 | 21.0 |
| 4.2 | 7.91 | 8.27 | 7.29 | -0.09 | 0.14 | 0.08 | 0.27 | 0.45 | 0.33 | -0.08 | -0.03 | -0.01 | 2.797 | 0.063 | 2.67 | 22.4 |
| 4.3 | 8.26 | 8.39 | 7.29 | 0.19 | 0.25 | 0.03 | 0.52 | 0.83 | 0.58 | -0.20 | -0.13 | 0.25 | 2.827 | 0.113 | 4.93 | 22.8 |
| 4.4 | 8.50 | 8.59 | 7.72 | 0.25 | 0.33 | -0.44 | 0.95 | 1.10 | 0.75 | 0.09 | -0.05 | 0.13 | 2.880 | 0.162 | 7.22 | 23.6 |
| 4.5 | 9.15 | 9.04 | 8.25 | 0.10 | 0.27 | -0.31 | 1.49 | 1.84 | 1.17 | 0.30 | -0.12 | -0.25 | 2.980 | 0.251 | 11.46 | 25.0 |
| 4.6 | 9.20 | 9.16 | 8.66 | -0.12 | 0.66 | -0.48 | 2.48 | 2.74 | 1.98 | 0.17 | 0.01 | -0.20 | 3.027 | 0.397 | 18.50 | 26.0 |
| 4.7 | 9.54 | 9.26 | 7.90 | -0.15 | 0.39 | -0.27 | 2.71 | 2.33 | 2.40 | -0.01 | 0.41 | -0.18 | 3.012 | 0.412 | 19.63 | 25.9 |
| 4.8 | 9.65 | 9.71 | 8.85 | -0.05 | 0.30 | -0.68 | 3.59 | 3.62 | 2.86 | -0.01 | 0.29 | -0.76 | 3.113 | 0.539 | 26.22 | 27.6 |
| 4.9 | 9.76 | 9.26 | 8.40 | -0.01 | 0.25 | 0.27 | 4.50 | 3.85 | 3.37 | -0.01 | 0.33 | -0.82 | 3.088 | 0.632 | 31.40 | 27.8 |
| 5.0 | 8.69 | 9.03 | 8.20 | 0.27 | 0.30 | 0.38 | 4.84 | 4.14 | 4.16 | 0.14 | -0.04 | -0.43 | 3.027 | 0.723 | 36.65 | 27.7 |
| 5.1 | 8.20 | 9.51 | 7.82 | -0.24 | 0.96 | 0.57 | 5.56 | 5.08 | 4.23 | 0.27 | 0.06 | -0.50 | 3.030 | 0.818 | 42.28 | 28.3 |
| 5.2 | 8.30 | 9.26 | 8.17 | 0.02 | 0.44 | 0.93 | 5.61 | 6.85 | 4.61 | -0.23 | 0.90 | -0.32 | 3.072 | 0.926 | 48.81 | 29.5 |
| 5.3 | 8.20 | 8.10 | 7.07 | -0.05 | 0.25 | 0.45 | 7.35 | 5.86 | 5.11 | -0.01 | 0.73 | 0.05 | 2.974 | 1.027 | 55.17 | 29.3 |
| 5.4 | 6.73 | 7.59 | 8.25 | 0.40 | 0.52 | 0.35 | 7.03 | 6.87 | 5.19 | -0.33 | 0.71 | 0.18 | 2.948 | 1.079 | 59.07 | 29.7 |
| 5.5 | 5.30 | 6.74 | 6.64 | 0.11 | -0.31 | 0.05 | 7.34 | 7.20 | 6.98 | 0.47 | 1.35 | 0.03 | 2.804 | 1.279 | 71.30 | 30.4 |
| 5.6 | 6.25 | 7.56 | 6.11 | 0.47 | -0.47 | 0.26 | 6.62 | 6.72 | 6.03 | 0.12 | 1.00 | -0.01 | 2.819 | 1.145 | 65.01 | 29.2 |
| 5.7 | 5.87 | 6.86 | 5.01 | 0.48 | -0.72 | 0.48 | 6.62 | 7.91 | 7.14 | 0.76 | 0.98 | -0.50 | 2.761 | 1.308 | 75.56 | 30.5 |
| 5.8 | 5.34 | 4.86 | 4.57 | 0.35 | -0.80 | 1.06 | 7.22 | 8.40 | 6.78 | 0.69 | 0.58 | 0.05 | 2.633 | 1.417 | 83.32 | 31.0 |
| 5.9 | 4.08 | 4.45 | 4.56 | -0.53 | -0.98 | 0.23 | 8.05 | 8.54 | 6.48 | 1.70 | 0.62 | 0.60 | 2.570 | 1.496 | 89.46 | 31.4 |
| 6.0 | 3.67 | 4.26 | 4.21 | -0.66 | -0.56 | 0.51 | 7.41 | 7.89 | 6.60 | 0.76 | 0.58 | 0.98 | 2.489 | 1.466 | 89.16 | 30.5 |
| 6.1 | 3.32 | 3.10 | 3.41 | -1.33 | -0.94 | -0.63 | 7.43 | 7.52 | 6.06 | 0.34 | 0.31 | 0.39 | 2.346 | 1.492 | 92.27 | 30.6 |
| 6.2 | 3.14 | 2.57 | 3.49 | -1.01 | -1.36 | 0.00 | 6.57 | 7.66 | 6.13 | -0.14 | -0.21 | 0.08 | 2.293 | 1.480 | 93.02 | 30.2 |
| 6.3 | 1.57 | 2.56 | 2.42 | -0.78 | -0.61 | -0.06 | 7.29 | 7.13 | 6.34 | -0.30 | -0.90 | 0.39 | 2.173 | 1.593 | 101.71 | 31.1 |
| 6.4 | 1.70 | 2.23 | 2.09 | -0.51 | -0.14 | -0.34 | 5.97 | 7.27 | 5.81 | -0.66 | -0.15 | 0.43 | 2.081 | 1.525 | 98.93 | 29.5 |
| 6.5 | 0.63 | 0.85 | 2.45 | -0.09 | -0.02 | -0.17 | 6.66 | 7.18 | 5.15 | -0.32 | -0.51 | 0.13 | 1.972 | 1.606 | 105.80 | 30.9 |
| 6.6 | 0.60 | -0.05 | 1.95 | -0.30 | -0.27 | -0.19 | 5.85 | 6.24 | 5.29 | -0.25 | -0.25 | -0.14 | 1.829 | 1.584 | 105.94 | 30.7 |
| 6.7 | 0.54 | 0.63 | 1.67 | -0.28 | -0.07 | 0.06 | 4.99 | 5.81 | 5.40 | -0.32 | 0.00 | -0.34 | 1.793 | 1.505 | 102.23 | 28.9 |
| 6.8 | 0.27 | 0.79 | 1.17 | -0.04 | -0.23 | -0.24 | 3.95 | 4.89 | 4.52 | -0.13 | -0.16 | 0.11 | 1.621 | 1.373 | 94.66 | 26.2 |
| 6.9 | 1.00 | 1.03 | 1.68 | -0.05 | -0.12 | 0.05 | 3.59 | 4.69 | 4.18 | -0.03 | -0.03 | -0.05 | 1.668 | 1.245 | 87.08 | 23.1 |
| 7.0 | 1.44 | 1.06 | 1.76 | -0.30 | -0.21 | 0.13 | 3.60 | 4.21 | 3.62 | -0.13 | 0.19 | -0.09 | 1.656 | 1.151 | 81.66 | 21.1 |
| 7.1 | 1.60 | 1.37 | 2.11 | -0.14 | -0.42 | 0.12 | 3.40 | 4.44 | 3.35 | -0.20 | -0.05 | 0.07 | 1.702 | 1.096 | 78.90 | 20.1 |
| 7.2 | 1.77 | 1.04 | 2.10 | 0.11 | -0.32 | -0.06 | 3.00 | 3.91 | 3.24 | -0.14 | -0.23 | -0.05 | 1.643 | 1.030 | 75.15 | 18.6 |
| 7.3 | 1.98 | 1.05 | 2.15 | 0.05 | -0.19 | 0.07 | 3.21 | 3.91 | 3.08 | -0.16 | -0.08 | 0.08 | 1.664 | 1.021 | 75.56 | 18.5 |
| 7.4 | 1.98 | 1.39 | 2.48 | -0.11 | -0.10 | 0.07 | 3.05 | 3.28 | 2.94 | 0.27 | -0.05 | 0.00 | 1.674 | 0.923 | 69.25 | 16.6 |
| 7.5 | 2.10 | 1.40 | 2.75 | -0.09 | -0.17 | 0.08 | 3.15 | 3.68 | 3.37 | -0.22 | -0.16 | -0.23 | 1.742 | 0.976 | 74.20 | 18.0 |
| 7.6 | 2.32 | 1.76 | 2.66 | -0.11 | -0.27 | 0.02 | 3.25 | 3.30 | 3.38 | -0.09 | -0.31 | -0.09 | 1.768 | 0.937 | 72.17 | 17.3 |
| 7.7 | 2.08 | 1.47 | 2.48 | -0.16 | -0.11 | 0.17 | 3.27 | 3.47 | 2.99 | 0.01 | -0.48 | -0.06 | 1.707 | 0.950 | 74.15 | 17.2 |
| 7.8 | 2.25 | 1.50 | 3.09 | -0.08 | -0.05 | 0.15 | 3.09 | 2.82 | 2.99 | -0.10 | -0.45 | -0.13 | 1.736 | 0.855 | 67.58 | 15.8 |
| 7.9 | 2.36 | 2.10 | 3.11 | -0.11 | 0.23 | 0.28 | 3.24 | 2.95 | 3.77 | -0.13 | -0.38 | 0.01 | 1.830 | 0.907 | 72.64 | 17.1 |
| 8.0 | 2.31 | 2.08 | 2.95 | -0.10 | 0.22 | 0.17 | 3.23 | 2.94 | 3.31 | -0.04 | -0.09 | 0.20 | 1.794 | 0.880 | 71.36 | 16.5 |
| 8.1 | 2.70 | 2.29 | 3.03 | -0.10 | 0.18 | 0.17 | 3.14 | 3.02 | 3.49 | -0.12 | -0.12 | 0.08 | 1.852 | 0.868 | 71.30 | 16.7 |
| 8.2 | 2.56 | 2.63 | 3.11 | -0.17 | 0.07 | 0.24 | 3.45 | 3.28 | 3.78 | -0.06 | 0.05 | 0.15 | 1.902 | 0.921 | 76.57 | 17.9 |
| 8.3 | 2.44 | 2.78 | 3.31 | -0.05 | -0.05 | 0.24 | 3.12 | 3.34 | 3.49 | -0.09 | 0.02 | 0.16 | 1.899 | 0.873 | 73.41 | 17.2 |
| 8.4 | 2.52 | 2.55 | 2.99 | -0.24 | 0.04 | 0.08 | 3.37 | 3.74 | 4.09 | -0.19 | -0.21 | 0.21 | 1.909 | 0.978 | 83.29 | 18.9 |
| 8.5 | 2.67 | 2.32 | 2.68 | -0.09 | 0.14 | 0.10 | 3.36 | 3.52 | 4.35 | -0.11 | -0.18 | 0.24 | 1.884 | 0.993 | 85.59 | 19.0 |
| 8.6 | 2.58 | 2.60 | 2.74 | -0.25 | 0.13 | 0.04 | 3.37 | 4.10 | 4.42 | -0.31 | -0.01 | 0.24 | 1.924 | 1.030 | 89.82 | 19.8 |
| 8.7 | 2.89 | 2.44 | 2.97 | 0.00 | 0.33 | -0.06 | 3.40 | 3.78 | 4.62 | -0.43 | 0.03 | 0.14 | 1.946 | 1.011 | 89.11 | 19.7 |
| 8.8 | 3.09 | 2.42 | 2.26 | 0.11 | 0.16 | 0.03 | 3.68 | 3.81 | 4.57 | -0.20 | 0.27 | 0.07 | 1.919 | 1.047 | 93.35 | 20.2 |
| 8.9 | 2.77 | 2.45 | 2.18 | 0.16 | 0.09 | 0.00 | 4.16 | 4.20 | 4.48 | -0.15 | 0.34 | 0.22 | 1.925 | 1.112 | 100.31 | 21.4 |
| 9.0 | 2.72 | 2.11 | 2.55 | 0.28 | -0.09 | -0.19 | 4.24 | 4.17 | 4.80 | -0.07 | 0.34 | 0.15 | 1.936 | 1.136 | 103.65 | 21.9 |
| 9.1 | 2.50 | 2.01 | 2.17 | 0.02 | -0.19 | -0.08 | 4.25 | 4.35 | 4.90 | -0.08 | 0.20 | -0.13 | 1.904 | 1.181 | 108.95 | 22.5 |
| 9.2 | 2.05 | 1.79 | 2.07 | 0.13 | -0.30 | 0.15 | 4.73 | 4.73 | 5.20 | -0.26 | 0.16 | -0.03 | 1.902 | 1.285 | 119.80 | 24.5 |
| 9.3 | 2.26 | 1.64 | 1.33 | 0.17 | -0.32 | 0.07 | 4.24 | 4.15 | 5.12 | 0.07 | 0.07 | 0.30 | 1.813 | 1.242 | 117.04 | 23.4 |
| 9.4 | 2.24 | 1.93 | 1.29 | 0.06 | -0.26 | 0.04 | 4.71 | 4.31 | 5.01 | 0.15 | -0.24 | -0.12 | 1.849 | 1.265 | 120.49 | 24.0 |
| 9.5 | 1.65 | 1.77 | 0.96 | -0.09 | -0.09 | 0.03 | 4.84 | 4.34 | 4.95 | 0.14 | 0.23 | 0.10 | 1.788 | 1.318 | 126.89 | 24.8 |
| 9.6 | 1.52 | 1.44 | 0.58 | -0.23 | -0.38 | 0.13 | 4.29 | 4.34 | 4.54 | -0.12 | 0.05 | 0.08 | 1.692 | 1.297 | 126.21 | 24.5 |
| 9.7 | 1.70 | 1.43 | 0.38 | -0.07 | -0.29 | -0.05 | 4.37 | 4.07 | 4.32 | -0.09 | -0.13 | 0.25 | 1.670 | 1.272 | 125.10 | 24.0 |
| 9.8 | 1.33 | 1.27 | 0.50 | 0.02 | -0.13 | 0.03 | 4.49 | 4.51 | 4.06 | -0.05 | -0.15 | 0.03 | 1.660 | 1.311 | 130.26 | 24.7 |
| 9.9 | 1.48 | 1.22 | 0.45 | -0.14 | -0.24 | 0.01 | 4.52 | 4.61 | 4.04 | -0.02 | -0.01 | 0.04 | 1.667 | 1.316 | 132.07 | 24.9 |
| 10.0 | 1.13 | 0.86 | 0.35 | 0.01 | -0.35 | 0.17 | 4.50 | 4.45 | 3.73 | -0.21 | -0.33 | 0.00 | 1.594 | 1.327 | 134.46 | 25.1 |
| 10.1 | 0.82 | 0.94 | 0.65 | 0.05 | -0.04 | 0.16 | 4.40 | 4.19 | 3.69 | -0.17 | -0.34 | 0.34 | 1.577 | 1.298 | 132.86 | 24.2 |
| 10.2 | 0.84 | 0.50 | 0.36 | -0.08 | 0.00 | 0.03 | 3.97 | 4.34 | 3.74 | -0.15 | -0.29 | 0.23 | 1.520 | 1.321 | 136.55 | 24.9 |
| 10.3 | 0.88 | 0.52 | 0.29 | 0.06 | 0.12 | -0.03 | 4.10 | 4.25 | 3.33 | -0.19 | -0.29 | 0.14 | 1.500 | 1.298 | 135.48 | 24.4 |
| 10.4 | 0.91 | 0.29 | 0.57 | -0.10 | 0.15 | -0.11 | 4.35 | 4.10 | 3.59 | -0.10 | -0.16 | 0.26 | 1.524 | 1.317 | 138.87 | 24.8 |
| 10.5 | 0.38 | 0.17 | 0.09 | -0.02 | 0.15 | -0.17 | 4.26 | 3.84 | 3.48 | -0.22 | -0.01 | 0.12 | 1.428 | 1.351 | 143.79 | 26.0 |
| 10.6 | 0.42 | 0.51 | 0.28 | 0.12 | -0.06 | -0.05 | 4.38 | 3.85 | 3.33 | -0.21 | -0.15 | -0.05 | 1.462 | 1.317 | 141.52 | 25.0 |
| 10.7 | 0.21 | 0.01 | 0.17 | -0.05 | 0.16 | -0.01 | 4.35 | 4.34 | 3.45 | -0.28 | -0.17 | 0.17 | 1.445 | 1.399 | 151.76 | 27.1 |
| 10.8 | -0.26 | -0.14 | 0.18 | 0.29 | 0.11 | -0.05 | 3.88 | 3.79 | 3.18 | -0.26 | -0.06 | 0.05 | 1.331 | 1.358 | 148.60 | 26.7 |
| 10.9 | -0.27 | -0.26 | 0.27 | 0.14 | 0.09 | 0.10 | 3.70 | 3.82 | 3.29 | -0.12 | 0.01 | 0.08 | 1.326 | 1.358 | 150.00 | 26.8 |
| 11.0 | -0.14 | -0.29 | 0.09 | 0.14 | 0.16 | -0.07 | 3.42 | 3.32 | 2.89 | -0.10 | -0.02 | 0.28 | 1.245 | 1.290 | 143.80 | 25.6 |
| 11.1 | -0.18 | -0.17 | 0.32 | 0.19 | 0.12 | -0.04 | 3.47 | 3.48 | 2.84 | -0.14 | 0.16 | 0.16 | 1.276 | 1.280 | 143.99 | 25.0 |
| 11.2 | -0.36 | -0.19 | 0.20 | 0.19 | -0.02 | -0.19 | 3.38 | 3.29 | 2.87 | -0.12 | 0.03 | 0.16 | 1.239 | 1.285 | 145.85 | 25.5 |
| 11.3 | -0.25 | -0.64 | 0.04 | 0.34 | -0.04 | -0.14 | 3.05 | 3.31 | 2.66 | -0.03 | 0.07 | 0.11 | 1.169 | 1.285 | 147.17 | 26.4 |
| 11.4 | -0.26 | -0.51 | 0.30 | 0.11 | -0.10 | -0.22 | 2.91 | 2.87 | 2.59 | 0.06 | 0.16 | 0.00 | 1.150 | 1.215 | 140.37 | 24.7 |
| 11.5 | -0.13 | -0.37 | 0.16 | 0.18 | -0.21 | -0.10 | 2.77 | 2.69 | 2.79 | -0.12 | -0.03 | -0.04 | 1.148 | 1.197 | 139.54 | 24.3 |
| 11.6 | -0.07 | -0.35 | 0.22 | 0.17 | -0.08 | -0.09 | 2.95 | 2.67 | 2.67 | 0.02 | -0.18 | 0.07 | 1.161 | 1.191 | 139.98 | 23.8 |
| 11.7 | -0.26 | -0.20 | 0.13 | 0.27 | 0.01 | -0.15 | 2.72 | 2.35 | 2.67 | -0.04 | -0.04 | 0.08 | 1.111 | 1.160 | 137.59 | 23.5 |
| 11.8 | -0.04 | -0.23 | 0.06 | 0.16 | -0.04 | -0.24 | 2.74 | 2.55 | 2.65 | 0.10 | 0.11 | -0.03 | 1.137 | 1.165 | 139.39 | 23.5 |
| 11.9 | -0.34 | -0.21 | 0.11 | 0.16 | -0.16 | -0.17 | 2.77 | 2.40 | 2.57 | 0.16 | -0.03 | -0.08 | 1.103 | 1.168 | 140.93 | 24.0 |
| 12.0 | -0.32 | -0.09 | 0.00 | 0.05 | -0.13 | -0.04 | 2.65 | 2.42 | 2.52 | 0.09 | -0.02 | -0.05 | 1.095 | 1.156 | 140.59 | 23.5 |
| 12.1 | -0.44 | -0.23 | 0.15 | 0.11 | -0.15 | -0.15 | 2.41 | 2.39 | 2.49 | 0.07 | -0.20 | -0.05 | 1.064 | 1.141 | 139.97 | 23.9 |
| 12.2 | -0.25 | -0.17 | 0.03 | 0.10 | -0.05 | -0.03 | 2.27 | 2.17 | 2.41 | 0.17 | -0.13 | -0.07 | 1.038 | 1.100 | 136.00 | 22.8 |
| 12.3 | -0.31 | -0.17 | -0.05 | -0.02 | -0.09 | -0.09 | 2.18 | 2.15 | 2.21 | 0.13 | -0.12 | -0.17 | 1.001 | 1.088 | 135.59 | 22.9 |
| 12.4 | -0.24 | -0.05 | 0.01 | -0.05 | -0.09 | 0.05 | 2.13 | 2.03 | 2.16 | 0.05 | -0.18 | 0.01 | 1.004 | 1.049 | 131.87 | 21.6 |
| 12.5 | -0.25 | -0.10 | -0.07 | 0.01 | 0.03 | -0.01 | 2.03 | 2.05 | 2.13 | 0.00 | -0.13 | -0.05 | 0.985 | 1.052 | 133.31 | 22.0 |
| 12.6 | -0.23 | -0.09 | 0.01 | 0.02 | -0.02 | -0.03 | 2.02 | 1.95 | 2.08 | 0.03 | -0.12 | -0.06 | 0.978 | 1.030 | 131.57 | 21.4 |
| 12.7 | -0.11 | -0.05 | 0.04 | 0.07 | -0.01 | 0.07 | 1.80 | 1.96 | 2.04 | 0.05 | -0.12 | -0.12 | 0.974 | 0.993 | 127.79 | 20.3 |
| 12.8 | -0.01 | -0.13 | 0.01 | -0.05 | 0.02 | 0.10 | 1.94 | 2.04 | 2.06 | 0.01 | -0.08 | 0.01 | 0.993 | 1.015 | 131.74 | 20.6 |
| 12.9 | 0.00 | 0.10 | 0.10 | 0.00 | -0.01 | -0.04 | 1.86 | 1.81 | 1.97 | -0.06 | -0.11 | 0.05 | 0.987 | 0.953 | 124.63 | 18.7 |
| 13.0 | -0.08 | -0.02 | -0.05 | 0.02 | -0.02 | -0.04 | 1.82 | 1.89 | 1.84 | 0.04 | -0.11 | -0.06 | 0.950 | 0.975 | 128.40 | 20.1 |
| 13.1 | 0.00 | 0.11 | 0.22 | -0.02 | -0.04 | 0.08 | 1.75 | 1.80 | 1.72 | 0.06 | -0.14 | -0.06 | 0.967 | 0.909 | 120.64 | 17.6 |
| 13.2 | 0.08 | 0.03 | 0.13 | -0.08 | 0.00 | 0.04 | 1.64 | 1.70 | 1.74 | -0.04 | -0.16 | 0.10 | 0.942 | 0.898 | 120.10 | 17.8 |
| 13.3 | 0.13 | 0.13 | 0.14 | -0.04 | 0.08 | -0.06 | 1.77 | 1.84 | 1.79 | -0.06 | -0.12 | 0.04 | 0.984 | 0.914 | 123.24 | 17.5 |
| 13.4 | 0.04 | 0.03 | 0.13 | 0.05 | 0.04 | -0.06 | 1.62 | 1.64 | 1.66 | -0.11 | -0.09 | 0.00 | 0.925 | 0.886 | 120.40 | 17.6 |
| 13.5 | 0.16 | 0.05 | 0.19 | 0.08 | 0.07 | -0.03 | 1.57 | 1.69 | 1.61 | -0.02 | -0.08 | 0.00 | 0.938 | 0.864 | 118.24 | 16.7 |
| 13.6 | 0.10 | 0.01 | 0.17 | 0.06 | 0.11 | 0.05 | 1.62 | 1.64 | 1.65 | -0.09 | -0.15 | -0.04 | 0.930 | 0.879 | 121.21 | 17.3 |
| 13.7 | 0.11 | 0.08 | 0.16 | 0.10 | 0.10 | 0.02 | 1.54 | 1.50 | 1.72 | 0.01 | -0.13 | 0.05 | 0.924 | 0.858 | 119.12 | 16.7 |
| 13.8 | 0.27 | 0.13 | 0.17 | 0.08 | 0.07 | 0.01 | 1.53 | 1.44 | 1.55 | 0.03 | -0.07 | 0.06 | 0.923 | 0.815 | 114.04 | 15.4 |
| 14.0 | 0.25 | 0.30 | 0.25 | 0.07 | 0.09 | -0.01 | 1.53 | 1.42 | 1.60 | 0.00 | -0.03 | -0.03 | 0.951 | 0.797 | 113.07 | 14.4 |
| 14.5 | 0.32 | 0.33 | 0.28 | -0.01 | 0.08 | -0.02 | 1.41 | 1.47 | 1.30 | 0.03 | 0.00 | -0.04 | 0.931 | 0.747 | 109.76 | 13.2 |
| 15.0 | 0.49 | 0.42 | 0.58 | 0.02 | 0.03 | 0.00 | 1.29 | 1.40 | 1.21 | 0.00 | 0.00 | 0.01 | 0.972 | 0.670 | 101.80 | 10.4 |
| 15.5 | 0.68 | 0.56 | 0.64 | 0.02 | 0.01 | 0.00 | 1.31 | 1.35 | 1.20 | -0.01 | -0.04 | -0.02 | 1.015 | 0.634 | 99.58 | 9.0 |
| 16.0 | 0.77 | 0.66 | 0.78 | 0.01 | -0.01 | 0.01 | 1.29 | 1.23 | 1.09 | -0.02 | -0.03 | -0.01 | 1.036 | 0.579 | 93.98 | 7.5 |
| 16.5 | 0.70 | 0.57 | 0.78 | 0.02 | 0.06 | -0.02 | 1.34 | 1.33 | 1.14 | -0.01 | -0.02 | 0.04 | 1.031 | 0.616 | 103.01 | 8.5 |
| 17.0 | 0.80 | 0.68 | 0.93 | 0.01 | 0.02 | 0.00 | 1.37 | 1.34 | 1.31 | -0.01 | 0.03 | 0.04 | 1.087 | 0.618 | 106.43 | 8.3 |
| 17.5 | 0.80 | 0.75 | 0.99 | 0.03 | 0.00 | -0.02 | 1.26 | 1.28 | 1.34 | -0.04 | -0.04 | 0.10 | 1.094 | 0.591 | 104.81 | 7.6 |
| 18.0 | 0.89 | 0.72 | 0.97 | 0.02 | 0.00 | 0.00 | 1.39 | 1.31 | 1.32 | -0.04 | 0.00 | 0.06 | 1.108 | 0.605 | 110.30 | 7.9 |
| 18.5 | 0.83 | 0.75 | 0.85 | 0.00 | -0.01 | -0.04 | 1.38 | 1.28 | 1.42 | -0.01 | 0.04 | 0.04 | 1.094 | 0.623 | 116.79 | 8.3 |
| 19.0 | 0.67 | 0.69 | 0.76 | 0.04 | 0.01 | 0.01 | 1.49 | 1.37 | 1.32 | -0.01 | 0.02 | 0.08 | 1.065 | 0.653 | 125.80 | 9.2 |
| 19.5 | 0.63 | 0.64 | 0.75 | 0.06 | 0.06 | -0.09 | 1.53 | 1.38 | 1.46 | 0.03 | 0.03 | 0.06 | 1.067 | 0.683 | 134.92 | 10.0 |
| 20.0 | 0.56 | 0.63 | 0.68 | 0.01 | 0.01 | -0.06 | 1.32 | 1.29 | 1.45 | 0.00 | -0.01 | 0.00 | 1.029 | 0.658 | 133.42 | 9.6 |
| 20.5 | 0.63 | 0.67 | 0.61 | 0.00 | 0.02 | -0.09 | 1.28 | 1.21 | 1.33 | 0.00 | 0.02 | -0.06 | 1.015 | 0.626 | 130.12 | 8.8 |
| 21.0 | 0.61 | 0.62 | 0.69 | -0.01 | 0.03 | -0.03 | 1.24 | 1.25 | 1.22 | 0.00 | 0.00 | 0.03 | 1.008 | 0.614 | 130.63 | 8.6 |
| 21.5 | 0.76 | 0.71 | 0.82 | 0.05 | 0.03 | -0.06 | 1.35 | 1.26 | 1.33 | -0.02 | -0.02 | 0.01 | 1.067 | 0.613 | 133.61 | 8.2 |
| 22.0 | 0.61 | 0.70 | 0.66 | 0.00 | 0.04 | -0.10 | 1.57 | 1.40 | 1.52 | 0.01 | 0.04 | 0.02 | 1.071 | 0.699 | 155.80 | 10.4 |
| 22.5 | 0.38 | 0.67 | 0.54 | 0.04 | 0.06 | -0.22 | 1.38 | 1.46 | 1.53 | 0.09 | 0.05 | -0.07 | 1.020 | 0.714 | 162.85 | 11.5 |
| 23.0 | 0.29 | 0.37 | 0.36 | -0.03 | 0.06 | -0.01 | 1.24 | 1.31 | 1.42 | 0.06 | 0.02 | -0.11 | 0.925 | 0.716 | 166.88 | 12.3 |
| 23.5 | 0.43 | 0.49 | 0.50 | -0.05 | 0.09 | 0.08 | 1.17 | 1.28 | 1.27 | -0.05 | 0.06 | -0.17 | 0.950 | 0.654 | 155.65 | 10.2 |
| 24.0 | 0.60 | 0.68 | 0.87 | 0.04 | 0.01 | 0.18 | 1.32 | 1.25 | 1.27 | 0.06 | 0.14 | -0.02 | 1.044 | 0.613 | 149.14 | 8.4 |
| 24.5 | 0.37 | 0.11 | -0.13 | 0.04 | -0.39 | 0.02 | 1.60 | 1.81 | 1.68 | 0.08 | -0.01 | -0.09 | 0.952 | 0.890 | 221.06 | 18.0 |
| 25.0 | -0.16 | -0.24 | 0.33 | 0.00 | -0.22 | 0.22 | 1.50 | 1.85 | 1.37 | 0.25 | -0.03 | 0.13 | 0.881 | 0.894 | 226.47 | 19.5 |

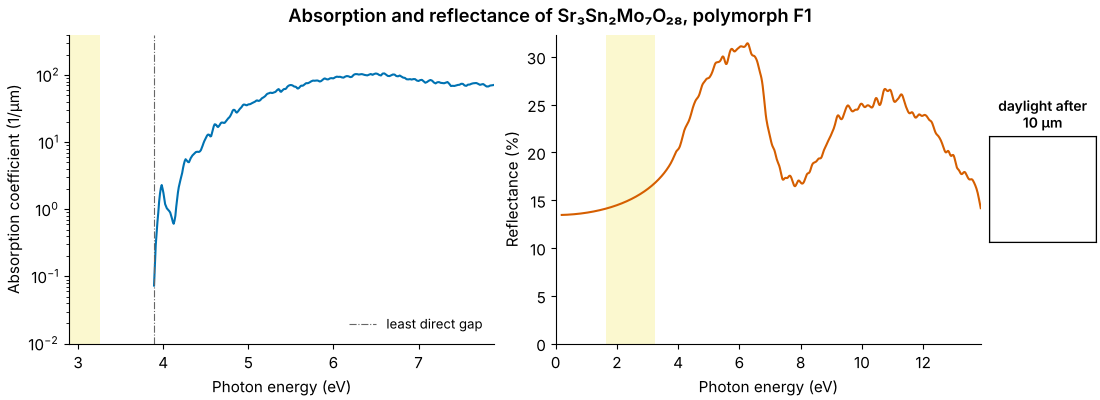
Ordering F1-1 (P1). The absorption coefficient of the mean permittivity (left), and the reflectance face on as a mean over polarisations, smoothed by 0.05 eV (middle), moved up by 1.05 eV to HSE06's gap. Yellow marks the visible range. The square is the colour of daylight after 10 µm of the crystal, with no loss to reflection.

Daylight that has passed 10 µm of the crystal has the CIELAB coordinates L* 100, a* 0, b* 0, which is colourless. With no shift it has L* 100, a* -8, b* 14, which is pale yellow-green. Daylight and the eye are the CIE's standards, D65 and the observer of 1931. Excitons, which are left out, absorb below the gap, and so could colour it.

These are the most prominent peaks of the mean ε₂ between bands below 14 eV, after smoothing by 0.1 eV. The shares are those of the transitions within 0.25 eV of each, by the shells on which they start and end.

| Energy (eV) | ε₂ | Largest shares |
| --- | --- | --- |
| 5.90 | 7.41 | O p → Mo d 60% and O p → O p 27% |
| 9.22 | 4.60 | O p → Mo d 46% and O p → O p 21% |

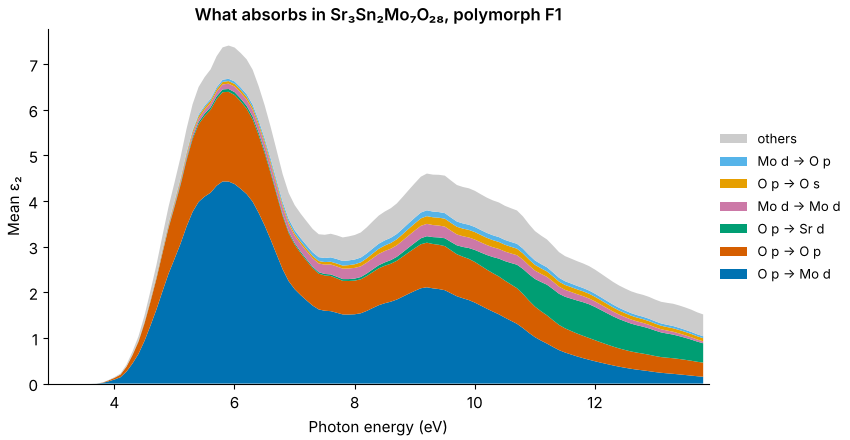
Ordering F1-1 (P1). The mean ε₂, moved up by 1.05 eV to HSE06's gap, smoothed by 0.1 eV and split by the shells on which its transitions start and end. The shares are those at the coarser mesh's points, by the states' weights in the atoms' spheres.

#### Energy loss and films

A fast electron loses energy in proportion to −Im(1/ε), which peaks at a plasmon, where ε₁ passes through zero. A peak at which ε₁ stays far from zero comes from transitions between bands, and the main plasmon can lie above the range shown. Local fields, which are left out, move such peaks, and transitions above 30 eV count here only by their static part. The curve is highest near the end of its range, and isn't reliable there, since local fields can damp such a rise strongly and the calculated bands are running out.

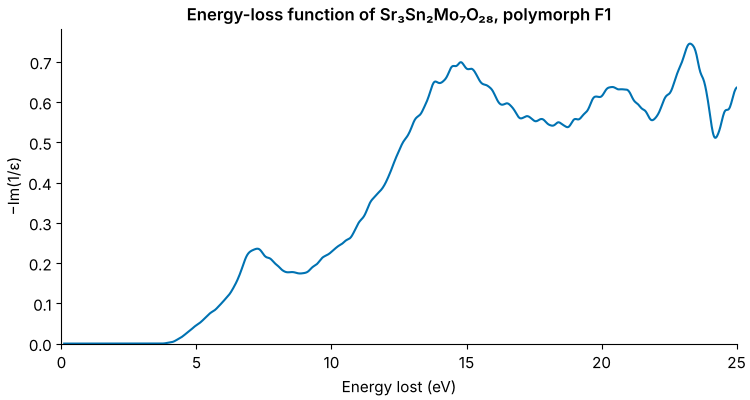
Ordering F1-1 (P1). The loss function of the mean permittivity, as fast electrons would see it at small angles, moved up by 1.05 eV to HSE06's gap, smoothed by 0.1 eV.

| Peak (eV) | −Im(1/ε) | ε₁ there | ε₂ there |
| --- | --- | --- | --- |
| 14.78 | 0.70 | 0.39 | 1.24 |
| 20.40 | 0.64 | 0.59 | 1.29 |
| 23.28 | 0.74 | 0.39 | 1.23 |

A free-standing film of thickness d passes the share |(1 − r²) e^(iδ) / (1 − r² e^(2iδ))|² of the light, with r = (√ε − 1)/(√ε + 1) and δ = 2π √ε d/λ. The table gives it in %, for the mean permittivity.

| Wavelength (nm) | 50 nm | 200 nm | 1000 nm |
| --- | --- | --- | --- |
| 193 | 0.4 | 0.0 | 0.0 |
| 248 | 8.7 | 0.0 | 0.0 |
| 355 | 58.4 | 67.0 | 72.5 |
| 405 | 53.4 | 59.5 | 56.0 |
| 486 | 54.3 | 89.4 | 57.1 |
| 589 | 59.1 | 55.6 | 57.8 |
| 656 | 62.6 | 61.4 | 74.3 |
| 1064 | 78.9 | 82.4 | 93.6 |
| 1550 | 88.3 | 58.7 | 79.6 |
| 2500 | 95.1 | 63.9 | 71.1 |

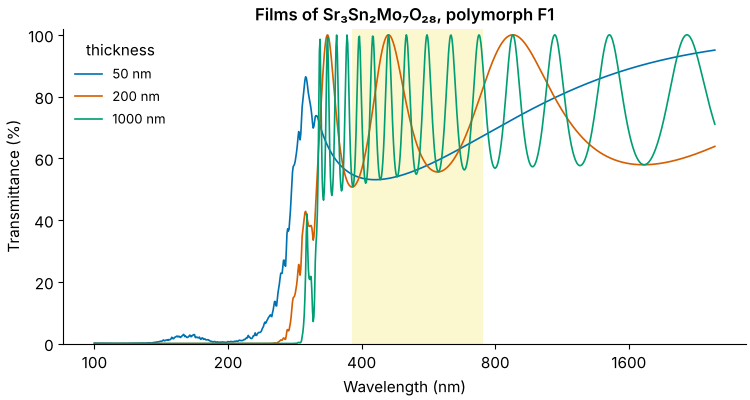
Ordering F1-1 (P1). The transmittance of free-standing films of fine grains, with their interference fringes, moved up by 1.05 eV to HSE06's gap. Yellow marks the visible range.

#### Refractive index

Under the gap the principal indices are the roots of the tensor's eigenvalues, and the birefringence is the greatest less the least. The lattice's part, which lowers the index in the infrared, is left out.

| Wavelength (nm) | Least | Middle | Greatest | Mean | Birefringence |
| --- | --- | --- | --- | --- | --- |
| 355 | 2.387 | 2.466 | 2.491 | 2.448 | 0.104 |
| 405 | 2.300 | 2.371 | 2.393 | 2.355 | 0.093 |
| 486 | 2.232 | 2.295 | 2.317 | 2.281 | 0.085 |
| 589 | 2.191 | 2.249 | 2.270 | 2.237 | 0.079 |
| 656 | 2.175 | 2.232 | 2.253 | 2.220 | 0.077 |
| 1064 | 2.138 | 2.191 | 2.211 | 2.180 | 0.073 |
| 1550 | 2.127 | 2.179 | 2.199 | 2.168 | 0.072 |
| 2500 | 2.121 | 2.172 | 2.192 | 2.162 | 0.071 |
| 5000 | 2.119 | 2.169 | 2.189 | 2.159 | 0.070 |

The Abbe number is (n₅₈₉ − 1)/(n₄₈₆ − n₆₅₆) = 1.2368/0.06140 = 20. Infrared phonons and excitons, which are missing, would both lower it.

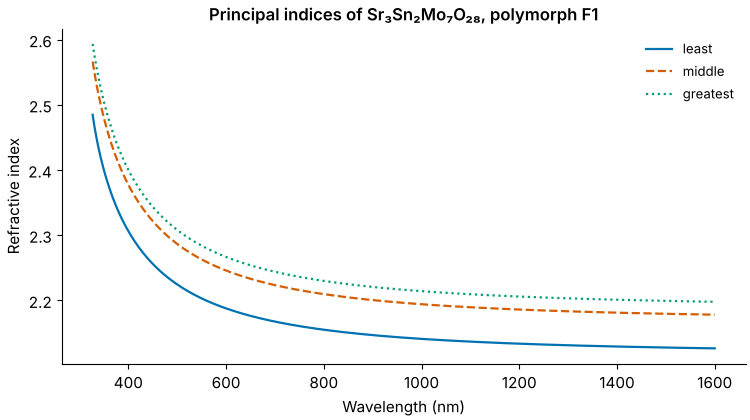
Ordering F1-1 (P1). The three principal refractive indices where the crystal doesn't absorb by direct transitions, moved up by 1.05 eV to HSE06's gap. The lattice's part is left out.

Up to 2.92 eV the mean permittivity fits Sellmeier's form n² = 2.4141 + 2.2439 λ²/(λ² − 0.04639), with λ in µm, and misses by 3.0e-04 as a root mean square. From it come the group index, n − λ dn/dλ, and the dispersion of the group velocity, λ³/(2πc²) d²n/dλ². The lattice's part, which turns the dispersion negative in the infrared, is left out.

| Wavelength (nm) | Index | Group index | Dispersion (fs²/mm) |
| --- | --- | --- | --- |
| 486 | 2.282 | 2.581 | 990 |
| 589 | 2.237 | 2.416 | 659 |
| 656 | 2.220 | 2.357 | 544 |
| 1064 | 2.180 | 2.226 | 272 |
| 1550 | 2.168 | 2.189 | 175 |
| 2500 | 2.162 | 2.170 | 105 |

#### Excitons

The gap is indirect, so this is the exciton between the two band edges, and not the one that light makes directly. The band structure's run gave the edges' curvatures along x, y and z, as inverse masses in units of the free electron's: 0.178, 0.320, 0.005 for holes and 0.163, 0.588, 0.131 for electrons. Their means are 0.168 and 0.294, so the reduced mass is μ = 1/(0.168 + 0.294) = 2.166. With the electronic permittivity ε = 4.66, the hydrogen model binds an exciton by 13.606 eV × μ/ε² = 1358 meV, at a radius of 0.529 Å × ε/μ = 1.1 Å. That radius is under 8 Å, the least at which the model is trusted here, so the number only says that the exciton is tightly bound.

#### As a solar absorber

A film of thickness d with a mirror behind it absorbs the share 1 − exp(−2αd) of each energy in the standard spectrum AM1.5G (ASTM G173, 1000 W/m²), which gives its short-circuit current J. Its dark current is taken as the emission of a perfect absorber with its gap of 3.8573 eV, without spin–orbit coupling, at 300 K: J₀ = 2πq (kT)³ (x² + 2x + 2) exp(−x)/(h³c²) = 9.79e-59 mA/cm², with q the electron's charge and x the gap over kT. So a weak edge lowers the current, and isn't allowed to raise the open-circuit voltage, V = kT ln(J/J₀ + 1)/q. The efficiency is the greatest power on the diode's curve, J × V × the fill factor, over the sunlight's. All the sunlight above the gap would give 0.0 mA/cm² and 0.2%, which is Shockley and Queisser's limit. Defects, reflection and transport are left out.

| Thickness (nm) | J (mA/cm²) | Share of the light above the gap (%) | V (V) | Fill factor | Efficiency (%) |
| --- | --- | --- | --- | --- | --- |
| 50 | 0.00 | 6 | 3.301 | 0.954 | 0.0 |
| 100 | 0.01 | 11 | 3.317 | 0.955 | 0.0 |
| 200 | 0.01 | 19 | 3.332 | 0.955 | 0.0 |
| 500 | 0.02 | 35 | 3.347 | 0.955 | 0.1 |
| 1000 | 0.02 | 46 | 3.354 | 0.955 | 0.1 |
| 2000 | 0.03 | 55 | 3.359 | 0.955 | 0.1 |
| 5000 | 0.03 | 62 | 3.362 | 0.955 | 0.1 |

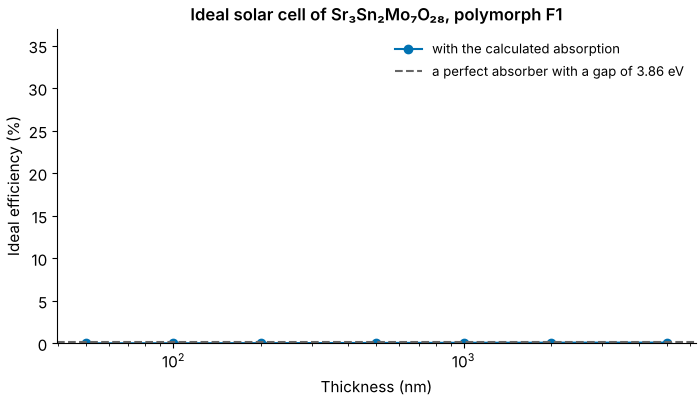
Ordering F1-1 (P1). An ideal solar cell's efficiency against the film's thickness, with two passes of the light and a perfect absorber's dark current.

#### Error bars

Each value was found again from the coarser mesh's spectrum, and with the gap raised by its own error bar. Its error bar is the root of the sum of the two changes' squares. That covers the sampling of the Brillouin zone alone. The last column has each value with r²SCAN+rVV10's own gap, and so shows how much it hangs on the functional. Neither covers excitons, local fields or the lattice's motion.

|  | Finer mesh | Coarser mesh | Gap raised by its error bar | ± | With no shift |
| --- | --- | --- | --- | --- | --- |
| Mean electronic permittivity after the shift | 4.658 | 4.668 | 4.657 | 0.011 | 5.235 |
| Least principal permittivity | 4.484 | 4.487 | 4.484 | 0.003 | 5.020 |
| Greatest principal permittivity | 4.787 | 4.788 | 4.787 | 0.001 | 5.394 |
| Mean index at 589 nm | 2.2368 | 2.2395 | 2.2366 | 0.0028 | 2.4329 |
| Birefringence at 589 nm without local fields | 0.0793 | 0.0786 | 0.0793 | 0.0007 | 0.0993 |
| Abbe number | 20.1 | 20.1 | 20.2 | 0.0 | 10.7 |
| Energy at which absorption first reaches 1 per µm (eV) | 3.945 | 3.968 | 3.945 | 0.023 | 2.904 |
| Absorption 0.5 eV above the least direct gap (1/µm) | 7.18 | 6.19 | 7.19 | 0.99 | 5.46 |
| Absorption 1 eV above the least direct gap (1/µm) | 30.37 | 27.92 | 30.42 | 2.45 | 24.22 |
| Ideal solar efficiency of a 500 nm film (%) | 0.05 | 0.04 | 0.05 | 0.01 | 4.60 |
| Ideal solar efficiency of a 2 µm film (%) | 0.08 | 0.08 | 0.08 | 0.01 | 5.99 |
| Solar limit of a perfect absorber with the same gap (%) | 0.15 | 0.15 | 0.15 | 0.00 | 7.05 |
| Reflectance at 589 nm (%) | 14.60 | 14.64 | 14.60 | 0.04 | 17.42 |

The error bar of HSE06's gaps is the 0.0010 eV between its two meshes, and covers the mesh alone.

### Ordering F1-2 (P1)

#### Set-up

The cell has 40 atoms, and these vectors in Å, which fix the axes x, y and z and all fractional coordinates: a₁ = (7.3941, -0.0063, -0.0145); a₂ = (1.0679, 7.3961, 0.0190); a₃ = (1.2179, 2.9522, 9.2994). The ground state is that of r²SCAN+rVV10 in VASP, at 600 eV on a 3×3×2 mesh, with 324 valence electrons.

```
       N       E                     dE             d eps       ncg     rms          rms(c)
DAV:   1    -0.549038127792E+03   -0.54904E+03   -0.76142E+00  6752   0.214E+01    0.136E+01
DAV:   2    -0.548878263364E+03    0.15986E+00   -0.18101E+00  7528   0.124E+01    0.111E+01
DAV:   3    -0.548860326233E+03    0.17937E-01   -0.28697E-01  7616   0.510E+00    0.594E+00
DAV:   4    -0.548848832142E+03    0.11494E-01   -0.10546E-01  7448   0.328E+00    0.293E+00
DAV:   5    -0.548846853901E+03    0.19782E-02   -0.22140E-02  7720   0.147E+00    0.473E-01
DAV:   6    -0.548847037900E+03   -0.18400E-03   -0.37264E-03  7688   0.334E-01    0.469E-01
DAV:   7    -0.548847107253E+03   -0.69353E-04   -0.50782E-04  7272   0.170E-01    0.179E-01
DAV:   8    -0.548847082207E+03    0.25046E-04   -0.75575E-05  4648   0.107E-01    0.886E-02
DAV:   9    -0.548847078139E+03    0.40685E-05   -0.56238E-05  4280   0.623E-02
   1 F= -.54884708E+03 E0= -.54884708E+03  d E =-.102202E-46
```

Its density was then held while many empty bands were found on other meshes. ε₂ is the sum of the squared dipoles of all the vertical transitions at each energy, integrated by tetrahedra, and ε₁ follows from it by the Kramers–Kronig relation. This treats electrons and holes as independent, so it has no excitons, no local fields and no transitions that need a phonon. These are the optical run's main settings.

```
ENCUT = 600
NBANDS = 314
ISMEAR = -5
SIGMA = 0.03
METAGGA = R2SCAN
LUSE_VDW = True
BPARAM = 11.95
CPARAM = 0.0093
ICHARG = 11
LOPTICS = True
OMEGAMAX = 120
NEDOS = 12001
CSHIFT = 1e-06
```

#### Convergence

On the 2×3×2 mesh VASP's real part begins with the static tensor:

```
  frequency dependent      REAL DIELECTRIC FUNCTION (independent particle, no local field effects) density-density
     E(ev)        X           Y           Z          XY          YZ          ZX
    0.000000    5.473690    5.608672    5.101299    0.096244   -0.035615    0.081146
```

On the 3×4×3 mesh VASP's real part begins with the static tensor:

```
  frequency dependent      REAL DIELECTRIC FUNCTION (independent particle, no local field effects) density-density
     E(ev)        X           Y           Z          XY          YZ          ZX
    0.000000    5.439394    5.603794    5.098170    0.096074   -0.034795    0.078581
```

| Mesh | Distinct points | Bands | Complete to (eV) | Least direct gap (eV) | ε₁(0) along x | Along y | Along z | Mean |
| --- | --- | --- | --- | --- | --- | --- | --- | --- |
| 2×3×2 | 8 | 320 | 24.8 | 2.557 | 5.474 | 5.609 | 5.101 | 5.395 |
| 3×4×3 | 19 | 320 | 24.66 | 2.566 | 5.439 | 5.604 | 5.098 | 5.380 |

A run is complete up to its top band's lowest level, measured from the valence top. VASP rounds the number of bands up to suit its processors, so two meshes can have unlike numbers. The finer mesh is the one used from here on. As a check, the static limit was also summed directly from the dipoles at the mesh's points, as ε = 1 + (8π e²/V) Σ w r²/ΔE, where r² is the squared dipole as a mean over x, y and z, with e² = 14.400 eV Å, V = 508.30 Å³ and w each point's weight with its spins. That gives 5.376, against 5.380 from VASP. Up to 22 eV, where both runs are complete, this sum is 5.163 on the coarser mesh and 5.152 on the finer. The table shows how this sum and the oscillator strengths build up with the transitions' energy.

| Up to (eV) | ε₁(0) so far | Electrons' worth of strength |
| --- | --- | --- |
| 3 | 1.011 | 0.04 |
| 4 | 1.473 | 2.30 |
| 5 | 2.411 | 9.34 |
| 6 | 3.082 | 16.65 |
| 7 | 3.411 | 21.74 |
| 8 | 3.730 | 28.39 |
| 9 | 4.057 | 37.09 |
| 10 | 4.323 | 45.88 |
| 12 | 4.614 | 58.60 |
| 14 | 4.766 | 67.99 |
| 16 | 4.873 | 76.83 |
| 18 | 4.975 | 87.76 |
| 20 | 5.065 | 99.72 |
| 22 | 5.152 | 113.88 |
| 24 | 5.234 | 129.90 |
| 26 | 5.295 | 143.78 |
| 28 | 5.314 | 149.01 |
| 30 | 5.324 | 151.83 |
| all | 5.376 | 183.29 |

A complete set of bands would give about the cell's 324 electrons, so 141 are missing, all in transitions above 24.66 eV. One electron's strength at the energy ΔE adds (4π e² ħ²/mV)/ΔE² = 2.71 eV²/ΔE² to the static permittivity. So the permittivity here is too low, by at most 141 × 2.71/24.66² = 0.63, and by less as far as those transitions lie higher.

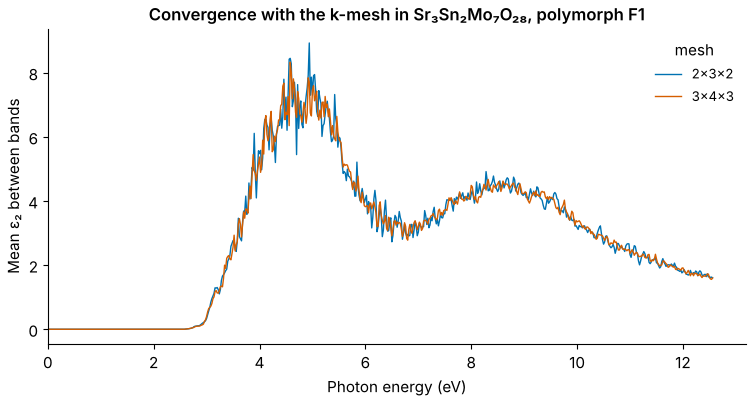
Ordering F1-2 (P1). The mean ε₂ of transitions between bands on each k-mesh, as calculated, with no shift and no further smoothing.

#### The gap

The band edges were sought on the finer mesh and in a further run at the held density, at Γ and at the band edges' own points. These are VASP's levels in eV round the gap, where the edges and the least direct gap lie.

```
 k-point     1 :       0.0000    0.0000    0.3333
  band No.  band energies     occupation
    161       3.1879      2.00000
    162       3.5016      2.00000
    163       6.0680      0.00000
    164       6.1695      0.00000
```

So r²SCAN+rVV10 has the valence top at (0, 0, 0.333) and the conduction bottom at (0, 0, 0.333), and its gap is 6.0680 − 3.5016 = 2.566 eV. The least direct gap is 2.566 eV, at (0, 0, 0.333).

A semilocal functional tends to make gaps too narrow, so the levels were calculated again in the hybrid HSE06. A gap needs fewer k-points than a spectrum does. It was run at 500 eV on a 3×3×2 mesh, with the band edges' own points added at no weight where the mesh lacks them. r²SCAN was run first with the same settings and no rVV10, to give the starting orbitals and a gap to compare with.

```
 k-point     6 :       0.0000    0.0000    0.5000
  band No.  band energies     occupation
    161       3.1960      2.00000
    162       3.5239      2.00000
    163       6.0862      0.00000
    164       6.1875      0.00000
```

Its gap is 6.0862 − 3.5239 = 2.562 eV, and its least direct gap among these few points 2.562 eV. The hybrid then took these settings and cycles.

```
ENCUT = 500
NBANDS = 188
GGA = PE
LHFCALC = True
HFSCREEN = 0.20787
PRECFOCK = Fast
```

```
       N       E                     dE             d eps       ncg     rms          rms(c)
DAV:   1    -0.403825827377E+03   -0.40383E+03   -0.59062E+00  7264   0.153E+01    0.492E+00
DAV:   2    -0.403851741181E+03   -0.25914E-01   -0.62414E-01  8048   0.569E+00    0.570E+00
DAV:   3    -0.403824006761E+03    0.27734E-01   -0.11117E-01  7536   0.173E+00    0.594E+00
DAV:   4    -0.403821669680E+03    0.23371E-02   -0.32261E-02  7240   0.103E+00    0.514E+00
DAV:   5    -0.403818683494E+03    0.29862E-02   -0.99481E-03  5832   0.607E-01    0.415E+00
DAV:   6    -0.403817763620E+03    0.91987E-03   -0.26974E-03  3380   0.498E-01    0.316E+00
DAV:   7    -0.403817373969E+03    0.38965E-03   -0.11771E-03  2980   0.554E-01
   1 F= -.40381737E+03 E0= -.40381737E+03  d E =-.300884E-29
```

These are its levels at every point that was run.

```
 k-point     1 :       0.0000    0.0000    0.0000
  band No.  band energies     occupation
    161       2.5145      2.00000
    162       2.7387      2.00000
    163       6.3618      0.00000
    164       6.4714      0.00000
 k-point     2 :       0.3333    0.0000    0.0000
  band No.  band energies     occupation
    161       2.4847      2.00000
    162       2.6832      2.00000
    163       6.4810      0.00000
    164       6.6928      0.00000
 k-point     3 :       0.0000    0.3333    0.0000
  band No.  band energies     occupation
    161       2.5286      2.00000
    162       2.6529      2.00000
    163       6.4525      0.00000
    164       6.5915      0.00000
 k-point     4 :       0.3333    0.3333    0.0000
  band No.  band energies     occupation
    161       2.4855      2.00000
    162       2.6339      2.00000
    163       6.5292      0.00000
    164       6.7868      0.00000
 k-point     5 :      -0.3333    0.3333    0.0000
  band No.  band energies     occupation
    161       2.4498      2.00000
    162       2.5997      2.00000
    163       6.5639      0.00000
    164       6.7522      0.00000
 k-point     6 :       0.0000    0.0000    0.5000
  band No.  band energies     occupation
    161       2.4791      2.00000
    162       2.7792      2.00000
    163       6.3553      0.00000
    164       6.4661      0.00000
 k-point     7 :       0.3333    0.0000    0.5000
  band No.  band energies     occupation
    161       2.4802      2.00000
    162       2.6794      2.00000
    163       6.4893      0.00000
    164       6.6845      0.00000
 k-point     8 :       0.0000    0.3333    0.5000
  band No.  band energies     occupation
    161       2.5109      2.00000
    162       2.6623      2.00000
    163       6.4420      0.00000
    164       6.5745      0.00000
 k-point     9 :       0.3333    0.3333    0.5000
  band No.  band energies     occupation
    161       2.4784      2.00000
    162       2.6192      2.00000
    163       6.5317      0.00000
    164       6.7544      0.00000
 k-point    10 :      -0.3333    0.3333    0.5000
  band No.  band energies     occupation
    161       2.4528      2.00000
    162       2.5941      2.00000
    163       6.5450      0.00000
    164       6.7676      0.00000
 k-point    11 :       0.0000    0.0000    0.3333
  band No.  band energies     occupation
    161       2.4862      2.00000
    162       2.7704      2.00000
    163       6.3574      0.00000
    164       6.4678      0.00000
```

The valence top lies at (0, 0, 0.5) and the conduction bottom at (0, 0, 0.5), so the gap is 6.3553 − 2.7792 = 3.576 eV. Among these points the least direct gap is 3.576 eV, at (0, 0, 0.5). At the same settings the hybrid thus changes the gap by +1.014 eV. Those settings, with no rVV10, a lower cutoff and fewer points, take the gap from r²SCAN+rVV10's 2.566 to 2.562 eV, which no error bar here covers. Against the gap of the spectrum's own bands, HSE06's lies 3.5761 − 2.5664 = 1.0097 eV higher. Moving all their empty levels up by that puts their least direct gap at 2.566 + 1.010 = 3.58 eV.

For an error bar both were run again on a 2×2×2 mesh. First r²SCAN, then HSE06:

```
 k-point     5 :       0.0000    0.0000    0.5000
  band No.  band energies     occupation
    161       3.1961      2.00000
    162       3.5245      2.00000
    163       6.0863      0.00000
    164       6.1877      0.00000
```

```
 k-point     5 :       0.0000    0.0000    0.5000
  band No.  band energies     occupation
    161       2.4800      2.00000
    162       2.7803      2.00000
    163       6.3572      0.00000
    164       6.4684      0.00000
```

Here the gaps are 6.0863 − 3.5245 = 2.562 eV and 6.3572 − 2.7803 = 3.577 eV, so the hybrid's change is +1.015 eV. HSE06's gaps on the two meshes differ by |3.5761 − 3.5769| = 0.0008 eV.

Heavy atoms' orbitals make up part of the band edges, so r²SCAN was also run with spinors and spin–orbit coupling, self-consistently on a 2×2×2 mesh with the band edges' own points added. These are the edges without the coupling, and then with it, where each level holds one electron.

```
 k-point     5 :       0.0000    0.0000    0.5000
  band No.  band energies     occupation
    161       3.1960      2.00000
    162       3.5244      2.00000
    163       6.0863      0.00000
    164       6.1877      0.00000
```

```
 k-point     5 :       0.0000    0.0000    0.5000
  band No.  band energies     occupation
    321       3.1955      1.00000
    322       3.1955      1.00000
    323       3.5235      1.00000
    324       3.5235      1.00000
    325       6.0811      0.00000
    326       6.0811      0.00000
    327       6.1823      0.00000
    328       6.1823      0.00000
 k-point     9 :       0.0000    0.0000    0.3333
  band No.  band energies     occupation
    321       3.2003      1.00000
    322       3.2030      1.00000
    323       3.5160      1.00000
    324       3.5163      1.00000
    325       6.0809      0.00000
    326       6.0853      0.00000
    327       6.1829      0.00000
    328       6.1847      0.00000
```

The gap goes from 6.0863 − 3.5244 = 2.562 eV to 6.0809 − 3.5235 = 2.557 eV, a change of -0.005 eV. Added to HSE06's gap, that gives 3.57 eV. The spectrum below leaves the coupling out.

#### Which transitions are allowed

A transition's oscillator strength along an axis is f = ΔE |r|² / (ħ²/2m), with r the dipole between its two states, read from VASP's file WAVEDER. It is added up over degenerate levels, for one spin. ħ²/2m is 3.810 eV Å². Here and below, physical constants are CODATA's. V1 is the highest filled band and C1 the lowest empty one. Here a transition counts as allowed if f reaches 0.05 along some axis, as forbidden if it stays under 0.001, and as weak in between. These are the lowest at the points of the further run, among those from at most the 11 highest filled bands to at most the 7 lowest empty ones, with r²SCAN+rVV10's own energies.

At (0, 0, 0.333):

| ΔE (eV) | From | To | r² along x, y, z (Å²) | f along x | f along y | f along z | Kind |
| --- | --- | --- | --- | --- | --- | --- | --- |
| 2.566 | V1 (O p 97%) | C1 (Mo d 63% and O p 24%) | 0.0025, 0.0016, 0.0031 | 0.0017 | 0.0011 | 0.0021 | weak |
| 2.668 | V1 (O p 97%) | C2 (Mo d 66% and O p 27%) | 0.0098, 0.0001, 0.0001 | 0.0068 | 0.0001 | 0.0001 | weak |
| 2.880 | V1 (O p 97%) | C3 (Mo d 64% and O p 26%) | 0.0002, 0.0037, 0.0078 | 0.0002 | 0.0028 | 0.0059 | weak |
| 2.880 | V2 (O p 96%) | C1 (Mo d 63% and O p 24%) | 0.0251, 0.0227, 0.0049 | 0.0190 | 0.0171 | 0.0037 | weak |
| 2.948 | V3 (O p 96%) | C1 (Mo d 63% and O p 24%) | 0.0143, 0.0021, 0.0016 | 0.0111 | 0.0017 | 0.0012 | weak |
| 2.982 | V2 (O p 96%) | C2 (Mo d 66% and O p 27%) | 0.0099, 0.0182, 0.0143 | 0.0077 | 0.0142 | 0.0112 | weak |
| 3.000 | V4 (O p 95%) | C1 (Mo d 63% and O p 24%) | 0.0404, 0.0496, 0.0238 | 0.0318 | 0.0390 | 0.0187 | weak |
| 3.035 | V5 (O p 96%) | C1 (Mo d 63% and O p 24%) | 0.0487, 0.0538, 0.0106 | 0.0388 | 0.0429 | 0.0084 | weak |
| 3.049 | V3 (O p 96%) | C2 (Mo d 66% and O p 27%) | 0.0227, 0.0119, 0.0135 | 0.0182 | 0.0096 | 0.0108 | weak |
| 3.101 | V4 (O p 95%) | C2 (Mo d 66% and O p 27%) | 0.0143, 0.0268, 0.1267 | 0.0116 | 0.0218 | 0.1031 | allowed |
| 3.123 | V6 (O p 95%) | C1 (Mo d 63% and O p 24%) | 0.0305, 0.0193, 0.0076 | 0.0250 | 0.0158 | 0.0062 | weak |
| 3.135 | V1 (O p 97%) | C4 (Mo d 66% and O p 28%) | 0.0012, 0.0034, 0.0013 | 0.0010 | 0.0028 | 0.0011 | weak |

At Γ:

| ΔE (eV) | From | To | r² along x, y, z (Å²) | f along x | f along y | f along z | Kind |
| --- | --- | --- | --- | --- | --- | --- | --- |
| 2.596 | V1 (O p 97%) | C1 (Mo d 63% and O p 23%) | 0.0045, 0.0027, 0.0039 | 0.0031 | 0.0018 | 0.0027 | weak |
| 2.696 | V1 (O p 97%) | C2 (Mo d 66% and O p 27%) | 0.0128, 0.0003, 0.0005 | 0.0091 | 0.0002 | 0.0004 | weak |
| 2.861 | V2 (O p 97%) | C1 (Mo d 63% and O p 23%) | 0.0067, 0.0071, 0.0010 | 0.0051 | 0.0054 | 0.0007 | weak |
| 2.923 | V3 (O p 96%) | C1 (Mo d 63% and O p 23%) | 0.0326, 0.0019, 0.0080 | 0.0250 | 0.0015 | 0.0061 | weak |
| 2.929 | V1 (O p 97%) | C3 (Mo d 64% and O p 27%) | 0.0002, 0.0026, 0.0047 | 0.0002 | 0.0020 | 0.0036 | weak |
| 2.961 | V2 (O p 97%) | C2 (Mo d 66% and O p 27%) | 0.0023, 0.0052, 0.0269 | 0.0018 | 0.0041 | 0.0209 | weak |
| 2.988 | V4 (O p 97%) | C1 (Mo d 63% and O p 23%) | 0.0494, 0.0711, 0.0063 | 0.0388 | 0.0558 | 0.0049 | allowed |
| 3.023 | V3 (O p 96%) | C2 (Mo d 66% and O p 27%) | 0.0341, 0.0158, 0.0032 | 0.0270 | 0.0126 | 0.0025 | weak |
| 3.054 | V5 (O p 95%) | C1 (Mo d 63% and O p 23%) | 0.0005, 0.0101, 0.0086 | 0.0004 | 0.0081 | 0.0069 | weak |
| 3.088 | V4 (O p 97%) | C2 (Mo d 66% and O p 27%) | 0.0000, 0.0060, 0.0283 | 0.0000 | 0.0049 | 0.0229 | weak |
| 3.103 | V6 (O p 94%) | C1 (Mo d 63% and O p 23%) | 0.0250, 0.0248, 0.0000 | 0.0204 | 0.0202 | 0.0000 | weak |
| 3.154 | V5 (O p 95%) | C2 (Mo d 66% and O p 27%) | 0.0346, 0.0047, 0.0717 | 0.0287 | 0.0039 | 0.0594 | allowed |

The lowest transition, at (0, 0, 0.333), goes from O p 97% to Mo d 63% and O p 24%. It is weak, with f = 0.002 along z. The lowest allowed one at the points listed lies 0.422 eV higher, at Γ.

#### The spectrum

These are rows of VASP's imaginary part, every 0.1 eV and then every 0.5, on the 3×4×3 mesh, from just under the gap, before any shift.

```
  frequency dependent IMAGINARY DIELECTRIC FUNCTION (independent particle, no local field effects) density-density
     E(ev)      X         Y         Z        XY        YZ        ZX
    2.300000    0.000000    0.000000    0.000000    0.000000    0.000000    0.000000
    2.400000    0.000000    0.000000    0.000000    0.000000    0.000000    0.000000
    2.500000    0.000000    0.000000    0.000000    0.000000    0.000000    0.000000
    2.600000    0.004120    0.004436    0.004344   -0.002460   -0.002300    0.003031
    2.700000    0.028435    0.035701    0.026522   -0.015502   -0.012949    0.016099
    2.800000    0.066815    0.120075    0.082634   -0.024136   -0.044432    0.031549
    2.900000    0.080349    0.202273    0.101259    0.033419    0.031827    0.031364
    3.000000    0.236721    0.531328    0.425283    0.011653    0.107242    0.091391
    3.100000    0.545623    0.892578    0.973833   -0.200956    0.058286    0.172512
    3.200000    0.844549    1.036955    1.518009   -0.061721   -0.091893    0.197433
    3.300000    1.251006    1.213014    1.418069   -0.075373    0.005021    0.125906
    3.400000    2.402584    2.299175    1.968500   -0.266626    0.141784    0.205829
    3.500000    2.378444    2.809059    2.342256   -0.460661   -0.018221   -0.109747
    3.600000    2.905524    3.262274    3.762133    0.605014   -0.422187    0.250430
    3.700000    4.559955    3.187786    3.100514    0.516096   -0.652085   -0.496703
    3.800000    4.455267    4.380708    3.375374    0.310137   -0.522506   -0.063718
    3.900000    4.930209    5.656889    3.823029    0.606616   -0.416410   -0.157105
    4.000000    6.035539    6.589264    3.813213    0.191997   -1.293262   -0.017236
    4.100000    7.666583    7.897910    4.438771    0.007747   -0.544890   -1.161533
    4.200000    7.134145    8.088978    4.131928    0.256502   -0.739042    0.015010
    4.300000    6.790561    6.521371    4.439283    0.342369   -0.673746   -0.286639
    4.400000    7.800533    8.038835    5.122494    0.443817   -0.462269    0.029310
    4.500000    7.454710    7.818549    5.818127   -0.143956   -0.008137    0.183237
    4.600000    9.587939    9.124148    6.547077   -1.274611   -0.918260   -0.097773
    4.700000    6.656145    7.082974    5.779261   -0.154040   -0.537485   -0.552666
    4.800000    6.634188    7.761469    5.054998    0.100088   -0.242011    0.120088
    4.900000    6.817415    6.946785    5.935748    0.035480   -0.236107    0.561166
    5.000000    8.028400    8.065495    6.317387    0.589559    0.078423    0.245913
    5.100000    6.969277    7.998237    4.989303    0.415596    0.178121    0.127158
    5.200000    8.824827    7.648244    5.441523    0.469053    0.721690    0.113454
    5.300000    7.025107    7.623621    5.200208    0.380324    0.850380    0.336208
    5.400000    6.037344    7.511000    4.583905    0.054183    0.466503    0.193486
    5.500000    5.993261    6.955409    4.336253   -0.004480    0.666086   -0.072949
    5.600000    5.368296    5.846910    4.474727    0.079615    0.481929   -0.304499
    5.700000    5.163415    5.769602    3.901413    0.002718    0.215506   -0.213869
    5.800000    3.850071    5.636186    4.080513    0.316155   -0.206243   -0.106609
    5.900000    3.310326    4.902905    3.820620    0.272131    0.115695   -0.044702
    6.000000    3.318642    4.248209    3.935926    0.335587   -0.313274    0.057624
    6.100000    3.601626    3.926810    4.396546    0.030886   -0.264533    0.202579
    6.200000    3.269493    3.675962    3.916959    0.228134    0.034989    0.505326
    6.300000    3.001614    3.698783    3.873195    0.285355    0.372741    0.463211
    6.400000    2.605610    3.085941    3.623576    0.029924    0.201126    0.393354
    6.500000    2.429348    2.651332    3.476252    0.057964    0.323133    0.123053
    6.600000    3.040052    3.441242    3.649530    0.215571    0.426584    0.305907
    6.700000    2.501307    2.587668    3.608224    0.085399    0.338511    0.388329
    6.800000    2.567743    2.659595    3.093151    0.251028    0.126530    0.316099
    6.900000    2.658200    3.169954    3.746166    0.355194    0.323114    0.386677
    7.000000    3.045250    2.808328    3.827265    0.286755    0.059009    0.361980
    7.100000    3.160426    3.056803    4.021980    0.269452   -0.019822    0.297239
    7.200000    3.756738    3.006452    3.681484    0.208958    0.051076    0.072253
    7.300000    3.464238    3.202433    3.774166    0.290593    0.470464    0.179592
    7.400000    4.131177    3.259381    3.859123    0.519387    0.419313    0.315007
    7.500000    3.655322    3.314429    4.106704    0.253881    0.239247    0.237164
    7.600000    3.858313    3.627101    4.529376    0.174663    0.217187    0.459463
    7.700000    3.884498    3.459466    4.782382   -0.130084    0.148144    0.062886
    7.800000    4.283682    3.565702    4.517155   -0.089890    0.115230    0.114749
    7.900000    4.187039    3.686300    4.690922   -0.152874    0.039259    0.263744
    8.000000    4.447957    4.200600    4.894546   -0.234415    0.115778    0.373122
    8.100000    3.847471    3.732579    4.348497   -0.072645    0.287491    0.292017
    8.200000    4.100608    4.090001    4.924575    0.007704   -0.016826    0.144919
    8.300000    4.369909    4.590573    4.618896   -0.174626    0.161114    0.327859
    8.400000    3.931330    4.154706    4.639080    0.183708   -0.181702    0.256139
    8.500000    4.233089    4.793410    4.535861    0.059110   -0.307761    0.175835
    8.600000    4.435524    4.522887    4.918120   -0.065243   -0.163543    0.423192
    8.700000    4.192203    4.481889    4.766867    0.052985   -0.394634    0.103440
    8.800000    4.589896    4.375459    4.809885    0.133933   -0.338258    0.041423
    8.900000    3.896141    4.733832    4.449116    0.159258    0.018871    0.109825
    9.000000    3.769928    4.625053    4.279434    0.205317   -0.289171    0.407297
    9.100000    3.895149    4.095053    3.769371    0.251897   -0.028618    0.303038
    9.200000    3.929299    4.704300    3.619628    0.272081   -0.058453    0.470520
    9.300000    4.221262    4.719078    3.404395    0.436217   -0.030199    0.186005
    9.400000    4.322679    4.505825    3.528431    0.196319   -0.059593    0.259155
    9.500000    3.998725    4.725077    3.478639    0.274099    0.345435    0.387508
    9.600000    3.871842    4.322899    3.231865    0.254225    0.114314    0.149917
    9.700000    3.671211    4.321524    3.188988    0.030168   -0.024590    0.185587
    9.800000    3.729378    4.144230    3.259713   -0.023479    0.028254    0.147048
    9.900000    3.663553    4.267827    3.294869   -0.076038   -0.096807    0.280583
   10.000000    3.415601    3.818022    2.680522    0.039983   -0.080687    0.176727
   10.100000    3.110440    3.559344    2.850954   -0.107869   -0.240242    0.030276
   10.200000    3.198058    3.420735    2.942110    0.012804   -0.076643   -0.002685
   10.300000    2.856378    3.067086    2.972606    0.006489   -0.113090   -0.070641
   10.400000    2.910819    2.944185    3.108042   -0.020236   -0.000630   -0.044911
   10.500000    2.558496    2.971392    2.941348    0.046092   -0.141555    0.030686
   10.600000    2.351321    2.711270    2.755353    0.147056   -0.081377   -0.066320
   10.700000    2.520771    2.977263    2.872885    0.146631    0.020504    0.056260
   10.800000    2.338826    2.472868    2.571965    0.026790   -0.098741   -0.023151
   10.900000    2.381857    2.601592    2.539193    0.071096   -0.040595    0.019800
   11.000000    2.335867    2.372572    2.326419    0.105287    0.063618    0.113292
   11.100000    2.286176    2.361473    2.470957   -0.025226    0.011412    0.179000
   11.200000    2.093738    2.406385    2.362197   -0.091913    0.006544    0.114652
   11.300000    2.181601    2.338834    2.170599   -0.054086   -0.008043    0.145127
   11.400000    2.013213    2.088944    2.218971   -0.059188   -0.015058    0.205185
   11.500000    2.094095    2.230601    2.212281    0.015084    0.109215    0.150159
   11.600000    2.007172    2.013802    1.958325    0.020005    0.009632    0.148195
   11.700000    1.842600    2.194790    2.052899    0.008706   -0.000468    0.179036
   11.800000    1.783585    2.027407    2.028522   -0.024576    0.131973    0.109188
   11.900000    1.800271    1.948582    1.987362    0.027718    0.036688    0.034048
   12.000000    1.846846    2.104037    1.902565    0.090561    0.077364    0.001793
   12.100000    1.716803    1.802024    1.967948    0.033105   -0.003517    0.000501
   12.200000    1.471861    1.694267    1.805343    0.090668    0.034254    0.063485
   12.300000    1.570478    1.752029    1.685008    0.085540    0.154318    0.077765
   12.400000    1.543156    1.701488    1.737710   -0.013173    0.094320    0.054471
   12.500000    1.492633    1.620408    1.676161    0.052557    0.028924    0.141717
   13.000000    1.394446    1.510670    1.532181    0.020014   -0.124090    0.128385
   13.500000    1.469626    1.527265    1.417026    0.002146    0.044233    0.050480
   14.000000    1.266769    1.357258    1.222144    0.033957   -0.032716    0.005782
   14.500000    1.286560    1.211364    1.183953   -0.028698   -0.042709   -0.004103
   15.000000    1.323201    1.282145    1.099275   -0.042764   -0.011188    0.000387
   15.500000    1.287404    1.209649    1.202070   -0.005318   -0.013405   -0.028542
   16.000000    1.298331    1.300173    1.307740    0.003670    0.040398    0.032759
   16.500000    1.370871    1.239161    1.385052    0.021550    0.055354    0.035844
   17.000000    1.394298    1.270844    1.386974    0.040962    0.082210    0.021230
   17.500000    1.547948    1.390595    1.453926    0.109892    0.067166    0.084624
   18.000000    1.302185    1.302826    1.522398    0.025030    0.077589    0.063276
   18.500000    1.399190    1.173146    1.343723    0.009916    0.037968   -0.003356
   19.000000    1.383357    1.300917    1.381911    0.025754    0.042592   -0.007387
   19.500000    1.270458    1.314808    1.319087   -0.044536   -0.002406    0.010857
   20.000000    1.319682    1.198470    1.305433   -0.030911    0.017651   -0.101285
   20.500000    1.460245    1.257646    1.358398   -0.051265    0.040998   -0.086870
   21.000000    1.728553    1.364206    1.551615   -0.071391    0.011755   -0.123939
   21.500000    1.487081    1.426550    1.581722   -0.016943   -0.005658   -0.033279
   22.000000    1.143339    1.269450    1.256481   -0.081270   -0.066190    0.002573
   22.500000    1.318568    1.285365    1.340636    0.067264   -0.123106   -0.205359
   23.000000    1.288450    1.288839    1.259857   -0.058791    0.217002   -0.176838
   23.500000    1.461295    1.345985    1.498889    0.005959   -0.222983   -0.016901
```

Every transition under 30 eV was moved up by the 1.010 eV that brings the gap to HSE06's, with its dipole kept, and ε₁ was found again. That takes the mean static permittivity from 5.38 to 4.79, with principal values from 4.54 to 5.01.

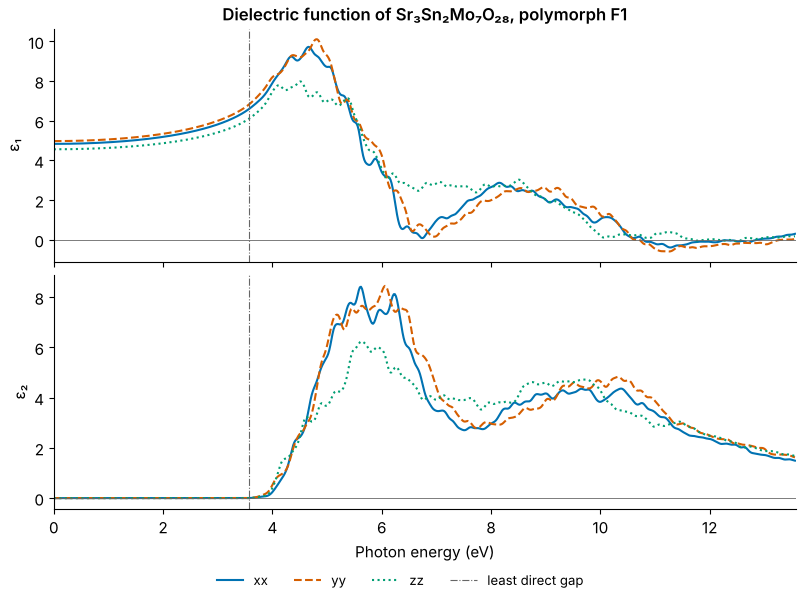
Ordering F1-2 (P1). The real (top) and imaginary (bottom) diagonal parts of the dielectric tensor from independent transitions in r²SCAN+rVV10, moved up by 1.01 eV to HSE06's gap, smoothed by 0.05 eV.

The table gives the tensor that results, in the axes above, each value as a mean over 0.02 eV. The complex index is n + ik = √ε, the absorption coefficient is α = 4πk/λ, and the reflectance face on is |(√ε − 1)/(√ε + 1)|². In the table n, k and α are those of the mean of the tensor's diagonal, and R is the mean over its three principal polarisations.

| Energy (eV) | ε₁ xx | ε₁ yy | ε₁ zz | ε₁ xy | ε₁ xz | ε₁ yz | ε₂ xx | ε₂ yy | ε₂ zz | ε₂ xy | ε₂ xz | ε₂ yz | n | k | α (1/µm) | R (%) |
| --- | --- | --- | --- | --- | --- | --- | --- | --- | --- | --- | --- | --- | --- | --- | --- | --- |
| 0.0 | 4.84 | 4.98 | 4.56 | 0.08 | 0.07 | -0.02 | 0.00 | 0.00 | 0.00 | 0.00 | 0.00 | 0.00 | 2.189 | 0.000 | 0.00 | 13.9 |
| 0.5 | 4.86 | 5.00 | 4.58 | 0.08 | 0.07 | -0.03 | 0.00 | 0.00 | 0.00 | 0.00 | 0.00 | 0.00 | 2.193 | 0.000 | 0.00 | 14.0 |
| 1.0 | 4.92 | 5.06 | 4.63 | 0.08 | 0.07 | -0.03 | 0.00 | 0.00 | 0.00 | 0.00 | 0.00 | 0.00 | 2.207 | 0.000 | 0.00 | 14.2 |
| 1.5 | 5.02 | 5.17 | 4.73 | 0.09 | 0.07 | -0.03 | 0.00 | 0.00 | 0.00 | 0.00 | 0.00 | 0.00 | 2.230 | 0.000 | 0.00 | 14.5 |
| 2.0 | 5.19 | 5.34 | 4.87 | 0.09 | 0.07 | -0.03 | 0.00 | 0.00 | 0.00 | 0.00 | 0.00 | 0.00 | 2.266 | 0.000 | 0.00 | 15.0 |
| 2.5 | 5.44 | 5.60 | 5.08 | 0.09 | 0.08 | -0.04 | 0.00 | 0.00 | 0.00 | 0.00 | 0.00 | 0.00 | 2.318 | 0.000 | 0.00 | 15.8 |
| 2.6 | 5.50 | 5.67 | 5.14 | 0.10 | 0.08 | -0.04 | 0.00 | 0.00 | 0.00 | 0.00 | 0.00 | 0.00 | 2.331 | 0.000 | 0.00 | 16.0 |
| 2.7 | 5.57 | 5.74 | 5.20 | 0.10 | 0.08 | -0.05 | 0.00 | 0.00 | 0.00 | 0.00 | 0.00 | 0.00 | 2.346 | 0.000 | 0.00 | 16.2 |
| 2.8 | 5.65 | 5.82 | 5.26 | 0.10 | 0.08 | -0.05 | 0.00 | 0.00 | 0.00 | 0.00 | 0.00 | 0.00 | 2.361 | 0.000 | 0.00 | 16.4 |
| 2.9 | 5.73 | 5.90 | 5.33 | 0.10 | 0.08 | -0.05 | 0.00 | 0.00 | 0.00 | 0.00 | 0.00 | 0.00 | 2.378 | 0.000 | 0.00 | 16.6 |
| 3.0 | 5.82 | 6.00 | 5.41 | 0.10 | 0.08 | -0.05 | 0.00 | 0.00 | 0.00 | 0.00 | 0.00 | 0.00 | 2.396 | 0.000 | 0.00 | 16.9 |
| 3.1 | 5.92 | 6.10 | 5.50 | 0.10 | 0.09 | -0.06 | 0.00 | 0.00 | 0.00 | 0.00 | 0.00 | 0.00 | 2.417 | 0.000 | 0.00 | 17.2 |
| 3.2 | 6.03 | 6.22 | 5.60 | 0.10 | 0.09 | -0.06 | 0.00 | 0.00 | 0.00 | 0.00 | 0.00 | 0.00 | 2.439 | 0.000 | 0.00 | 17.5 |
| 3.3 | 6.15 | 6.35 | 5.71 | 0.10 | 0.09 | -0.06 | 0.00 | 0.00 | 0.00 | 0.00 | 0.00 | 0.00 | 2.464 | 0.000 | 0.00 | 17.8 |
| 3.4 | 6.29 | 6.50 | 5.83 | 0.11 | 0.10 | -0.07 | 0.00 | 0.00 | 0.00 | 0.00 | 0.00 | 0.00 | 2.492 | 0.000 | 0.00 | 18.2 |
| 3.5 | 6.46 | 6.67 | 5.98 | 0.11 | 0.10 | -0.08 | 0.00 | 0.00 | 0.00 | 0.00 | 0.00 | 0.00 | 2.524 | 0.000 | 0.00 | 18.7 |
| 3.6 | 6.65 | 6.88 | 6.16 | 0.10 | 0.11 | -0.09 | 0.00 | 0.00 | 0.00 | 0.00 | 0.00 | 0.00 | 2.562 | 0.001 | 0.02 | 19.2 |
| 3.7 | 6.88 | 7.14 | 6.37 | 0.10 | 0.12 | -0.09 | 0.03 | 0.03 | 0.02 | -0.01 | 0.01 | -0.01 | 2.607 | 0.005 | 0.19 | 19.8 |
| 3.8 | 7.12 | 7.43 | 6.62 | 0.12 | 0.13 | -0.08 | 0.06 | 0.11 | 0.08 | -0.02 | 0.03 | -0.04 | 2.657 | 0.016 | 0.61 | 20.5 |
| 3.9 | 7.45 | 7.78 | 6.95 | 0.14 | 0.15 | -0.04 | 0.07 | 0.19 | 0.10 | 0.02 | 0.03 | 0.02 | 2.719 | 0.022 | 0.86 | 21.4 |
| 4.0 | 7.93 | 8.25 | 7.54 | 0.01 | 0.21 | -0.10 | 0.20 | 0.49 | 0.35 | 0.02 | 0.07 | 0.09 | 2.813 | 0.062 | 2.52 | 22.6 |
| 4.1 | 8.32 | 8.29 | 7.90 | 0.14 | 0.14 | -0.23 | 0.52 | 0.89 | 0.88 | -0.20 | 0.17 | 0.06 | 2.861 | 0.133 | 5.54 | 23.3 |
| 4.2 | 8.62 | 8.57 | 7.41 | 0.22 | 0.03 | -0.17 | 0.84 | 1.00 | 1.66 | -0.08 | 0.22 | -0.09 | 2.871 | 0.204 | 8.67 | 23.6 |
| 4.3 | 9.20 | 9.11 | 7.58 | 0.17 | -0.02 | -0.12 | 1.25 | 1.24 | 1.51 | -0.04 | 0.17 | 0.04 | 2.946 | 0.227 | 9.87 | 24.5 |
| 4.4 | 9.23 | 9.25 | 7.72 | 0.11 | -0.23 | -0.34 | 2.44 | 2.29 | 1.99 | -0.22 | 0.23 | 0.21 | 2.979 | 0.376 | 16.78 | 25.4 |
| 4.5 | 9.20 | 9.26 | 8.24 | 0.40 | -0.09 | -0.53 | 2.37 | 2.74 | 2.28 | -0.40 | -0.08 | 0.06 | 3.011 | 0.409 | 18.66 | 25.9 |
| 4.6 | 9.63 | 9.77 | 7.84 | 0.89 | -0.04 | -0.58 | 2.74 | 2.88 | 3.44 | 0.41 | 0.21 | -0.35 | 3.054 | 0.494 | 23.04 | 26.7 |
| 4.7 | 9.85 | 9.78 | 7.27 | 0.25 | -0.25 | -0.52 | 4.29 | 3.12 | 3.01 | 0.49 | -0.46 | -0.62 | 3.048 | 0.570 | 27.14 | 26.9 |
| 4.8 | 9.30 | 10.29 | 7.71 | 0.56 | -0.19 | -0.54 | 4.39 | 4.15 | 3.10 | 0.26 | -0.03 | -0.38 | 3.081 | 0.629 | 30.61 | 27.6 |
| 4.9 | 8.74 | 9.55 | 6.92 | -0.06 | 0.02 | -0.15 | 5.41 | 5.95 | 4.20 | 0.60 | -0.25 | -0.53 | 3.023 | 0.858 | 42.59 | 28.4 |
| 5.0 | 8.42 | 9.42 | 6.98 | -0.30 | -0.19 | -0.16 | 5.83 | 6.30 | 3.64 | 0.19 | 0.01 | -1.13 | 3.006 | 0.875 | 44.32 | 28.3 |
| 5.1 | 8.94 | 8.92 | 7.26 | -0.36 | -0.08 | -0.13 | 6.78 | 7.22 | 3.97 | -0.07 | -0.83 | -0.52 | 3.055 | 0.981 | 50.68 | 29.6 |
| 5.2 | 7.86 | 7.83 | 6.70 | 0.60 | 0.13 | 0.24 | 6.95 | 7.71 | 4.22 | 0.03 | 0.03 | -0.70 | 2.935 | 1.072 | 56.50 | 29.3 |
| 5.3 | 7.44 | 6.78 | 7.07 | 0.08 | -0.10 | 0.40 | 6.81 | 6.60 | 4.41 | 0.38 | -0.24 | -0.67 | 2.859 | 1.038 | 55.77 | 28.5 |
| 5.4 | 6.55 | 7.36 | 7.38 | 0.15 | 0.22 | 0.50 | 7.73 | 7.46 | 5.08 | 0.06 | 0.02 | -0.49 | 2.907 | 1.162 | 63.62 | 30.1 |
| 5.5 | 5.72 | 5.78 | 5.96 | -0.12 | 0.31 | 0.36 | 7.18 | 7.21 | 5.57 | -0.23 | -0.12 | -0.30 | 2.708 | 1.229 | 68.50 | 29.0 |
| 5.6 | 5.25 | 6.17 | 5.66 | -0.21 | 0.17 | 0.45 | 9.58 | 8.21 | 6.69 | -0.34 | -0.16 | -0.68 | 2.797 | 1.459 | 82.81 | 32.4 |
| 5.7 | 3.70 | 5.17 | 4.98 | 0.50 | 0.17 | 0.81 | 6.97 | 7.21 | 5.88 | -0.18 | -0.43 | -0.59 | 2.524 | 1.324 | 76.51 | 29.0 |
| 5.8 | 3.34 | 5.37 | 4.49 | 0.71 | 0.43 | 0.76 | 6.95 | 7.39 | 5.32 | 0.10 | -0.07 | -0.31 | 2.479 | 1.322 | 77.70 | 28.6 |
| 5.9 | 4.57 | 4.86 | 4.47 | 0.50 | 0.67 | 0.86 | 6.83 | 7.07 | 5.78 | 0.01 | 0.11 | -0.08 | 2.517 | 1.303 | 77.95 | 28.6 |
| 6.0 | 3.67 | 4.57 | 4.01 | 0.37 | 0.29 | 0.87 | 7.40 | 7.85 | 5.94 | 0.45 | 0.20 | 0.11 | 2.474 | 1.428 | 86.82 | 29.8 |
| 6.1 | 2.90 | 2.82 | 2.59 | 0.45 | 0.00 | 1.15 | 7.34 | 8.46 | 5.40 | 0.30 | 0.09 | 0.09 | 2.277 | 1.552 | 95.94 | 30.6 |
| 6.2 | 2.60 | 2.39 | 3.63 | 0.00 | 0.37 | 0.92 | 8.42 | 7.69 | 5.12 | 0.45 | 0.06 | 0.62 | 2.293 | 1.543 | 96.99 | 30.4 |
| 6.3 | 0.65 | 2.84 | 2.70 | -0.33 | 0.13 | 0.38 | 7.57 | 7.61 | 5.29 | 0.58 | 0.35 | 0.97 | 2.143 | 1.591 | 101.60 | 30.8 |
| 6.4 | 0.39 | 1.80 | 2.88 | -0.45 | 0.09 | 0.09 | 6.28 | 7.62 | 4.68 | 0.03 | 0.17 | 0.58 | 2.014 | 1.537 | 99.72 | 29.8 |
| 6.5 | 0.76 | 0.44 | 2.52 | 0.01 | -0.13 | -0.11 | 6.12 | 7.46 | 4.53 | -0.07 | -0.13 | 0.69 | 1.923 | 1.569 | 103.39 | 29.9 |
| 6.6 | 0.42 | 0.50 | 2.59 | 0.33 | 0.14 | 0.12 | 5.14 | 5.71 | 4.46 | -0.02 | -0.31 | 0.44 | 1.790 | 1.426 | 95.40 | 27.5 |
| 6.7 | 0.10 | 0.90 | 2.39 | 0.21 | 0.54 | -0.41 | 5.17 | 5.70 | 4.03 | 0.08 | -0.26 | 0.29 | 1.763 | 1.408 | 95.60 | 27.3 |
| 6.8 | 0.17 | 0.58 | 3.01 | 0.02 | 0.54 | -0.08 | 4.03 | 5.71 | 3.99 | 0.28 | -0.14 | -0.12 | 1.732 | 1.321 | 91.06 | 26.1 |
| 6.9 | 0.39 | 0.02 | 2.61 | 0.18 | 0.64 | -0.26 | 3.54 | 5.06 | 3.96 | 0.24 | -0.04 | 0.21 | 1.630 | 1.285 | 89.83 | 25.2 |
| 7.0 | 0.94 | 0.09 | 2.88 | 0.03 | 0.61 | -0.21 | 3.38 | 4.35 | 3.78 | 0.31 | 0.05 | -0.18 | 1.636 | 1.173 | 83.20 | 22.9 |
| 7.1 | 1.18 | 0.61 | 2.99 | -0.01 | 0.68 | 0.14 | 3.61 | 3.88 | 4.25 | 0.06 | 0.19 | -0.29 | 1.705 | 1.148 | 82.59 | 22.1 |
| 7.2 | 0.83 | 0.55 | 2.44 | 0.02 | 0.47 | 0.41 | 3.39 | 3.74 | 4.03 | 0.22 | 0.62 | 0.02 | 1.614 | 1.153 | 84.17 | 21.8 |
| 7.3 | 1.16 | 0.67 | 2.50 | -0.20 | 0.00 | 0.29 | 3.22 | 3.90 | 4.13 | 0.35 | 0.62 | 0.41 | 1.653 | 1.135 | 84.00 | 20.9 |
| 7.4 | 1.37 | 0.84 | 2.55 | -0.12 | 0.26 | -0.16 | 2.84 | 3.31 | 3.87 | 0.03 | 0.31 | 0.32 | 1.625 | 1.027 | 77.06 | 18.6 |
| 7.5 | 1.64 | 1.11 | 2.57 | 0.12 | 0.21 | 0.22 | 2.56 | 2.82 | 3.69 | 0.08 | 0.16 | 0.26 | 1.625 | 0.931 | 70.75 | 16.4 |
| 7.6 | 2.12 | 1.36 | 2.52 | 0.06 | 0.25 | 0.08 | 2.88 | 3.21 | 3.81 | 0.18 | 0.33 | 0.36 | 1.711 | 0.964 | 74.25 | 17.4 |
| 7.7 | 2.05 | 1.52 | 2.20 | 0.05 | 0.12 | -0.03 | 2.59 | 2.71 | 3.71 | 0.04 | 0.39 | 0.25 | 1.657 | 0.907 | 70.78 | 15.8 |
| 7.8 | 2.14 | 1.97 | 2.45 | 0.18 | 0.21 | -0.09 | 2.62 | 2.64 | 3.16 | 0.23 | 0.28 | 0.12 | 1.694 | 0.828 | 65.44 | 14.6 |
| 7.9 | 2.53 | 1.97 | 3.04 | 0.05 | 0.08 | 0.01 | 2.66 | 3.07 | 3.55 | 0.34 | 0.37 | 0.28 | 1.803 | 0.858 | 68.71 | 16.0 |
| 8.0 | 2.72 | 1.99 | 2.66 | 0.01 | 0.13 | -0.19 | 2.93 | 2.81 | 3.73 | 0.30 | 0.32 | 0.10 | 1.797 | 0.879 | 71.24 | 16.3 |
| 8.1 | 2.92 | 2.18 | 2.91 | -0.07 | -0.01 | 0.12 | 3.03 | 2.92 | 3.83 | 0.30 | 0.31 | -0.06 | 1.855 | 0.879 | 72.12 | 16.8 |
| 8.2 | 2.95 | 2.35 | 2.70 | -0.11 | -0.09 | 0.19 | 3.55 | 2.91 | 3.60 | 0.20 | 0.11 | 0.09 | 1.864 | 0.900 | 74.76 | 17.2 |
| 8.3 | 2.56 | 2.44 | 2.61 | -0.06 | 0.12 | 0.06 | 3.54 | 3.26 | 3.88 | 0.30 | 0.16 | 0.48 | 1.859 | 0.958 | 80.58 | 18.1 |
| 8.4 | 2.73 | 2.46 | 2.80 | -0.10 | 0.17 | -0.15 | 4.05 | 3.25 | 3.87 | 0.49 | 0.29 | 0.42 | 1.904 | 0.978 | 83.30 | 18.8 |
| 8.5 | 2.38 | 2.59 | 3.14 | -0.35 | 0.17 | -0.24 | 3.70 | 3.32 | 4.11 | 0.25 | 0.25 | 0.27 | 1.910 | 0.972 | 83.70 | 18.9 |
| 8.6 | 2.53 | 2.60 | 2.82 | -0.38 | -0.08 | -0.20 | 3.93 | 3.64 | 4.60 | 0.21 | 0.52 | 0.22 | 1.936 | 1.048 | 91.32 | 20.3 |
| 8.7 | 2.40 | 2.36 | 2.67 | -0.45 | -0.15 | -0.29 | 3.78 | 3.42 | 4.64 | -0.06 | 0.12 | 0.16 | 1.889 | 1.045 | 92.18 | 20.0 |
| 8.8 | 2.46 | 2.42 | 2.15 | -0.11 | 0.10 | -0.13 | 4.31 | 3.66 | 4.66 | -0.14 | 0.15 | 0.08 | 1.892 | 1.113 | 99.24 | 21.2 |
| 8.9 | 2.18 | 2.58 | 2.28 | -0.24 | 0.07 | -0.25 | 4.10 | 3.58 | 4.60 | -0.09 | 0.27 | 0.11 | 1.879 | 1.088 | 98.18 | 20.7 |
| 9.0 | 2.16 | 2.73 | 2.18 | -0.05 | 0.13 | -0.14 | 4.28 | 4.06 | 4.73 | -0.23 | 0.30 | 0.10 | 1.912 | 1.139 | 103.91 | 21.8 |
| 9.1 | 1.79 | 2.27 | 1.97 | 0.08 | 0.05 | -0.25 | 3.92 | 3.87 | 4.39 | -0.08 | 0.30 | 0.25 | 1.808 | 1.122 | 103.51 | 20.9 |
| 9.2 | 2.14 | 2.66 | 2.03 | -0.05 | -0.10 | -0.33 | 4.01 | 3.99 | 4.61 | 0.03 | 0.23 | 0.00 | 1.878 | 1.120 | 104.39 | 21.3 |
| 9.3 | 1.96 | 2.53 | 1.68 | 0.01 | 0.03 | -0.38 | 4.26 | 4.48 | 4.60 | -0.14 | 0.29 | 0.14 | 1.864 | 1.192 | 112.40 | 22.6 |
| 9.4 | 1.62 | 2.07 | 1.67 | 0.26 | 0.01 | -0.49 | 3.98 | 4.29 | 4.60 | 0.14 | 0.25 | -0.18 | 1.793 | 1.195 | 113.89 | 22.4 |
| 9.5 | 1.64 | 2.11 | 1.40 | -0.06 | -0.02 | -0.29 | 4.24 | 4.72 | 4.56 | 0.10 | 0.20 | -0.31 | 1.808 | 1.246 | 119.99 | 23.4 |
| 9.6 | 1.69 | 1.75 | 1.39 | 0.10 | -0.07 | -0.28 | 4.34 | 4.44 | 4.76 | -0.07 | 0.41 | -0.14 | 1.789 | 1.262 | 122.80 | 23.6 |
| 9.7 | 1.17 | 1.61 | 1.02 | 0.13 | -0.17 | -0.17 | 4.29 | 4.46 | 4.75 | 0.08 | 0.10 | -0.35 | 1.723 | 1.306 | 128.35 | 24.4 |
| 9.8 | 1.07 | 1.60 | 0.74 | 0.18 | -0.07 | 0.09 | 4.51 | 4.37 | 4.76 | 0.14 | 0.08 | -0.35 | 1.707 | 1.333 | 132.37 | 25.0 |
| 9.9 | 0.88 | 1.86 | 0.59 | -0.03 | 0.07 | 0.16 | 3.93 | 4.61 | 4.37 | 0.23 | 0.13 | -0.05 | 1.667 | 1.291 | 129.56 | 24.3 |
| 10.0 | 1.13 | 1.27 | 0.20 | 0.14 | 0.09 | -0.02 | 3.76 | 4.62 | 4.33 | 0.18 | 0.37 | -0.27 | 1.610 | 1.315 | 133.29 | 24.7 |
| 10.1 | 1.16 | 1.15 | 0.13 | 0.04 | 0.13 | 0.21 | 3.92 | 4.17 | 3.79 | 0.27 | 0.28 | -0.05 | 1.559 | 1.271 | 130.10 | 23.9 |
| 10.2 | 1.11 | 1.23 | 0.12 | 0.04 | -0.08 | 0.00 | 4.10 | 4.80 | 3.74 | 0.32 | 0.47 | -0.02 | 1.600 | 1.318 | 136.25 | 24.8 |
| 10.3 | 0.86 | 1.00 | 0.24 | -0.06 | -0.23 | 0.06 | 4.26 | 4.73 | 3.44 | 0.41 | 0.19 | -0.03 | 1.566 | 1.324 | 138.20 | 24.9 |
| 10.4 | 0.47 | 0.43 | 0.23 | -0.18 | 0.01 | 0.21 | 4.44 | 4.62 | 3.55 | 0.23 | 0.24 | -0.08 | 1.516 | 1.387 | 146.16 | 26.5 |
| 10.5 | 0.19 | 0.48 | 0.30 | -0.21 | -0.27 | 0.07 | 4.06 | 4.76 | 3.52 | 0.34 | 0.42 | 0.35 | 1.491 | 1.379 | 146.73 | 26.2 |
| 10.6 | 0.03 | -0.09 | 0.14 | -0.44 | -0.23 | -0.24 | 3.88 | 4.40 | 3.28 | 0.27 | 0.15 | 0.15 | 1.393 | 1.383 | 148.60 | 26.9 |
| 10.7 | 0.28 | 0.20 | 0.27 | -0.28 | -0.21 | -0.10 | 3.60 | 4.19 | 3.21 | 0.03 | 0.19 | -0.05 | 1.402 | 1.308 | 141.88 | 25.0 |
| 10.8 | -0.15 | -0.36 | 0.03 | -0.25 | -0.20 | -0.06 | 3.76 | 4.09 | 3.25 | -0.05 | 0.15 | -0.01 | 1.331 | 1.390 | 152.19 | 27.6 |
| 10.9 | 0.04 | -0.05 | 0.12 | -0.07 | -0.18 | -0.19 | 3.52 | 4.11 | 3.17 | -0.08 | 0.25 | -0.03 | 1.349 | 1.335 | 147.46 | 26.0 |
| 11.0 | -0.17 | -0.43 | 0.39 | -0.15 | -0.27 | -0.14 | 3.49 | 3.90 | 2.72 | 0.05 | 0.16 | -0.07 | 1.284 | 1.312 | 146.31 | 25.7 |
| 11.1 | -0.17 | -0.62 | 0.23 | -0.10 | -0.26 | -0.03 | 3.12 | 3.61 | 2.91 | -0.11 | 0.02 | -0.22 | 1.232 | 1.305 | 146.84 | 26.3 |
| 11.2 | -0.32 | -0.53 | 0.45 | 0.04 | -0.22 | 0.18 | 3.26 | 3.41 | 2.89 | -0.02 | 0.00 | -0.14 | 1.236 | 1.289 | 146.33 | 25.8 |
| 11.3 | -0.41 | -0.59 | 0.39 | -0.06 | -0.15 | 0.01 | 2.91 | 3.12 | 2.99 | 0.02 | -0.09 | -0.08 | 1.186 | 1.268 | 145.21 | 26.0 |
| 11.4 | -0.17 | -0.34 | 0.39 | -0.03 | -0.09 | 0.05 | 2.78 | 2.90 | 3.02 | 0.00 | -0.02 | -0.01 | 1.197 | 1.212 | 140.05 | 24.2 |
| 11.5 | -0.28 | -0.33 | 0.01 | 0.00 | -0.11 | 0.04 | 2.57 | 3.01 | 3.04 | 0.06 | 0.05 | -0.15 | 1.158 | 1.241 | 144.62 | 25.3 |
| 11.6 | -0.28 | -0.52 | -0.02 | -0.02 | -0.09 | 0.14 | 2.45 | 2.88 | 2.88 | 0.12 | -0.05 | -0.10 | 1.112 | 1.229 | 144.55 | 25.6 |
| 11.7 | -0.09 | -0.29 | 0.04 | -0.12 | 0.07 | 0.17 | 2.48 | 2.86 | 2.85 | 0.15 | 0.03 | 0.00 | 1.144 | 1.193 | 141.42 | 24.0 |
| 11.8 | -0.08 | -0.39 | -0.01 | -0.19 | -0.06 | 0.04 | 2.35 | 2.49 | 2.57 | 0.06 | -0.01 | -0.07 | 1.076 | 1.149 | 137.39 | 23.6 |
| 11.9 | -0.13 | -0.28 | -0.01 | -0.10 | 0.03 | 0.10 | 2.42 | 2.54 | 2.53 | 0.08 | 0.02 | -0.05 | 1.086 | 1.150 | 138.66 | 23.4 |
| 12.0 | -0.09 | -0.37 | -0.01 | -0.10 | 0.09 | 0.12 | 2.39 | 2.46 | 2.43 | 0.07 | 0.09 | 0.05 | 1.067 | 1.137 | 138.25 | 23.4 |
| 12.1 | -0.10 | -0.28 | 0.04 | -0.20 | 0.03 | 0.00 | 2.24 | 2.33 | 2.44 | 0.00 | 0.17 | 0.02 | 1.055 | 1.107 | 135.76 | 22.7 |
| 12.2 | -0.08 | -0.22 | 0.03 | -0.20 | -0.05 | 0.04 | 2.10 | 2.36 | 2.36 | -0.07 | 0.13 | 0.01 | 1.045 | 1.088 | 134.50 | 22.2 |
| 12.3 | -0.04 | -0.18 | -0.09 | -0.04 | 0.02 | 0.03 | 2.17 | 2.31 | 2.21 | -0.08 | 0.13 | 0.04 | 1.032 | 1.081 | 134.81 | 22.1 |
| 12.4 | -0.05 | -0.37 | -0.03 | -0.05 | -0.02 | 0.02 | 2.03 | 2.12 | 2.24 | -0.06 | 0.19 | -0.01 | 0.996 | 1.069 | 134.32 | 22.4 |
| 12.5 | -0.18 | -0.19 | -0.13 | 0.02 | -0.10 | 0.05 | 2.21 | 2.29 | 2.28 | -0.01 | 0.17 | 0.10 | 1.025 | 1.103 | 139.80 | 22.9 |
| 12.6 | 0.05 | -0.14 | 0.09 | -0.05 | -0.08 | 0.05 | 1.98 | 2.07 | 1.95 | 0.04 | 0.15 | 0.00 | 1.000 | 1.001 | 127.84 | 20.0 |
| 12.7 | -0.27 | -0.17 | 0.10 | -0.04 | -0.11 | 0.07 | 1.90 | 2.14 | 2.05 | 0.00 | 0.19 | 0.02 | 0.980 | 1.036 | 133.41 | 21.5 |
| 12.8 | -0.04 | -0.18 | 0.04 | -0.03 | -0.25 | -0.02 | 1.80 | 2.07 | 2.05 | -0.01 | 0.15 | 0.14 | 0.978 | 1.010 | 130.98 | 20.6 |
| 12.9 | 0.04 | -0.15 | 0.08 | 0.00 | -0.15 | -0.02 | 1.76 | 1.95 | 1.94 | 0.03 | 0.02 | 0.03 | 0.967 | 0.972 | 127.13 | 19.7 |
| 13.0 | 0.09 | -0.23 | 0.11 | -0.08 | -0.11 | -0.02 | 1.79 | 2.06 | 1.89 | 0.10 | 0.01 | 0.03 | 0.975 | 0.980 | 129.09 | 19.7 |
| 13.1 | 0.09 | -0.15 | 0.16 | -0.03 | -0.09 | 0.02 | 1.70 | 1.78 | 1.94 | 0.03 | 0.02 | 0.01 | 0.960 | 0.941 | 125.00 | 18.9 |
| 13.2 | 0.13 | -0.06 | 0.12 | -0.04 | -0.05 | 0.05 | 1.54 | 1.73 | 1.85 | 0.08 | 0.07 | 0.03 | 0.942 | 0.906 | 121.20 | 18.0 |
| 13.3 | 0.14 | 0.03 | 0.11 | -0.10 | -0.07 | 0.04 | 1.59 | 1.74 | 1.71 | 0.09 | 0.09 | 0.15 | 0.943 | 0.891 | 120.15 | 17.5 |
| 13.4 | 0.27 | 0.02 | 0.19 | -0.07 | -0.07 | -0.08 | 1.53 | 1.72 | 1.74 | -0.01 | 0.05 | 0.09 | 0.956 | 0.869 | 118.02 | 16.5 |
| 13.5 | 0.20 | -0.04 | 0.11 | -0.06 | -0.04 | -0.10 | 1.55 | 1.69 | 1.76 | 0.06 | 0.14 | 0.03 | 0.937 | 0.889 | 121.67 | 17.5 |
| 14.0 | 0.43 | 0.16 | 0.28 | -0.07 | -0.14 | -0.05 | 1.38 | 1.52 | 1.54 | 0.02 | 0.12 | -0.12 | 0.949 | 0.780 | 110.73 | 14.0 |
| 14.5 | 0.39 | 0.32 | 0.27 | -0.07 | -0.09 | -0.01 | 1.47 | 1.52 | 1.44 | 0.00 | 0.03 | 0.05 | 0.959 | 0.771 | 113.25 | 13.5 |
| 15.0 | 0.53 | 0.29 | 0.35 | -0.09 | -0.12 | 0.01 | 1.30 | 1.38 | 1.27 | 0.05 | 0.01 | -0.03 | 0.939 | 0.700 | 106.47 | 11.8 |
| 15.5 | 0.64 | 0.43 | 0.61 | -0.08 | -0.12 | 0.09 | 1.29 | 1.21 | 1.18 | -0.03 | 0.00 | -0.06 | 0.978 | 0.627 | 98.45 | 9.3 |
| 16.0 | 0.65 | 0.45 | 0.71 | -0.08 | -0.08 | 0.11 | 1.34 | 1.30 | 1.12 | -0.04 | 0.01 | -0.02 | 0.999 | 0.628 | 101.85 | 9.2 |
| 16.5 | 0.76 | 0.65 | 0.82 | -0.04 | -0.11 | 0.04 | 1.31 | 1.20 | 1.21 | 0.01 | -0.03 | -0.01 | 1.047 | 0.592 | 99.02 | 7.9 |
| 17.0 | 0.83 | 0.69 | 0.94 | -0.03 | -0.01 | 0.10 | 1.34 | 1.32 | 1.32 | 0.00 | 0.01 | 0.02 | 1.090 | 0.608 | 104.69 | 8.1 |
| 17.5 | 0.91 | 0.73 | 0.98 | -0.01 | -0.01 | 0.05 | 1.38 | 1.25 | 1.39 | 0.02 | 0.03 | 0.06 | 1.112 | 0.602 | 106.69 | 7.8 |
| 18.0 | 0.78 | 0.68 | 0.93 | -0.01 | -0.05 | 0.02 | 1.42 | 1.31 | 1.40 | 0.03 | 0.02 | 0.09 | 1.093 | 0.630 | 114.90 | 8.5 |
| 18.5 | 0.84 | 0.67 | 0.84 | -0.06 | -0.07 | -0.01 | 1.50 | 1.38 | 1.45 | 0.11 | 0.07 | 0.07 | 1.101 | 0.656 | 122.98 | 9.1 |
| 19.0 | 0.73 | 0.65 | 0.81 | -0.07 | -0.13 | -0.03 | 1.32 | 1.29 | 1.52 | 0.03 | 0.08 | 0.09 | 1.069 | 0.643 | 123.90 | 9.0 |
| 19.5 | 0.70 | 0.59 | 0.66 | -0.09 | -0.11 | -0.04 | 1.42 | 1.19 | 1.36 | 0.02 | 0.00 | 0.04 | 1.030 | 0.642 | 126.84 | 9.2 |
| 20.0 | 0.61 | 0.63 | 0.56 | -0.05 | -0.09 | -0.03 | 1.33 | 1.30 | 1.35 | 0.02 | 0.00 | 0.03 | 1.014 | 0.654 | 132.58 | 9.6 |
| 20.5 | 0.68 | 0.64 | 0.62 | -0.04 | -0.16 | -0.07 | 1.26 | 1.30 | 1.33 | -0.04 | 0.02 | 0.01 | 1.024 | 0.633 | 131.56 | 9.1 |
| 21.0 | 0.76 | 0.67 | 0.73 | -0.05 | -0.13 | -0.04 | 1.32 | 1.20 | 1.29 | -0.02 | -0.09 | 0.01 | 1.044 | 0.607 | 129.28 | 8.3 |
| 21.5 | 0.87 | 0.67 | 0.79 | -0.05 | -0.08 | 0.04 | 1.45 | 1.26 | 1.37 | -0.04 | -0.09 | 0.02 | 1.081 | 0.628 | 136.82 | 8.6 |
| 22.0 | 0.50 | 0.63 | 0.60 | -0.04 | -0.07 | -0.05 | 1.72 | 1.35 | 1.56 | -0.06 | -0.12 | 0.02 | 1.055 | 0.732 | 163.33 | 11.3 |
| 22.5 | 0.35 | 0.56 | 0.44 | -0.06 | 0.01 | -0.06 | 1.52 | 1.44 | 1.62 | -0.01 | -0.09 | -0.05 | 1.011 | 0.756 | 172.39 | 12.4 |
| 23.0 | 0.30 | 0.28 | 0.30 | 0.03 | -0.06 | 0.02 | 1.15 | 1.29 | 1.24 | -0.10 | 0.00 | -0.07 | 0.882 | 0.695 | 162.06 | 12.3 |
| 23.5 | 0.49 | 0.34 | 0.37 | -0.06 | 0.04 | 0.05 | 1.36 | 1.37 | 1.39 | 0.10 | -0.25 | -0.14 | 0.956 | 0.716 | 170.60 | 11.8 |
| 24.0 | 0.44 | 0.63 | 0.54 | -0.02 | -0.17 | -0.05 | 1.39 | 1.29 | 1.28 | -0.02 | -0.14 | 0.20 | 0.990 | 0.667 | 162.24 | 10.2 |
| 24.5 | -0.37 | 0.03 | 0.16 | -0.04 | 0.47 | -0.02 | 1.83 | 1.64 | 1.85 | 0.06 | -0.09 | -0.32 | 0.926 | 0.957 | 237.63 | 20.3 |
| 25.0 | -0.39 | 0.04 | 0.11 | 0.00 | 0.39 | 0.22 | 1.28 | 1.54 | 1.72 | 0.02 | -0.12 | 0.12 | 0.847 | 0.895 | 226.68 | 20.5 |

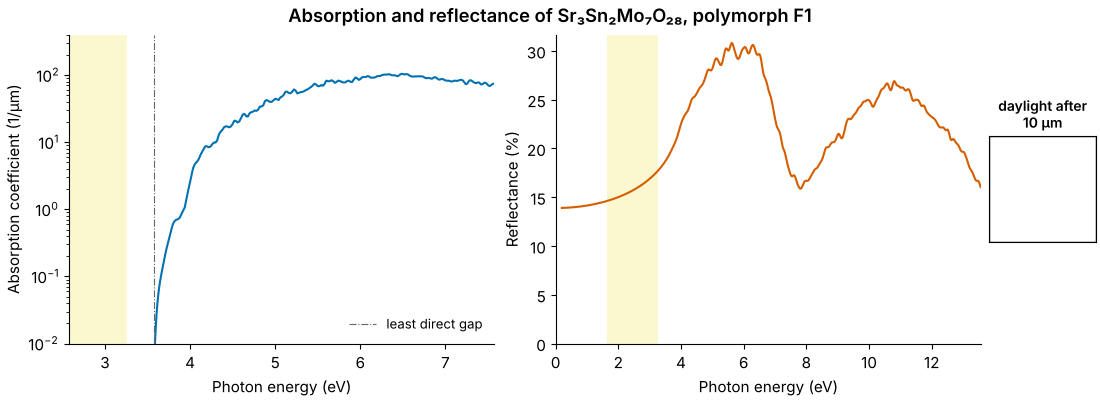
Ordering F1-2 (P1). The absorption coefficient of the mean permittivity (left), and the reflectance face on as a mean over polarisations, smoothed by 0.05 eV (middle), moved up by 1.01 eV to HSE06's gap. Yellow marks the visible range. The square is the colour of daylight after 10 µm of the crystal, with no loss to reflection.

Daylight that has passed 10 µm of the crystal has the CIELAB coordinates L* 100, a* 0, b* 0, which is colourless. With no shift it has L* 99, a* -24, b* 66, which is yellow. Daylight and the eye are the CIE's standards, D65 and the observer of 1931. Excitons, which are left out, absorb below the gap, and so could colour it.

These are the most prominent peaks of the mean ε₂ between bands below 14 eV, after smoothing by 0.1 eV. The shares are those of the transitions within 0.25 eV of each, by the shells on which they start and end.

| Energy (eV) | ε₂ | Largest shares |
| --- | --- | --- |
| 5.62 | 7.20 | O p → Mo d 60% and O p → O p 27% |
| 9.64 | 4.48 | O p → Mo d 45% and O p → O p 21% |

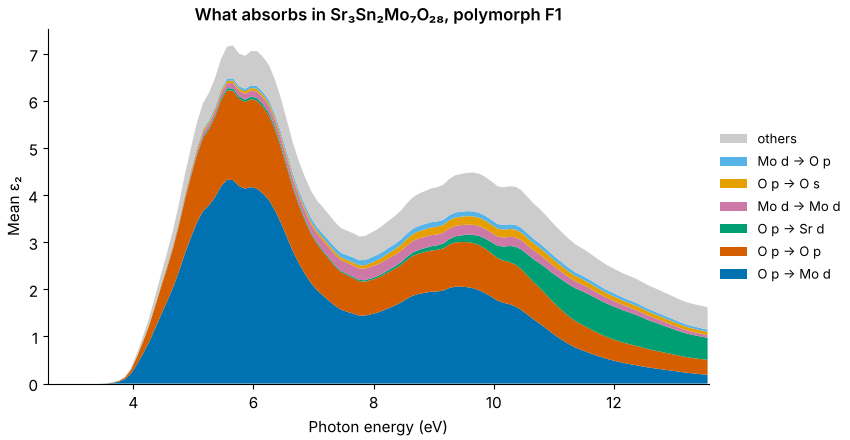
Ordering F1-2 (P1). The mean ε₂, moved up by 1.01 eV to HSE06's gap, smoothed by 0.1 eV and split by the shells on which its transitions start and end. The shares are those at the coarser mesh's points, by the states' weights in the atoms' spheres.

#### Energy loss and films

A fast electron loses energy in proportion to −Im(1/ε), which peaks at a plasmon, where ε₁ passes through zero. A peak at which ε₁ stays far from zero comes from transitions between bands, and the main plasmon can lie above the range shown. Local fields, which are left out, move such peaks, and transitions above 30 eV count here only by their static part. The curve is highest near the end of its range, and isn't reliable there, since local fields can damp such a rise strongly and the calculated bands are running out.

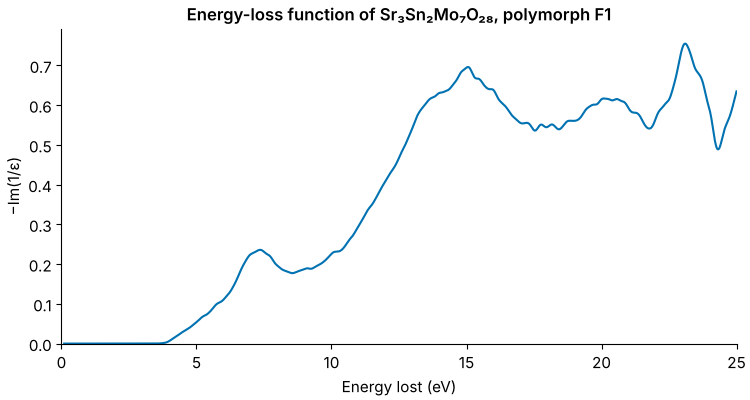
Ordering F1-2 (P1). The loss function of the mean permittivity, as fast electrons would see it at small angles, moved up by 1.01 eV to HSE06's gap, smoothed by 0.1 eV.

| Peak (eV) | −Im(1/ε) | ε₁ there | ε₂ there |
| --- | --- | --- | --- |
| 15.06 | 0.70 | 0.44 | 1.29 |
| 20.08 | 0.62 | 0.66 | 1.33 |
| 23.10 | 0.75 | 0.34 | 1.19 |

A free-standing film of thickness d passes the share |(1 − r²) e^(iδ) / (1 − r² e^(2iδ))|² of the light, with r = (√ε − 1)/(√ε + 1) and δ = 2π √ε d/λ. The table gives it in %, for the mean permittivity.

| Wavelength (nm) | 50 nm | 200 nm | 1000 nm |
| --- | --- | --- | --- |
| 193 | 0.6 | 0.0 | 0.0 |
| 248 | 6.0 | 0.0 | 0.0 |
| 355 | 58.7 | 79.4 | 71.5 |
| 405 | 52.4 | 53.9 | 90.4 |
| 486 | 52.8 | 93.9 | 53.8 |
| 589 | 57.5 | 54.8 | 67.3 |
| 656 | 61.0 | 58.7 | 90.0 |
| 1064 | 77.7 | 83.6 | 84.7 |
| 1550 | 87.6 | 57.9 | 84.8 |
| 2500 | 94.7 | 62.5 | 73.2 |

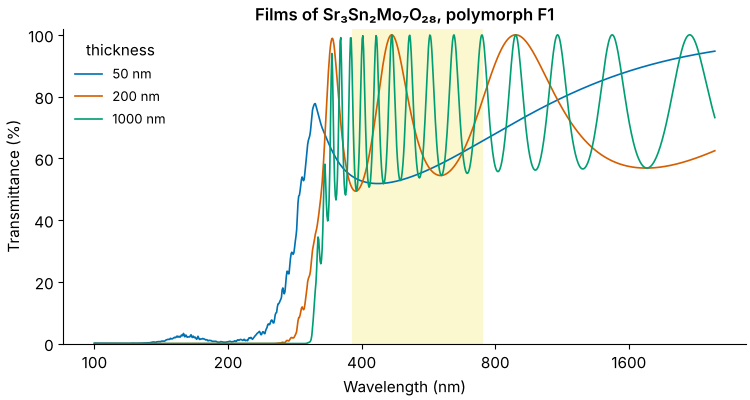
Ordering F1-2 (P1). The transmittance of free-standing films of fine grains, with their interference fringes, moved up by 1.01 eV to HSE06's gap. Yellow marks the visible range.

#### Refractive index

Under the gap the principal indices are the roots of the tensor's eigenvalues, and the birefringence is the greatest less the least. The lattice's part, which lowers the index in the infrared, is left out.

| Wavelength (nm) | Least | Middle | Greatest | Mean | Birefringence |
| --- | --- | --- | --- | --- | --- |
| 405 | 2.332 | 2.420 | 2.471 | 2.408 | 0.139 |
| 486 | 2.255 | 2.334 | 2.383 | 2.324 | 0.128 |
| 589 | 2.210 | 2.284 | 2.331 | 2.275 | 0.120 |
| 656 | 2.193 | 2.265 | 2.311 | 2.256 | 0.118 |
| 1064 | 2.153 | 2.220 | 2.265 | 2.213 | 0.112 |
| 1550 | 2.141 | 2.207 | 2.251 | 2.200 | 0.110 |
| 2500 | 2.135 | 2.200 | 2.244 | 2.193 | 0.109 |
| 5000 | 2.132 | 2.196 | 2.240 | 2.190 | 0.108 |

The Abbe number is (n₅₈₉ − 1)/(n₄₈₆ − n₆₅₆) = 1.2747/0.06810 = 19. Infrared phonons and excitons, which are missing, would both lower it.

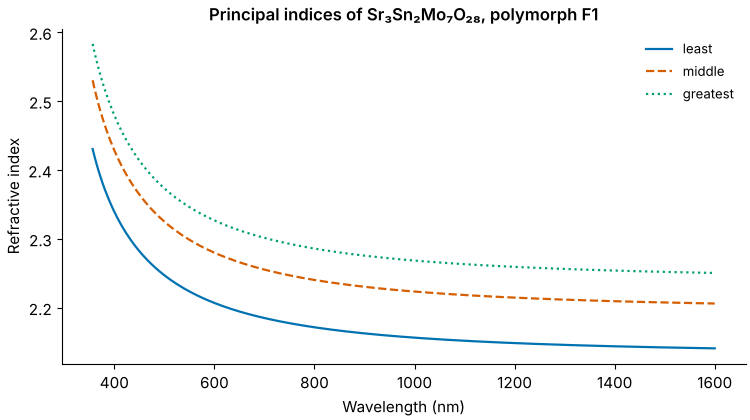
Ordering F1-2 (P1). The three principal refractive indices where the crystal doesn't absorb by direct transitions, moved up by 1.01 eV to HSE06's gap. The lattice's part is left out.

Up to 2.68 eV the mean permittivity fits Sellmeier's form n² = 2.4872 + 2.3053 λ²/(λ² − 0.04959), with λ in µm, and misses by 2.2e-04 as a root mean square. From it come the group index, n − λ dn/dλ, and the dispersion of the group velocity, λ³/(2πc²) d²n/dλ². The lattice's part, which turns the dispersion negative in the infrared, is left out.

| Wavelength (nm) | Index | Group index | Dispersion (fs²/mm) |
| --- | --- | --- | --- |
| 486 | 2.325 | 2.658 | 1125 |
| 589 | 2.275 | 2.472 | 736 |
| 656 | 2.257 | 2.407 | 603 |
| 1064 | 2.213 | 2.263 | 297 |
| 1550 | 2.200 | 2.223 | 190 |
| 2500 | 2.193 | 2.202 | 114 |

#### Excitons

The band structure's run gave the edges' curvatures along x, y and z, as inverse masses in units of the free electron's: 0.346, 0.399, 0.100 for holes and 0.892, 0.525, 0.005 for electrons. Their means are 0.282 and 0.474, so the reduced mass is μ = 1/(0.282 + 0.474) = 1.323. With the electronic permittivity ε = 4.79, the hydrogen model binds an exciton by 13.606 eV × μ/ε² = 784 meV, at a radius of 0.529 Å × ε/μ = 1.9 Å. That radius is under 8 Å, the least at which the model is trusted here, so the number only says that the exciton is tightly bound.

#### As a solar absorber

A film of thickness d with a mirror behind it absorbs the share 1 − exp(−2αd) of each energy in the standard spectrum AM1.5G (ASTM G173, 1000 W/m²), which gives its short-circuit current J. Its dark current is taken as the emission of a perfect absorber with its gap of 3.5761 eV, without spin–orbit coupling, at 300 K: J₀ = 2πq (kT)³ (x² + 2x + 2) exp(−x)/(h³c²) = 4.46e-54 mA/cm², with q the electron's charge and x the gap over kT. So a weak edge lowers the current, and isn't allowed to raise the open-circuit voltage, V = kT ln(J/J₀ + 1)/q. The efficiency is the greatest power on the diode's curve, J × V × the fill factor, over the sunlight's. All the sunlight above the gap would give 0.3 mA/cm² and 1.0%, which is Shockley and Queisser's limit. Defects, reflection and transport are left out.

| Thickness (nm) | J (mA/cm²) | Share of the light above the gap (%) | V (V) | Fill factor | Efficiency (%) |
| --- | --- | --- | --- | --- | --- |
| 50 | 0.01 | 4 | 3.063 | 0.952 | 0.0 |
| 100 | 0.02 | 7 | 3.079 | 0.952 | 0.1 |
| 200 | 0.04 | 13 | 3.095 | 0.952 | 0.1 |
| 500 | 0.09 | 27 | 3.113 | 0.952 | 0.3 |
| 1000 | 0.14 | 41 | 3.124 | 0.952 | 0.4 |
| 2000 | 0.19 | 57 | 3.132 | 0.952 | 0.6 |
| 5000 | 0.24 | 74 | 3.139 | 0.953 | 0.7 |

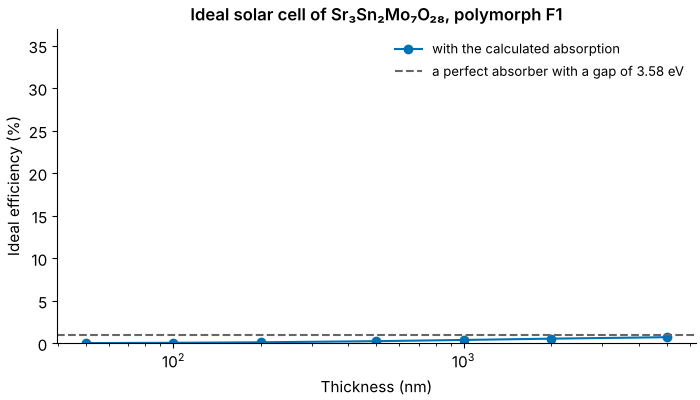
Ordering F1-2 (P1). An ideal solar cell's efficiency against the film's thickness, with two passes of the light and a perfect absorber's dark current.

#### Error bars

Each value was found again from the coarser mesh's spectrum, and with the gap raised by its own error bar. Its error bar is the root of the sum of the two changes' squares. That covers the sampling of the Brillouin zone alone. The last column has each value with r²SCAN+rVV10's own gap, and so shows how much it hangs on the functional. Neither covers excitons, local fields or the lattice's motion.

|  | Finer mesh | Coarser mesh | Gap raised by its error bar | ± | With no shift |
| --- | --- | --- | --- | --- | --- |
| Mean electronic permittivity after the shift | 4.792 | 4.804 | 4.792 | 0.012 | 5.380 |
| Least principal permittivity | 4.542 | 4.546 | 4.542 | 0.004 | 5.075 |
| Greatest principal permittivity | 5.015 | 5.024 | 5.014 | 0.009 | 5.648 |
| Mean index at 589 nm | 2.2747 | 2.2778 | 2.2746 | 0.0031 | 2.4788 |
| Birefringence at 589 nm without local fields | 0.1204 | 0.1219 | 0.1204 | 0.0015 | 0.1464 |
| Abbe number | 18.7 | 18.6 | 18.7 | 0.1 | – |
| Energy at which absorption first reaches 1 per µm (eV) | 3.926 | 3.894 | 3.926 | 0.032 | 2.946 |
| Absorption 0.5 eV above the least direct gap (1/µm) | 5.04 | 5.30 | 5.04 | 0.26 | 3.73 |
| Absorption 1 eV above the least direct gap (1/µm) | 20.36 | 19.79 | 20.37 | 0.57 | 15.73 |
| Ideal solar efficiency of a 500 nm film (%) | 0.26 | 0.28 | 0.26 | 0.02 | 5.79 |
| Ideal solar efficiency of a 2 µm film (%) | 0.56 | 0.56 | 0.55 | 0.01 | 8.08 |
| Solar limit of a perfect absorber with the same gap (%) | 0.98 | 0.98 | 0.98 | 0.00 | 11.32 |
| Reflectance at 589 nm (%) | 15.15 | 15.19 | 15.15 | 0.05 | 18.07 |

The error bar of HSE06's gaps is the 0.0008 eV between its two meshes, and covers the mesh alone.

### Means over the orderings

The weights are scaled to add to one: 0.826 and 0.174. The spread is the weighted standard deviation, and the error bar is the weighted mean of the orderings' own.

|  | F1-1 (P1) | F1-2 (P1) | Weighted mean | Spread |
| --- | --- | --- | --- | --- |
| Gap in r²SCAN+rVV10 (eV) | 2.80 | 2.57 | 2.76 | 0.09 |
| Least direct gap in r²SCAN+rVV10 (eV) | 2.84 | 2.57 | 2.79 | 0.10 |
| Gap in HSE06 (eV) | 3.86 | 3.58 | 3.81 ± 0.01 | 0.11 |
| Least direct gap after the shift (eV) | 3.89 | 3.58 | 3.84 ± 0.01 | 0.12 |
| Change of the gap by spin–orbit coupling (eV) | -0.02 | 0.00 | -0.02 | 0.01 |
| Gap in HSE06 with r²SCAN's spin–orbit change (eV) | 3.84 | 3.57 | 3.79 ± 0.01 | 0.10 |
| Mean electronic permittivity after the shift | 4.66 | 4.79 | 4.68 ± 0.01 | 0.05 |
| Most that the missing bands could add to it, by the sum rule | 0.64 | 0.63 | 0.64 | 0.00 |
| Least principal permittivity | 4.48 | 4.54 | 4.49 ± 0.01 | 0.02 |
| Greatest principal permittivity | 4.79 | 5.01 | 4.83 ± 0.01 | 0.09 |
| Mean permittivity with no shift | 5.24 | 5.38 | 5.26 | 0.06 |
| Mean index at 589 nm | 2.237 | 2.275 | 2.243 ± 0.003 | 0.014 |
| Birefringence at 589 nm without local fields | 0.079 | 0.120 | 0.086 ± 0.001 | 0.016 |
| Abbe number | 20 | 19 | 20 ± 1 | 1 |
| Energy at which absorption first reaches 1 per µm (eV) | 3.94 | 3.93 | 3.94 ± 0.02 | 0.01 |
| Absorption 0.5 eV above the least direct gap (1/µm) | 7.2 | 5.0 | 6.8 ± 0.9 | 0.8 |
| Absorption 1 eV above the least direct gap (1/µm) | 30.4 | 20.4 | 28.6 ± 2.1 | 3.8 |
| Exciton's radius in the hydrogen model (Å) | 1.1 | 1.9 | 1.3 | 0.3 |
| Ideal solar efficiency of a 500 nm film (%) | 0.1 | 0.3 | 0.1 ± 0.1 | 0.1 |
| Ideal solar efficiency of a 2 µm film (%) | 0.1 | 0.6 | 0.2 ± 0.1 | 0.2 |
| Solar limit of a perfect absorber with the same gap (%) | 0.2 | 1.0 | 0.3 ± 0.1 | 0.3 |
| Reflectance at 589 nm (%) | 14.6 | 15.1 | 14.7 ± 0.1 | 0.2 |

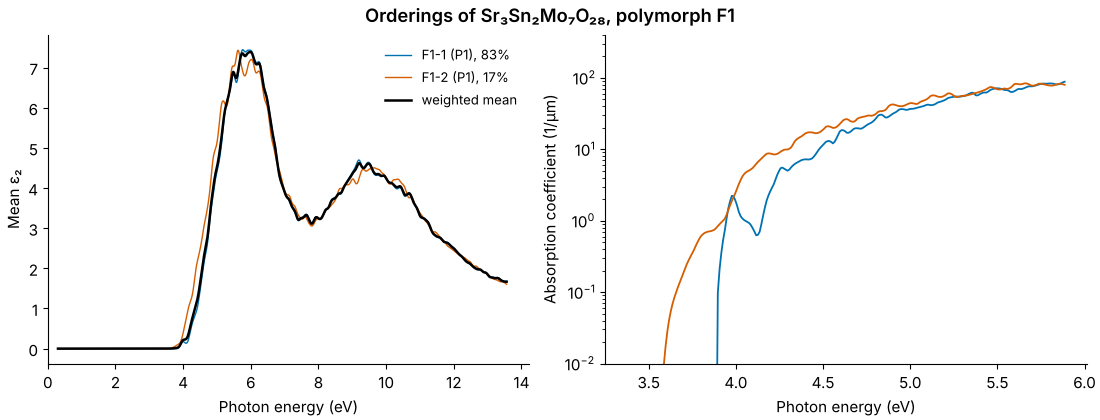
The mean ε₂ of each ordering, with the weight that it stands for at 300 K, and their weighted mean, smoothed by 0.05 eV (left), and each one's absorption near its edge (right). Any shift is each ordering's own.

### Limits

The shift rests on HSE06. Another hybrid can give another gap, which the error bars don't cover.

The exciton's radius is too small for the hydrogen model, so its binding is only a rough size.

Local fields differ between the axes, so they can change the birefringence by far more than its error bar here. A self-consistent response to a field includes them, and this spectrum doesn't.



Further known sources of error: the limited number of empty bands.

## The gap against temperature of Sr3Sn2Mo7O28 in polymorph F1

Structure: F1-1 (P1), 40 atoms, which stands for 83% of the polymorph's weight at 300 K; these results are for that ordering alone

Atoms move even at 0 K, and that moves the band edges. The shift is found here by freezing the motion. In a supercell every phonon is given its root mean square amplitude at a temperature, with a random sign, and DFT gives the levels of that one arrangement. Each pattern of signs is calculated forward and reversed, which cancels every term that is odd in the displacements, and several patterns show how much is left of the cross terms between modes. The same signs serve at every temperature. Freezing the atoms is sound between levels that lie far more than a phonon's energy apart, and is rough for closer ones.

The levels are from VASP with r²SCAN+rVV10 at a cutoff of 500 eV. The density is summed at the one wave vector (¼, ¼, ¼) of the supercell, which can split degenerate levels a little, and the wave vectors of the band edges are added with no weight. The weighted point alone sets the Fermi level, so the occupations that VASP prints at the others mean nothing, and the edges are found by counting bands. Only differences from the same supercell at rest are used. A single edge's shift is measured from the cell's mean electrostatic potential, and only the gap's is free of that reference.

### The supercells and their phonons

A displaced supercell samples only the phonons whose waves fit it, so it should be wide in every direction. Among the multiples of the cell of its size, the roundest was taken, and a smaller one to show how much the size matters.

| Supercell | Atoms | Rows, in the cell's vectors | Lengths (Å) | Volume (Å³) |
| --- | --- | --- | --- | --- |
| Main | 120 | 1 −1 0; 1 1 1; −1 0 1 | 11.40, 11.88, 12.54 | 1543 |
| Small | 40 | 1 0 0; 0 1 0; 0 0 1 | 7.42, 7.44, 10.09 | 514 |

The phonons come from PET-MAD, a potential learned from r²SCAN, which is the one meant here unless another is named, by displacements of 0.02 Å at DFT's lattice. Its atoms were first relaxed, and moved by at most 0.030 Å. The modes are then laid on DFT's own positions. All of that took 83 s of wall time on 16 virtual x86-64 CPUs (Intel(R) Xeon(R) Processor), loading included. The main supercell has 357 modes besides the translations, all real. Their frequencies in THz are:

```
1.76 1.77 1.77 1.97 2.15 2.16 2.16 2.27 2.27 2.33 2.42 2.42 2.51 2.51 2.58 2.60
2.60 2.63 2.68 2.68 2.80 2.82 2.82 2.87 2.87 2.89 2.96 2.96 3.00 3.09 3.09 3.13
3.25 3.32 3.39 3.39 3.42 3.42 3.56 3.56 3.60 3.63 3.63 3.68 3.72 3.72 3.81 3.83
3.83 3.83 3.90 3.97 3.97 4.02 4.02 4.11 4.11 4.22 4.31 4.31 4.37 4.42 4.42 4.46
4.48 4.48 4.53 4.53 4.53 4.64 4.69 4.69 4.81 4.81 4.81 4.89 4.89 4.94 4.96 4.96
4.97 5.02 5.02 5.03 5.16 5.16 5.20 5.25 5.25 5.31 5.36 5.43 5.43 5.51 5.54 5.54
5.67 5.67 5.76 5.76 5.77 5.90 5.93 5.93 6.00 6.00 6.00 6.11 6.19 6.19 6.36 6.40
6.40 6.44 6.44 6.44 6.49 6.62 6.62 6.74 6.76 6.82 6.82 6.86 6.86 6.89 6.89 6.92
6.96 7.00 7.02 7.02 7.11 7.17 7.17 7.20 7.30 7.30 7.35 7.48 7.48 7.54 7.54 7.65
7.65 7.66 7.71 7.73 7.73 7.85 7.92 7.92 8.07 8.10 8.12 8.12 8.23 8.29 8.29 8.39
8.44 8.44 8.53 8.53 8.55 8.74 8.75 8.75 8.92 8.92 8.96 8.98 9.11 9.14 9.14 9.17
9.20 9.25 9.25 9.31 9.31 9.52 9.52 9.60 9.63 9.63 9.66 9.74 9.74 9.87 9.96 9.97
9.97 10.05 10.05 10.06 10.11 10.15 10.15 10.40 10.40 10.47 10.56 10.56 10.64 10.64 10.66 10.79
10.82 10.82 10.92 10.92 10.94 11.12 11.12 11.14 11.16 11.25 11.25 11.35 11.35 11.35 11.40 11.47
11.47 11.53 11.60 11.60 11.76 11.82 11.82 11.87 11.87 11.92 12.14 12.14 12.15 12.29 12.29 12.40
12.55 12.57 12.57 12.59 12.59 12.75 12.80 12.82 12.82 13.21 13.21 13.21 13.62 13.62 13.66 13.85
13.85 13.86 14.05 14.21 14.21 14.22 14.43 14.45 14.45 14.71 14.71 14.80 14.93 14.93 15.15 15.19
15.19 15.72 15.76 15.76 16.62 16.62 16.81 18.05 18.05 18.19 18.64 18.64 18.81 19.07 19.07 19.08
19.89 19.99 19.99 20.31 20.52 20.52 21.03 21.03 21.07 21.78 22.10 22.10 22.30 22.49 22.49 22.57
22.66 22.66 22.77 22.92 22.92 23.69 23.86 23.86 24.06 24.34 24.34 24.50 24.63 24.63 24.84 24.92
24.92 25.01 25.12 25.14 25.14 25.43 25.43 25.83 26.16 26.26 26.26 26.34 26.34 26.51 26.95 26.95
27.01 27.09 27.26 27.26 27.34 27.46 27.46 27.60 27.60 27.68 27.91 27.91 28.16 28.27 28.27 28.46
28.65 28.65 29.28 29.48 29.48
```

A mode of angular frequency ω has the mean square amplitude σ² = (ħ/2ω) coth(ħω/2kT), in coordinates weighted by the square root of the mass. Summed over the modes, that gives each element's root mean square displacement along one axis, in pm:

| T (K) | O | Sr | Mo | Sn |
| --- | --- | --- | --- | --- |
| 0 | 5.9 | 4.0 | 3.2 | 3.0 |
| 75 | 6.2 | 4.7 | 3.5 | 3.3 |
| 150 | 7.0 | 6.1 | 4.4 | 4.1 |
| 300 | 8.9 | 8.3 | 5.9 | 5.6 |
| 600 | 12.2 | 11.7 | 8.2 | 7.8 |

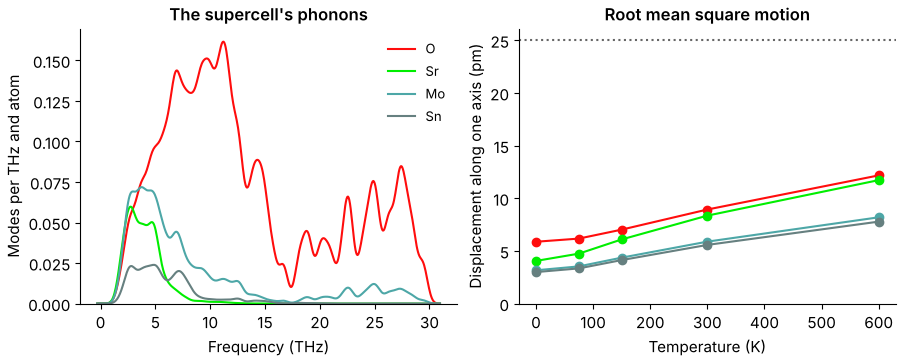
The phonons from which the supercell of 120 atoms is displaced, divided among the elements by their shares of each mode's kinetic energy (left), and each element's harmonic motion (right). Temperatures at which any element passes the dotted line aren't used.

Harmonic motion is taken as a guide only up to 25 pm, and the supercells are displaced as at 0, 300 and 600 K.

### The main supercell, of 120 atoms

At rest its 972 electrons fill 486 bands. VASP's settings, its cycles and its levels round the gap were:

```
ENCUT = 500
EDIFF = 3.6e-05
NBANDS = 594
ISMEAR = 0
SIGMA = 0.02
METAGGA = R2SCAN
LUSE_VDW = True
BPARAM = 11.95
CPARAM = 0.0093
ISYM = -1
```

```
       N       E                     dE             d eps       ncg     rms          rms(c)
DAV:   1    -0.164817017070E+04   -0.16482E+04   -0.27450E+01  6770   0.284E+01    0.211E+01
DAV:   2    -0.164659940990E+04    0.15708E+01   -0.46217E+00  7040   0.139E+01    0.133E+01
DAV:   3    -0.164658773388E+04    0.11676E-01   -0.13548E+00  6870   0.510E+00    0.812E+00
DAV:   4    -0.164651454865E+04    0.73185E-01   -0.35958E-01  6820   0.365E+00    0.926E-01
DAV:   5    -0.164650702993E+04    0.75187E-02   -0.92993E-02  6870   0.127E+00    0.759E-01
DAV:   6    -0.164650707719E+04   -0.47258E-04   -0.22102E-02  6930   0.484E-01    0.437E-01
DAV:   7    -0.164650692283E+04    0.15436E-03   -0.49794E-03  6930   0.267E-01    0.237E-01
DAV:   8    -0.164650694677E+04   -0.23940E-04   -0.15080E-03  6640   0.156E-01    0.810E-02
DAV:   9    -0.164650693937E+04    0.74048E-05   -0.23921E-04  3770   0.820E-02    0.301E-02
DAV:  10    -0.164650693139E+04    0.79794E-05   -0.46227E-05  2820   0.609E-02    0.117E-02
DAV:  11    -0.164650693195E+04   -0.56309E-06   -0.38341E-05  2840   0.526E-02    0.550E-03
DAV:  12    -0.164650693478E+04   -0.28322E-05   -0.24207E-05  2820   0.472E-02
   1 F= -.16465069E+04 E0= -.16465069E+04  d E =-.330089E-19
```

```
 k-point     2 :       0.0000    0.3333    0.3333
  band No.  band energies     occupation
    481       3.1313      2.00000
    482       3.1333      2.00000
    483       3.1588      2.00000
    484       3.2622      2.00000
    485       3.2907      2.00000
    486       3.4138      2.00000
    487       6.2390      0.00000
    488       6.2530      0.00000
    489       6.2584      0.00000
    490       6.3500      0.00000
    491       6.5090      0.00000
    492       6.5100      0.00000
 k-point     3 :       0.0833   -0.0834    0.0000
  band No.  band energies     occupation
    481       3.1075      2.00000
    482       3.1223      2.00000
    483       3.1376      2.00000
    484       3.2469      2.00000
    485       3.3022      2.00000
    486       3.4060      2.00000
    487       6.2182      0.00000
    488       6.2603      0.00000
    489       6.2643      0.00000
    490       6.3844      0.00000
    491       6.4737      0.00000
    492       6.5127      0.00000
```

In the supercell's zone the valence edge lies at (0, 0.333, 0.333), and the conduction edge at (0.083, −0.083, 0). The gap at rest is 6.2182 − 3.4138 = 2.8044 eV, the energy is −1646.5069 eV, and the root mean square force 0.007 eV/Å.

Vibrations mix levels that are closer than a phonon's energy, which here reaches 122 meV. So each edge is followed as the mean of a group of levels, cut off at the widest spacing that starts within 100 meV of the edge and ends beyond 35 meV. That is one level for the valence edge, at 3.4138 eV, and the mean of 3 levels within 0.046 eV for the conduction edge, at 6.2476 eV. Their separation at rest is 2.8338 eV, and its change is taken as the gap's shift.

#### Main supercell at 0 K

Pattern 1, forward: 12 cycles, energy −1642.1103 eV, root mean square force 0.989 eV/Å.

```
 k-point     2 :       0.0000    0.3333    0.3333
  band No.  band energies     occupation
    481       3.2370      2.00000
    482       3.2656      2.00000
    483       3.2966      2.00000
    484       3.3467      2.00000
    485       3.4304      2.00000
    486       3.5115      2.00000
    487       6.0526      0.00000
    488       6.1356      0.00000
    489       6.1877      0.00000
    490       6.3018      0.00000
    491       6.3951      0.00000
    492       6.4654      0.00000
 k-point     3 :       0.0833   -0.0834    0.0000
  band No.  band energies     occupation
    481       3.2362      2.00000
    482       3.2539      2.00000
    483       3.2889      2.00000
    484       3.3530      2.00000
    485       3.4388      2.00000
    486       3.5043      2.00000
    487       6.0501      0.00000
    488       6.1354      0.00000
    489       6.1863      0.00000
    490       6.3179      0.00000
    491       6.3877      0.00000
    492       6.4808      0.00000
```

Pattern 1, reversed: 13 cycles, energy −1642.1759 eV, root mean square force 0.926 eV/Å.

```
 k-point     2 :       0.0000    0.3333    0.3333
  band No.  band energies     occupation
    481       3.1887      2.00000
    482       3.2292      2.00000
    483       3.2857      2.00000
    484       3.3541      2.00000
    485       3.4328      2.00000
    486       3.5031      2.00000
    487       5.9893      0.00000
    488       6.2038      0.00000
    489       6.3019      0.00000
    490       6.3154      0.00000
    491       6.3675      0.00000
    492       6.4249      0.00000
 k-point     3 :       0.0833   -0.0834    0.0000
  band No.  band energies     occupation
    481       3.2114      2.00000
    482       3.2234      2.00000
    483       3.2757      2.00000
    484       3.3531      2.00000
    485       3.3960      2.00000
    486       3.5089      2.00000
    487       5.9878      0.00000
    488       6.2127      0.00000
    489       6.3105      0.00000
    490       6.3302      0.00000
    491       6.3623      0.00000
    492       6.4098      0.00000
```

Pattern 2, forward: 12 cycles, energy −1642.1111 eV, root mean square force 0.897 eV/Å.

```
 k-point     2 :       0.0000    0.3333    0.3333
  band No.  band energies     occupation
    481       3.1940      2.00000
    482       3.2924      2.00000
    483       3.2994      2.00000
    484       3.3283      2.00000
    485       3.3676      2.00000
    486       3.4457      2.00000
    487       6.0148      0.00000
    488       6.1014      0.00000
    489       6.1940      0.00000
    490       6.2661      0.00000
    491       6.2899      0.00000
    492       6.3883      0.00000
 k-point     3 :       0.0833   -0.0834    0.0000
  band No.  band energies     occupation
    481       3.2003      2.00000
    482       3.2885      2.00000
    483       3.3077      2.00000
    484       3.3472      2.00000
    485       3.3561      2.00000
    486       3.4222      2.00000
    487       6.0154      0.00000
    488       6.0967      0.00000
    489       6.1965      0.00000
    490       6.2666      0.00000
    491       6.2976      0.00000
    492       6.3796      0.00000
```

Pattern 2, reversed: 12 cycles, energy −1642.0914 eV, root mean square force 0.916 eV/Å.

```
 k-point     2 :       0.0000    0.3333    0.3333
  band No.  band energies     occupation
    481       3.2145      2.00000
    482       3.2751      2.00000
    483       3.3354      2.00000
    484       3.3849      2.00000
    485       3.4063      2.00000
    486       3.5800      2.00000
    487       6.0173      0.00000
    488       6.0980      0.00000
    489       6.1934      0.00000
    490       6.2575      0.00000
    491       6.3736      0.00000
    492       6.3899      0.00000
 k-point     3 :       0.0833   -0.0834    0.0000
  band No.  band energies     occupation
    481       3.1924      2.00000
    482       3.2658      2.00000
    483       3.3359      2.00000
    484       3.3754      2.00000
    485       3.4126      2.00000
    486       3.5754      2.00000
    487       6.0203      0.00000
    488       6.0907      0.00000
    489       6.2010      0.00000
    490       6.2732      0.00000
    491       6.3665      0.00000
    492       6.3907      0.00000
```

Pattern 3, forward: 12 cycles, energy −1642.1534 eV, root mean square force 0.952 eV/Å.

```
 k-point     2 :       0.0000    0.3333    0.3333
  band No.  band energies     occupation
    481       3.2608      2.00000
    482       3.2988      2.00000
    483       3.3139      2.00000
    484       3.3815      2.00000
    485       3.4246      2.00000
    486       3.5282      2.00000
    487       6.0065      0.00000
    488       6.1233      0.00000
    489       6.1490      0.00000
    490       6.2675      0.00000
    491       6.3629      0.00000
    492       6.4089      0.00000
 k-point     3 :       0.0833   -0.0834    0.0000
  band No.  band energies     occupation
    481       3.2430      2.00000
    482       3.2690      2.00000
    483       3.3355      2.00000
    484       3.3607      2.00000
    485       3.3995      2.00000
    486       3.5435      2.00000
    487       6.0003      0.00000
    488       6.1326      0.00000
    489       6.1618      0.00000
    490       6.2661      0.00000
    491       6.3560      0.00000
    492       6.4077      0.00000
```

Pattern 3, reversed: 12 cycles, energy −1642.1177 eV, root mean square force 0.938 eV/Å.

```
 k-point     2 :       0.0000    0.3333    0.3333
  band No.  band energies     occupation
    481       3.1707      2.00000
    482       3.2087      2.00000
    483       3.2585      2.00000
    484       3.2944      2.00000
    485       3.4018      2.00000
    486       3.5839      2.00000
    487       6.0238      0.00000
    488       6.1271      0.00000
    489       6.2204      0.00000
    490       6.2740      0.00000
    491       6.2888      0.00000
    492       6.3810      0.00000
 k-point     3 :       0.0833   -0.0834    0.0000
  band No.  band energies     occupation
    481       3.1780      2.00000
    482       3.2038      2.00000
    483       3.2508      2.00000
    484       3.3098      2.00000
    485       3.3967      2.00000
    486       3.5837      2.00000
    487       6.0184      0.00000
    488       6.1270      0.00000
    489       6.2074      0.00000
    490       6.2707      0.00000
    491       6.2966      0.00000
    492       6.3841      0.00000
```

| Pattern | Separation, forward (eV) | Reversed (eV) | Their mean (eV) | Less that at rest (meV) | Valence edge's shift (meV) | Conduction edge's shift (meV) |
| --- | --- | --- | --- | --- | --- | --- |
| 1 | 2.6124 | 2.6672 | 2.6398 | −194.0 | +93.5 | −100.5 |
| 2 | 2.6572 | 2.5240 | 2.5906 | −243.2 | +99.1 | −144.2 |
| 3 | 2.5700 | 2.5337 | 2.5519 | −281.9 | +142.2 | −139.7 |

The mean shift of the gap is −239.7 meV, with a standard error of 25.5 meV over the 3 patterns.

#### Main supercell at 300 K

Pattern 1, forward: 12 cycles, energy −1640.0896 eV, root mean square force 1.027 eV/Å.

```
 k-point     2 :       0.0000    0.3333    0.3333
  band No.  band energies     occupation
    481       3.2406      2.00000
    482       3.2839      2.00000
    483       3.2917      2.00000
    484       3.3937      2.00000
    485       3.5376      2.00000
    486       3.5791      2.00000
    487       5.9501      0.00000
    488       6.0883      0.00000
    489       6.1457      0.00000
    490       6.3008      0.00000
    491       6.3485      0.00000
    492       6.4498      0.00000
 k-point     3 :       0.0833   -0.0834    0.0000
  band No.  band energies     occupation
    481       3.2354      2.00000
    482       3.2697      2.00000
    483       3.3008      2.00000
    484       3.3920      2.00000
    485       3.5440      2.00000
    486       3.5773      2.00000
    487       5.9515      0.00000
    488       6.0877      0.00000
    489       6.1416      0.00000
    490       6.3032      0.00000
    491       6.3642      0.00000
    492       6.4710      0.00000
```

Pattern 1, reversed: 12 cycles, energy −1640.0268 eV, root mean square force 0.995 eV/Å.

```
 k-point     2 :       0.0000    0.3333    0.3333
  band No.  band energies     occupation
    481       3.2350      2.00000
    482       3.2907      2.00000
    483       3.3690      2.00000
    484       3.4343      2.00000
    485       3.4827      2.00000
    486       3.5529      2.00000
    487       5.8956      0.00000
    488       6.1637      0.00000
    489       6.2823      0.00000
    490       6.3051      0.00000
    491       6.3662      0.00000
    492       6.4112      0.00000
 k-point     3 :       0.0833   -0.0834    0.0000
  band No.  band energies     occupation
    481       3.2720      2.00000
    482       3.2952      2.00000
    483       3.3645      2.00000
    484       3.4154      2.00000
    485       3.4672      2.00000
    486       3.5514      2.00000
    487       5.8974      0.00000
    488       6.1702      0.00000
    489       6.2882      0.00000
    490       6.3191      0.00000
    491       6.3613      0.00000
    492       6.4005      0.00000
```

Pattern 2, forward: 12 cycles, energy −1640.0116 eV, root mean square force 0.948 eV/Å.

```
 k-point     2 :       0.0000    0.3333    0.3333
  band No.  band energies     occupation
    481       3.2314      2.00000
    482       3.3080      2.00000
    483       3.3387      2.00000
    484       3.3455      2.00000
    485       3.4106      2.00000
    486       3.4453      2.00000
    487       5.9601      0.00000
    488       6.0426      0.00000
    489       6.1674      0.00000
    490       6.2252      0.00000
    491       6.2719      0.00000
    492       6.3554      0.00000
 k-point     3 :       0.0833   -0.0834    0.0000
  band No.  band energies     occupation
    481       3.2343      2.00000
    482       3.3177      2.00000
    483       3.3401      2.00000
    484       3.3642      2.00000
    485       3.3989      2.00000
    486       3.4218      2.00000
    487       5.9606      0.00000
    488       6.0383      0.00000
    489       6.1717      0.00000
    490       6.2252      0.00000
    491       6.2759      0.00000
    492       6.3479      0.00000
```

Pattern 2, reversed: 12 cycles, energy −1639.9363 eV, root mean square force 0.969 eV/Å.

```
 k-point     2 :       0.0000    0.3333    0.3333
  band No.  band energies     occupation
    481       3.2510      2.00000
    482       3.3206      2.00000
    483       3.3584      2.00000
    484       3.4165      2.00000
    485       3.4681      2.00000
    486       3.6165      2.00000
    487       6.0059      0.00000
    488       6.0561      0.00000
    489       6.1296      0.00000
    490       6.2181      0.00000
    491       6.3391      0.00000
    492       6.3636      0.00000
 k-point     3 :       0.0833   -0.0834    0.0000
  band No.  band energies     occupation
    481       3.2383      2.00000
    482       3.3056      2.00000
    483       3.3648      2.00000
    484       3.4094      2.00000
    485       3.4668      2.00000
    486       3.6107      2.00000
    487       6.0092      0.00000
    488       6.0484      0.00000
    489       6.1365      0.00000
    490       6.2343      0.00000
    491       6.3426      0.00000
    492       6.3531      0.00000
```

Pattern 3, forward: 12 cycles, energy −1640.0723 eV, root mean square force 1.010 eV/Å.

```
 k-point     2 :       0.0000    0.3333    0.3333
  band No.  band energies     occupation
    481       3.3193      2.00000
    482       3.3587      2.00000
    483       3.3837      2.00000
    484       3.4430      2.00000
    485       3.4795      2.00000
    486       3.5158      2.00000
    487       5.9252      0.00000
    488       6.1196      0.00000
    489       6.1348      0.00000
    490       6.2678      0.00000
    491       6.3448      0.00000
    492       6.3778      0.00000
 k-point     3 :       0.0833   -0.0834    0.0000
  band No.  band energies     occupation
    481       3.2952      2.00000
    482       3.3395      2.00000
    483       3.3884      2.00000
    484       3.4060      2.00000
    485       3.4690      2.00000
    486       3.5402      2.00000
    487       5.9214      0.00000
    488       6.1308      0.00000
    489       6.1461      0.00000
    490       6.2760      0.00000
    491       6.3348      0.00000
    492       6.3757      0.00000
```

Pattern 3, reversed: 12 cycles, energy −1639.8964 eV, root mean square force 1.027 eV/Å.

```
 k-point     2 :       0.0000    0.3333    0.3333
  band No.  band energies     occupation
    481       3.2207      2.00000
    482       3.2377      2.00000
    483       3.3228      2.00000
    484       3.3636      2.00000
    485       3.4504      2.00000
    486       3.5913      2.00000
    487       5.9351      0.00000
    488       6.0700      0.00000
    489       6.1608      0.00000
    490       6.1947      0.00000
    491       6.2384      0.00000
    492       6.3312      0.00000
 k-point     3 :       0.0833   -0.0834    0.0000
  band No.  band energies     occupation
    481       3.2228      2.00000
    482       3.2513      2.00000
    483       3.3122      2.00000
    484       3.3855      2.00000
    485       3.4385      2.00000
    486       3.5930      2.00000
    487       5.9345      0.00000
    488       6.0620      0.00000
    489       6.1426      0.00000
    490       6.1918      0.00000
    491       6.2529      0.00000
    492       6.3436      0.00000
```

| Pattern | Separation, forward (eV) | Reversed (eV) | Their mean (eV) | Less that at rest (meV) | Valence edge's shift (meV) | Conduction edge's shift (meV) |
| --- | --- | --- | --- | --- | --- | --- |
| 1 | 2.4812 | 2.5657 | 2.5234 | −310.4 | +152.2 | −158.2 |
| 2 | 2.6116 | 2.4482 | 2.5299 | −303.9 | +117.1 | −186.8 |
| 3 | 2.5503 | 2.4551 | 2.5027 | −331.1 | +139.7 | −191.4 |

The mean shift of the gap is −315.1 meV, with a standard error of 8.2 meV over the 3 patterns.

#### Main supercell at 600 K

Pattern 1, forward: 12 cycles, energy −1636.0064 eV, root mean square force 1.195 eV/Å.

```
 k-point     2 :       0.0000    0.3333    0.3333
  band No.  band energies     occupation
    481       3.2995      2.00000
    482       3.3086      2.00000
    483       3.3455      2.00000
    484       3.4493      2.00000
    485       3.6685      2.00000
    486       3.8595      2.00000
    487       5.8207      0.00000
    488       6.0022      0.00000
    489       6.0758      0.00000
    490       6.2535      0.00000
    491       6.2923      0.00000
    492       6.3945      0.00000
 k-point     3 :       0.0833   -0.0834    0.0000
  band No.  band energies     occupation
    481       3.2914      2.00000
    482       3.3221      2.00000
    483       3.3433      2.00000
    484       3.4473      2.00000
    485       3.6756      2.00000
    486       3.8598      2.00000
    487       5.8232      0.00000
    488       6.0002      0.00000
    489       6.0736      0.00000
    490       6.2531      0.00000
    491       6.3209      0.00000
    492       6.4068      0.00000
```

Pattern 1, reversed: 12 cycles, energy −1635.7600 eV, root mean square force 1.191 eV/Å.

```
 k-point     2 :       0.0000    0.3333    0.3333
  band No.  band energies     occupation
    481       3.3303      2.00000
    482       3.3809      2.00000
    483       3.4615      2.00000
    484       3.5295      2.00000
    485       3.6024      2.00000
    486       3.6526      2.00000
    487       5.7692      0.00000
    488       6.1117      0.00000
    489       6.2298      0.00000
    490       6.2368      0.00000
    491       6.3236      0.00000
    492       6.3629      0.00000
 k-point     3 :       0.0833   -0.0834    0.0000
  band No.  band energies     occupation
    481       3.3615      2.00000
    482       3.3914      2.00000
    483       3.4402      2.00000
    484       3.5262      2.00000
    485       3.5949      2.00000
    486       3.6468      2.00000
    487       5.7730      0.00000
    488       6.1164      0.00000
    489       6.2279      0.00000
    490       6.2507      0.00000
    491       6.3175      0.00000
    492       6.3576      0.00000
```

Pattern 2, forward: 12 cycles, energy −1635.7860 eV, root mean square force 1.123 eV/Å.

```
 k-point     2 :       0.0000    0.3333    0.3333
  band No.  band energies     occupation
    481       3.3129      2.00000
    482       3.3303      2.00000
    483       3.4088      2.00000
    484       3.4412      2.00000
    485       3.5016      2.00000
    486       3.5197      2.00000
    487       5.8448      0.00000
    488       5.9667      0.00000
    489       6.1129      0.00000
    490       6.1647      0.00000
    491       6.2301      0.00000
    492       6.2919      0.00000
 k-point     3 :       0.0833   -0.0834    0.0000
  band No.  band energies     occupation
    481       3.3034      2.00000
    482       3.3641      2.00000
    483       3.4077      2.00000
    484       3.4425      2.00000
    485       3.4943      2.00000
    486       3.5098      2.00000
    487       5.8451      0.00000
    488       5.9624      0.00000
    489       6.1181      0.00000
    490       6.1658      0.00000
    491       6.2299      0.00000
    492       6.2876      0.00000
```

Pattern 2, reversed: 12 cycles, energy −1635.5797 eV, root mean square force 1.163 eV/Å.

```
 k-point     2 :       0.0000    0.3333    0.3333
  band No.  band energies     occupation
    481       3.3239      2.00000
    482       3.3983      2.00000
    483       3.4242      2.00000
    484       3.4581      2.00000
    485       3.5961      2.00000
    486       3.7023      2.00000
    487       5.9256      0.00000
    488       5.9819      0.00000
    489       6.0272      0.00000
    490       6.1446      0.00000
    491       6.2460      0.00000
    492       6.2768      0.00000
 k-point     3 :       0.0833   -0.0834    0.0000
  band No.  band energies     occupation
    481       3.3245      2.00000
    482       3.3816      2.00000
    483       3.4247      2.00000
    484       3.4587      2.00000
    485       3.5916      2.00000
    486       3.6944      2.00000
    487       5.9262      0.00000
    488       5.9789      0.00000
    489       6.0321      0.00000
    490       6.1596      0.00000
    491       6.2458      0.00000
    492       6.2706      0.00000
```

Pattern 3, forward: 12 cycles, energy −1635.8387 eV, root mean square force 1.212 eV/Å.

```
 k-point     2 :       0.0000    0.3333    0.3333
  band No.  band energies     occupation
    481       3.4017      2.00000
    482       3.4880      2.00000
    483       3.5036      2.00000
    484       3.5271      2.00000
    485       3.5815      2.00000
    486       3.6327      2.00000
    487       5.8018      0.00000
    488       6.0683      0.00000
    489       6.0784      0.00000
    490       6.1983      0.00000
    491       6.2706      0.00000
    492       6.3151      0.00000
 k-point     3 :       0.0833   -0.0834    0.0000
  band No.  band energies     occupation
    481       3.3946      2.00000
    482       3.4488      2.00000
    483       3.4855      2.00000
    484       3.5322      2.00000
    485       3.6115      2.00000
    486       3.6189      2.00000
    487       5.7994      0.00000
    488       6.0759      0.00000
    489       6.0938      0.00000
    490       6.2097      0.00000
    491       6.2652      0.00000
    492       6.3153      0.00000
```

Pattern 3, reversed: 12 cycles, energy −1635.4229 eV, root mean square force 1.258 eV/Å.

```
 k-point     2 :       0.0000    0.3333    0.3333
  band No.  band energies     occupation
    481       3.2937      2.00000
    482       3.3394      2.00000
    483       3.3816      2.00000
    484       3.4458      2.00000
    485       3.5539      2.00000
    486       3.6554      2.00000
    487       5.8240      0.00000
    488       5.9832      0.00000
    489       6.0572      0.00000
    490       6.1393      0.00000
    491       6.1643      0.00000
    492       6.2508      0.00000
 k-point     3 :       0.0833   -0.0834    0.0000
  band No.  band energies     occupation
    481       3.2991      2.00000
    482       3.3474      2.00000
    483       3.3879      2.00000
    484       3.4550      2.00000
    485       3.5444      2.00000
    486       3.6593      2.00000
    487       5.8270      0.00000
    488       5.9744      0.00000
    489       6.0368      0.00000
    490       6.1369      0.00000
    491       6.1751      0.00000
    492       6.2694      0.00000
```

| Pattern | Separation, forward (eV) | Reversed (eV) | Their mean (eV) | Less that at rest (meV) | Valence edge's shift (meV) | Conduction edge's shift (meV) |
| --- | --- | --- | --- | --- | --- | --- |
| 1 | 2.1062 | 2.3865 | 2.2463 | −587.5 | +342.2 | −245.2 |
| 2 | 2.4555 | 2.2768 | 2.3661 | −467.7 | +197.2 | −270.5 |
| 3 | 2.3570 | 2.2907 | 2.3238 | −510.0 | +230.2 | −279.7 |

The mean shift of the gap is −521.7 meV, with a standard error of 35.1 meV over the 3 patterns.

### The small supercell, of 40 atoms

At rest its 324 electrons fill 162 bands. VASP's settings, its cycles and its levels round the gap were:

```
ENCUT = 500
EDIFF = 1.2e-05
NBANDS = 198
ISMEAR = 0
SIGMA = 0.02
METAGGA = R2SCAN
LUSE_VDW = True
BPARAM = 11.95
CPARAM = 0.0093
ISYM = -1
```

```
       N       E                     dE             d eps       ncg     rms          rms(c)
DAV:   1    -0.549065276061E+03   -0.54907E+03   -0.77844E+00  2160   0.195E+01    0.144E+01
DAV:   2    -0.548869784238E+03    0.19549E+00   -0.93563E-01  2175   0.967E+00    0.816E+00
DAV:   3    -0.548899202780E+03   -0.29419E-01   -0.27288E-01  2370   0.463E+00    0.330E+00
DAV:   4    -0.548845134400E+03    0.54068E-01   -0.86918E-02  2415   0.265E+00    0.530E-01
DAV:   5    -0.548845741655E+03   -0.60725E-03   -0.21930E-02  2235   0.806E-01    0.359E-01
DAV:   6    -0.548845792279E+03   -0.50624E-04   -0.28320E-03  2325   0.296E-01    0.227E-01
DAV:   7    -0.548845794383E+03   -0.21037E-05   -0.50307E-04  2355   0.135E-01    0.647E-02
DAV:   8    -0.548845760576E+03    0.33807E-04   -0.77168E-05  1740   0.673E-02    0.322E-02
DAV:   9    -0.548845758742E+03    0.18343E-05   -0.12190E-05   975   0.357E-02    0.148E-02
DAV:  10    -0.548845752612E+03    0.61302E-05   -0.96992E-06   900   0.401E-02    0.535E-03
DAV:  11    -0.548845752636E+03   -0.24214E-07   -0.59749E-06   900   0.270E-02    0.462E-03
DAV:  12    -0.548845751598E+03    0.10378E-05   -0.42644E-06   900   0.305E-02
   1 F= -.54884575E+03 E0= -.54884575E+03  d E =-.863065E-24
```

```
 k-point     2 :       0.0000    0.0000    0.3333
  band No.  band energies     occupation
    157       2.8729      2.00000
    158       2.9260      2.00000
    159       3.0019      2.00000
    160       3.0451      2.00000
    161       3.1301      2.00000
    162       3.4115      1.99996
    163       6.2513      0.00000
    164       6.3505      0.00000
    165       6.5234      0.00000
    166       6.6953      0.00000
    167       6.7520      0.00000
    168       6.9162      0.00000
 k-point     1 :       0.2500    0.2500    0.2500
  band No.  band energies     occupation
    157       2.8449      2.00000
    158       2.9007      2.00000
    159       2.9535      2.00000
    160       3.0842      2.00000
    161       3.1277      2.00000
    162       3.3268      2.00000
    163       6.2151      0.00000
    164       6.4844      0.00000
    165       6.6174      0.00000
    166       6.6822      0.00000
    167       6.8580      0.00000
    168       6.9122      0.00000
```

In the supercell's zone the valence edge lies at (0, 0, 0.333), and the conduction edge at (0.25, 0.25, 0.25). The gap at rest is 6.2151 − 3.4115 = 2.8036 eV, the energy is −548.8458 eV, and the root mean square force 0.017 eV/Å.

Vibrations mix levels that are closer than a phonon's energy, which here reaches 121 meV. So each edge is followed as the mean of a group of levels, cut off at the widest spacing that starts within 100 meV of the edge and ends beyond 35 meV. That is one level for the valence edge, at 3.4115 eV, and one level for the conduction edge, at 6.2151 eV. Their separation at rest is 2.8036 eV, and its change is taken as the gap's shift.

#### Small supercell at 300 K

Pattern 1, forward: 12 cycles, energy −546.6915 eV, root mean square force 0.964 eV/Å.

```
 k-point     2 :       0.0000    0.0000    0.3333
  band No.  band energies     occupation
    157       3.0383      2.00000
    158       3.0726      2.00000
    159       3.1140      2.00000
    160       3.2091      2.00000
    161       3.3756      2.00000
    162       3.5043      1.99994
    163       6.2231      0.00000
    164       6.3282      0.00000
    165       6.4998      0.00000
    166       6.6058      0.00000
    167       6.6209      0.00000
    168       6.7889      0.00000
 k-point     1 :       0.2500    0.2500    0.2500
  band No.  band energies     occupation
    157       3.0213      2.00000
    158       3.0718      2.00000
    159       3.1629      2.00000
    160       3.1823      2.00000
    161       3.3462      2.00000
    162       3.3974      2.00000
    163       6.1708      0.00000
    164       6.3779      0.00000
    165       6.4783      0.00000
    166       6.5659      0.00000
    167       6.7047      0.00000
    168       6.7503      0.00000
```

Pattern 1, reversed: 12 cycles, energy −546.7381 eV, root mean square force 1.064 eV/Å.

```
 k-point     2 :       0.0000    0.0000    0.3333
  band No.  band energies     occupation
    157       3.0302      2.00000
    158       3.0709      2.00000
    159       3.1387      2.00000
    160       3.1638      2.00000
    161       3.2518      2.00000
    162       3.5444      2.00000
    163       5.9956      0.00000
    164       6.2653      0.00000
    165       6.4531      0.00000
    166       6.6372      0.00000
    167       6.8001      0.00000
    168       6.8562      0.00000
 k-point     1 :       0.2500    0.2500    0.2500
  band No.  band energies     occupation
    157       3.0140      2.00000
    158       3.0548      2.00000
    159       3.1135      2.00000
    160       3.1933      2.00000
    161       3.2751      2.00000
    162       3.4577      2.00000
    163       6.0498      0.00000
    164       6.4246      0.00000
    165       6.4452      0.00000
    166       6.6766      0.00000
    167       6.7949      0.00000
    168       6.8991      0.00000
```

Pattern 2, forward: 12 cycles, energy −546.6907 eV, root mean square force 1.008 eV/Å.

```
 k-point     2 :       0.0000    0.0000    0.3333
  band No.  band energies     occupation
    157       2.9767      2.00000
    158       3.0691      2.00000
    159       3.1197      2.00000
    160       3.1620      2.00000
    161       3.2879      2.00000
    162       3.5446      1.99451
    163       5.9498      0.00000
    164       6.1614      0.00000
    165       6.3474      0.00000
    166       6.4388      0.00000
    167       6.7077      0.00000
    168       6.7587      0.00000
 k-point     1 :       0.2500    0.2500    0.2500
  band No.  band energies     occupation
    157       2.9834      2.00000
    158       3.0542      2.00000
    159       3.0980      2.00000
    160       3.1498      2.00000
    161       3.2835      2.00000
    162       3.4627      2.00000
    163       6.0105      0.00000
    164       6.2512      0.00000
    165       6.4180      0.00000
    166       6.5974      0.00000
    167       6.7269      0.00000
    168       6.8311      0.00000
```

Pattern 2, reversed: 12 cycles, energy −546.7364 eV, root mean square force 0.974 eV/Å.

```
 k-point     2 :       0.0000    0.0000    0.3333
  band No.  band energies     occupation
    157       2.9761      2.00000
    158       3.0680      2.00000
    159       3.1099      2.00000
    160       3.1940      2.00000
    161       3.3625      2.00000
    162       3.4532      2.00000
    163       6.1737      0.00000
    164       6.4367      0.00000
    165       6.5589      0.00000
    166       6.6898      0.00000
    167       6.7762      0.00000
    168       6.8273      0.00000
 k-point     1 :       0.2500    0.2500    0.2500
  band No.  band energies     occupation
    157       2.9964      2.00000
    158       3.0203      2.00000
    159       3.1159      2.00000
    160       3.2141      2.00000
    161       3.3553      2.00000
    162       3.4203      2.00000
    163       6.2120      0.00000
    164       6.4833      0.00000
    165       6.5205      0.00000
    166       6.7061      0.00000
    167       6.7716      0.00000
    168       6.9260      0.00000
```

| Pattern | Separation, forward (eV) | Reversed (eV) | Their mean (eV) | Less that at rest (meV) | Valence edge's shift (meV) | Conduction edge's shift (meV) |
| --- | --- | --- | --- | --- | --- | --- |
| 1 | 2.6665 | 2.5054 | 2.5859 | −217.6 | +112.8 | −104.8 |
| 2 | 2.4659 | 2.7588 | 2.6124 | −191.2 | +87.4 | −103.8 |

The mean shift of the gap is −204.4 meV, with a standard error of 13.2 meV over the 2 patterns.

### Wider groups of levels

Displacements also make the edge's levels repel those a little further out. That narrows the gap in the real crystal too, but a supercell holds only a few of those levels, and one that happens to lie close can push far too hard. In a flat band the outermost level is also just that of the site which the displacements favour most. The mean of a wider group, cut off at the widest spacing between 0.15 and 0.35 eV from the edge, has none of these effects among its own levels, real or not, though it keeps those with deeper ones, and may take in other bands that move differently. Its difference from the edge's own shift is counted as an error. In the main supercell the wide groups have 3 and 3 of the valence and conduction levels, whose means lie 2.9254 eV apart at rest. In the small supercell the wide groups have 1 and 1 of the valence and conduction levels, whose means lie 2.8036 eV apart at rest.

| Supercell | T (K) | Pattern | Separation, forward (eV) | Reversed (eV) | Their mean less that at rest (meV) |
| --- | --- | --- | --- | --- | --- |
| Main | 0 | 1 | 2.6944 | 2.7403 | −208.0 |
| Main | 0 | 2 | 2.7223 | 2.6469 | −240.7 |
| Main | 0 | 3 | 2.6535 | 2.6909 | −253.2 |
| Main | 300 | 1 | 2.5568 | 2.6286 | −332.7 |
| Main | 300 | 2 | 2.6564 | 2.5643 | −315.0 |
| Main | 300 | 3 | 2.5867 | 2.5779 | −343.1 |
| Main | 600 | 1 | 2.3066 | 2.4443 | −550.0 |
| Main | 600 | 2 | 2.4877 | 2.3936 | −484.7 |
| Main | 600 | 3 | 2.4093 | 2.3944 | −523.6 |
| Small | 300 | 1 | 2.6665 | 2.5054 | −217.6 |
| Small | 300 | 2 | 2.4659 | 2.7588 | −191.2 |

### The amplitudes against DFT's forces

The displaced supercells also test the amplitudes. DFT's forces F do the work W = −F·u against the displacements u, which for harmonic motion is twice the energy E above rest. So 2E − W/2 is the quadratic part of DFT's energy, which should equal the potential's harmonic energy, and W/2 − E is the quartic part.

| T (K) | Pattern | Potential's harmonic energy (eV) | E, mean of the pair (eV) | W, mean of the pair (eV) | Quadratic part (eV) | Quartic part (eV) |
| --- | --- | --- | --- | --- | --- | --- |
| 0 | 1 | 4.223 | 4.364 | 8.734 | 4.361 | 0.003 |
| 0 | 2 | 4.223 | 4.406 | 8.832 | 4.395 | 0.011 |
| 0 | 3 | 4.223 | 4.371 | 8.763 | 4.361 | 0.010 |
| 300 | 1 | 6.206 | 6.449 | 12.958 | 6.418 | 0.030 |
| 300 | 2 | 6.206 | 6.533 | 13.187 | 6.473 | 0.060 |
| 300 | 3 | 6.206 | 6.523 | 13.251 | 6.420 | 0.103 |
| 600 | 1 | 10.122 | 10.624 | 21.526 | 10.484 | 0.139 |
| 600 | 2 | 10.122 | 10.824 | 22.182 | 10.557 | 0.267 |
| 600 | 3 | 10.122 | 10.876 | 22.532 | 10.486 | 0.390 |

The mean work over twice the potential's mean harmonic energy is r = 1.039 at 0 K, r = 1.058 at 300 K and r = 1.091 at 600 K. A ratio above 1, from either part, means that DFT's own amplitudes would be smaller. Their squares, and with them the shift, go as 1/√r at 0 K and nearer to 1/r when warm.

### Polar waves longer than the supercell

A periodic supercell holds no wave longer than itself, and so misses the long-range field of those longitudinal optical phonons, which binds a free electron and a free hole. That part is added by Fröhlich's model, to lowest order, over a sphere of wave vectors with the volume of the supercell's zone. Its radius is q = (6π²/1543)^(1/3) = 0.3373 Å⁻¹. A phonon of energy ħω and strength s moves an edge of mass m into the gap by s (e²k/π) [(n + 1) arctan(q/k) + (n/2) ln|(q − k)/(q + k)|], where k = √(2mω/ħ), n is its Bose occupation and e² = 14.400 eV Å. The second term, for absorption, works against the first, so this part need not grow on warming. Its singularity at q = k is rounded off over a tenth of k.

The phonons and strengths are the poles of the inverse of the direction-averaged permittivity, from this structure's Born charges, modes at Γ and electronic permittivity, ε∞ = 4.417. Those three are taken from the calculation of the permittivity and Born charges, by perturbation theory and finite displacements. The strengths add up to 0.1578, which is 1/ε∞ less the inverse of the static permittivity. The bands' curvatures are second differences of VASP's r²SCAN levels in the relaxed structure, at each edge and 0.05 Å⁻¹ to either side of it:

| Inverse mass (1/mₑ) | Along x | Along y | Along z |
| --- | --- | --- | --- |
| Holes | 0.178 | 0.320 | 0.005 |
| Electrons | 0.163 | 0.588 | 0.131 |

The masses are the inverses of these, and are capped at 50 electron masses. An inverse mass under 0.1 means that the level moves by under 1 meV over that step, or the wrong way, so it shows little more than that the band is flat there. The formula is averaged over 400 directions d, along each of which the inverse mass is the sum of d²/m over x, y and z.

| Phonon (meV) | Strength s | Hole at 0 K (meV) | Electron at 0 K (meV) | Hole at 300 K (meV) | Electron at 300 K (meV) | Hole at 600 K (meV) | Electron at 600 K (meV) |
| --- | --- | --- | --- | --- | --- | --- | --- |
| 7.42 | 0.0038 | 2.5 | 2.0 | 7.2 | 6.7 | 12.7 | 12.2 |
| 8.26 | 0.0002 | 0.1 | 0.1 | 0.4 | 0.4 | 0.7 | 0.7 |
| 9.67 | 0.0002 | 0.1 | 0.1 | 0.2 | 0.2 | 0.4 | 0.4 |
| 10.86 | 0.0002 | 0.2 | 0.1 | 0.4 | 0.4 | 0.6 | 0.6 |
| 11.06 | 0.0005 | 0.4 | 0.3 | 0.8 | 0.8 | 1.2 | 1.3 |
| 11.76 | 0.0009 | 0.7 | 0.6 | 1.3 | 1.3 | 2.1 | 2.2 |
| 12.11 | 0.0004 | 0.3 | 0.2 | 0.5 | 0.5 | 0.8 | 0.8 |
| 12.55 | 0.0006 | 0.5 | 0.4 | 0.9 | 0.9 | 1.3 | 1.4 |
| 13.09 | 0.0003 | 0.2 | 0.2 | 0.4 | 0.4 | 0.6 | 0.7 |
| 13.85 | 0.0009 | 0.7 | 0.6 | 1.2 | 1.2 | 1.8 | 2.0 |
| 14.13 | 0.0007 | 0.6 | 0.5 | 0.9 | 0.9 | 1.4 | 1.5 |
| 15.18 | 0.0002 | 0.2 | 0.2 | 0.3 | 0.3 | 0.4 | 0.5 |
| 15.79 | 0.0003 | 0.2 | 0.2 | 0.3 | 0.3 | 0.5 | 0.5 |
| 16.16 | 0.0001 | 0.1 | 0.1 | 0.2 | 0.2 | 0.2 | 0.3 |
| 16.22 | 0.0005 | 0.4 | 0.3 | 0.6 | 0.6 | 0.8 | 0.9 |
| 16.62 | 0.0011 | 0.9 | 0.8 | 1.3 | 1.3 | 1.8 | 2.1 |
| 17.76 | 0.0006 | 0.5 | 0.4 | 0.7 | 0.7 | 0.9 | 1.0 |
| 18.67 | 0.0002 | 0.2 | 0.2 | 0.3 | 0.3 | 0.3 | 0.4 |
| 18.84 | 0.0005 | 0.4 | 0.3 | 0.5 | 0.5 | 0.7 | 0.8 |
| 19.06 | 0.0005 | 0.5 | 0.4 | 0.6 | 0.6 | 0.8 | 0.9 |
| 19.77 | 0.0011 | 1.0 | 0.8 | 1.2 | 1.2 | 1.6 | 1.9 |
| 20.43 | 0.0003 | 0.3 | 0.2 | 0.3 | 0.3 | 0.4 | 0.5 |
| 20.92 | 0.0003 | 0.2 | 0.2 | 0.3 | 0.3 | 0.4 | 0.4 |
| 21.48 | 0.0018 | 1.7 | 1.4 | 2.0 | 2.0 | 2.5 | 3.0 |
| 22.14 | 0.0003 | 0.3 | 0.2 | 0.3 | 0.3 | 0.4 | 0.5 |
| 22.54 | 0.0007 | 0.7 | 0.6 | 0.8 | 0.8 | 1.0 | 1.2 |
| 23.29 | 0.0014 | 1.3 | 1.1 | 1.5 | 1.5 | 1.7 | 2.1 |
| 24.59 | 0.0007 | 0.7 | 0.6 | 0.8 | 0.8 | 0.9 | 1.1 |
| 24.94 | 0.0006 | 0.6 | 0.5 | 0.6 | 0.6 | 0.7 | 0.9 |
| 25.25 | 0.0001 | 0.1 | 0.1 | 0.1 | 0.1 | 0.2 | 0.2 |
| 25.70 | 0.0008 | 0.8 | 0.6 | 0.8 | 0.8 | 0.9 | 1.1 |
| 26.99 | 0.0015 | 1.5 | 1.3 | 1.6 | 1.6 | 1.8 | 2.2 |
| 27.13 | 0.0002 | 0.2 | 0.2 | 0.2 | 0.2 | 0.2 | 0.3 |
| 27.54 | 0.0017 | 1.7 | 1.4 | 1.8 | 1.8 | 1.9 | 2.3 |
| 28.08 | 0.0008 | 0.8 | 0.6 | 0.8 | 0.8 | 0.9 | 1.1 |
| 28.39 | 0.0001 | 0.1 | 0.1 | 0.1 | 0.1 | 0.1 | 0.2 |
| 30.07 | 0.0001 | 0.1 | 0.1 | 0.1 | 0.1 | 0.1 | 0.2 |
| 30.32 | 0.0002 | 0.2 | 0.2 | 0.2 | 0.2 | 0.2 | 0.3 |
| 30.68 | 0.0023 | 2.3 | 2.0 | 2.4 | 2.3 | 2.5 | 3.0 |
| 31.19 | 0.0021 | 2.1 | 1.8 | 2.2 | 2.1 | 2.2 | 2.7 |
| 32.34 | 0.0003 | 0.3 | 0.2 | 0.3 | 0.3 | 0.3 | 0.4 |
| 32.56 | 0.0005 | 0.5 | 0.5 | 0.5 | 0.5 | 0.6 | 0.7 |
| 33.13 | 0.0019 | 2.0 | 1.7 | 2.0 | 2.0 | 2.0 | 2.4 |
| 34.39 | 0.0002 | 0.2 | 0.2 | 0.2 | 0.2 | 0.2 | 0.2 |
| 34.71 | 0.0012 | 1.2 | 1.1 | 1.2 | 1.2 | 1.2 | 1.4 |
| 35.81 | 0.0012 | 1.3 | 1.1 | 1.3 | 1.3 | 1.3 | 1.5 |
| 36.29 | 0.0011 | 1.1 | 1.0 | 1.1 | 1.1 | 1.1 | 1.3 |
| 37.05 | 0.0003 | 0.4 | 0.3 | 0.4 | 0.3 | 0.3 | 0.4 |
| 38.39 | 0.0012 | 1.2 | 1.1 | 1.2 | 1.2 | 1.2 | 1.4 |
| 38.67 | 0.0017 | 1.9 | 1.6 | 1.8 | 1.8 | 1.7 | 2.0 |
| 39.00 | 0.0002 | 0.2 | 0.2 | 0.2 | 0.2 | 0.2 | 0.2 |
| 39.34 | 0.0021 | 2.3 | 2.0 | 2.2 | 2.1 | 2.1 | 2.4 |
| 40.53 | 0.0001 | 0.1 | 0.1 | 0.1 | 0.1 | 0.1 | 0.1 |
| 41.13 | 0.0032 | 3.5 | 3.1 | 3.4 | 3.3 | 3.2 | 3.7 |
| 41.55 | 0.0003 | 0.3 | 0.2 | 0.3 | 0.3 | 0.3 | 0.3 |
| 41.89 | 0.0025 | 2.8 | 2.4 | 2.7 | 2.5 | 2.5 | 2.8 |
| 43.15 | 0.0021 | 2.3 | 2.0 | 2.3 | 2.1 | 2.1 | 2.3 |
| 44.15 | 0.0038 | 4.2 | 3.7 | 4.1 | 3.8 | 3.7 | 4.2 |
| 45.69 | 0.0006 | 0.7 | 0.6 | 0.6 | 0.6 | 0.6 | 0.7 |
| 46.30 | 0.0012 | 1.4 | 1.2 | 1.3 | 1.2 | 1.2 | 1.3 |
| 46.88 | 0.0001 | 0.2 | 0.1 | 0.2 | 0.1 | 0.1 | 0.2 |
| 47.11 | 0.0001 | 0.1 | 0.1 | 0.1 | 0.1 | 0.1 | 0.1 |
| 48.03 | 0.0002 | 0.2 | 0.2 | 0.2 | 0.2 | 0.2 | 0.2 |
| 48.49 | 0.0013 | 1.4 | 1.3 | 1.4 | 1.3 | 1.2 | 1.3 |
| 49.01 | 0.0045 | 5.1 | 4.4 | 4.8 | 4.5 | 4.3 | 4.7 |
| 49.94 | 0.0009 | 1.0 | 0.9 | 1.0 | 0.9 | 0.9 | 1.0 |
| 50.54 | 0.0007 | 0.8 | 0.7 | 0.7 | 0.7 | 0.7 | 0.7 |
| 51.65 | 0.0004 | 0.5 | 0.4 | 0.5 | 0.4 | 0.4 | 0.4 |
| 52.35 | 0.0002 | 0.3 | 0.2 | 0.2 | 0.2 | 0.2 | 0.2 |
| 52.97 | 0.0007 | 0.8 | 0.7 | 0.8 | 0.7 | 0.7 | 0.7 |
| 53.88 | 0.0002 | 0.2 | 0.2 | 0.2 | 0.2 | 0.2 | 0.2 |
| 54.60 | 0.0015 | 1.8 | 1.6 | 1.7 | 1.6 | 1.5 | 1.5 |
| 56.24 | 0.0004 | 0.4 | 0.4 | 0.4 | 0.4 | 0.4 | 0.4 |
| 57.65 | 0.0002 | 0.2 | 0.2 | 0.2 | 0.2 | 0.2 | 0.2 |
| 58.54 | 0.0004 | 0.5 | 0.5 | 0.5 | 0.4 | 0.4 | 0.4 |
| 59.09 | 0.0016 | 1.9 | 1.7 | 1.8 | 1.7 | 1.6 | 1.6 |
| 61.04 | 0.0028 | 3.3 | 3.0 | 3.2 | 2.9 | 2.8 | 2.8 |
| 63.16 | 0.0003 | 0.4 | 0.3 | 0.4 | 0.3 | 0.3 | 0.3 |
| 64.25 | 0.0058 | 6.9 | 6.1 | 6.6 | 6.0 | 5.7 | 5.6 |
| 66.74 | 0.0031 | 3.8 | 3.4 | 3.6 | 3.3 | 3.1 | 3.1 |
| 71.92 | 0.0040 | 4.9 | 4.4 | 4.7 | 4.3 | 4.1 | 3.9 |
| 76.28 | 0.0005 | 0.7 | 0.6 | 0.7 | 0.6 | 0.6 | 0.5 |
| 79.44 | 0.0004 | 0.5 | 0.5 | 0.5 | 0.5 | 0.5 | 0.4 |
| 80.84 | 0.0009 | 1.1 | 1.0 | 1.1 | 1.0 | 1.0 | 0.9 |
| 83.91 | 0.0006 | 0.8 | 0.7 | 0.7 | 0.7 | 0.7 | 0.6 |
| 86.45 | 0.0021 | 2.6 | 2.4 | 2.6 | 2.3 | 2.3 | 2.1 |
| 89.15 | 0.0009 | 1.2 | 1.1 | 1.2 | 1.1 | 1.0 | 1.0 |
| 91.65 | 0.0007 | 0.9 | 0.8 | 0.9 | 0.8 | 0.8 | 0.8 |
| 93.85 | 0.0012 | 1.6 | 1.4 | 1.5 | 1.4 | 1.4 | 1.3 |
| 94.56 | 0.0005 | 0.6 | 0.5 | 0.6 | 0.5 | 0.5 | 0.5 |
| 96.72 | 0.0044 | 5.7 | 5.2 | 5.6 | 5.1 | 5.1 | 4.7 |
| 100.50 | 0.0013 | 1.7 | 1.5 | 1.7 | 1.5 | 1.5 | 1.4 |
| 101.97 | 0.0036 | 4.7 | 4.3 | 4.6 | 4.2 | 4.3 | 4.0 |
| 103.99 | 0.0008 | 1.1 | 1.0 | 1.1 | 1.0 | 1.0 | 0.9 |
| 104.82 | 0.0010 | 1.3 | 1.1 | 1.2 | 1.1 | 1.1 | 1.1 |
| 105.18 | 0.0013 | 1.7 | 1.5 | 1.7 | 1.5 | 1.5 | 1.4 |
| 108.37 | 0.0104 | 13.5 | 12.4 | 13.4 | 12.3 | 12.5 | 11.6 |
| 109.42 | 0.0004 | 0.5 | 0.5 | 0.5 | 0.5 | 0.5 | 0.4 |
| 110.21 | 0.0025 | 3.3 | 3.0 | 3.3 | 3.0 | 3.1 | 2.8 |
| 112.30 | 0.0040 | 5.3 | 4.9 | 5.3 | 4.8 | 4.9 | 4.6 |
| 113.97 | 0.0051 | 6.6 | 6.1 | 6.6 | 6.1 | 6.2 | 5.7 |
| 114.80 | 0.0002 | 0.3 | 0.3 | 0.3 | 0.3 | 0.3 | 0.3 |
| 115.65 | 0.0082 | 10.8 | 9.9 | 10.7 | 9.8 | 10.1 | 9.3 |
| 117.53 | 0.0052 | 6.9 | 6.3 | 6.8 | 6.3 | 6.5 | 6.0 |
| 118.81 | 0.0108 | 14.2 | 13.1 | 14.1 | 13.0 | 13.4 | 12.4 |
| 119.83 | 0.0012 | 1.6 | 1.5 | 1.6 | 1.5 | 1.5 | 1.4 |
| 123.06 | 0.0042 | 5.6 | 5.2 | 5.6 | 5.2 | 5.3 | 4.9 |
| Sum | 0.1578 | 183.8 | 164.1 | 191.4 | 179.5 | 192.6 | 196.6 |

Both edges move into the gap, so its shift is minus their sum. A band isn't parabolic over the whole sphere, so the sum is repeated with every mass halved and doubled, and the larger change is its error bar.

| T (K) | Shift of the gap (meV) | With the masses halved | Doubled | Error bar |
| --- | --- | --- | --- | --- |
| 0 | −347.9 | −295.7 | −393.0 | 52.2 |
| 300 | −370.9 | −328.6 | −392.9 | 42.3 |
| 600 | −389.3 | −376.9 | −369.0 | 20.2 |

Fröhlich's coupling constant, the sum of s e²k/2ħω averaged over directions, is 6.99 for holes and 5.11 for electrons with these masses. The carriers' calculation uses its own bands' thermally averaged masses and one effective phonon, so its constants differ.

### Thermal expansion

The supercells keep the static lattice. In the calculation of compression and biaxial strain, VASP's relaxations under pressure changed this polymorph's gap by dE/d ln V = −0.02 eV. The calculation of thermal expansion and heat capacity works to first order in the phonons' Grüneisen tensors, in the structure search's learned potential, which isn't PET-MAD. It gave the volume's expansion coefficient, in 10⁻⁶/K, as 11.2 at 100 K, 18.4 at 200 K, 21.7 at 300 K, 23.5 at 400 K and 25.2 at 600 K. That is joined by straight lines from zero at 0 K and integrated. This leaves out the expansion by zero-point motion, and takes the cell to swell in the shape in which it shrinks under pressure.

| T (K) | ΔV/V | Shift of the gap (meV) |
| --- | --- | --- |
| 300 | 0.00404 | −0.02 eV × 0.00404 = −0.1 |
| 600 | 0.01117 | −0.02 eV × 0.01117 = −0.2 |

### Error bars and the sum

The sampling error is the standard error over the patterns. The error from the choice of levels is the difference from the wide groups' mean shifts, of −234.0 meV at 0 K, −330.2 meV at 300 K and −519.4 meV at 600 K. The error from the size is the difference between the two supercells' wide groups at 300 K, |−330.2 − (−204.4)| = 125.8 meV, or that difference's standard error of 15.5 meV if it is more. It includes the smaller supercell's sampling noise and its coarser sum over the electrons' wave vectors, and tests no direction in which the two are equally long. At another temperature it is multiplied by the ratio of the wide groups' shifts, capped at 2. The error from the amplitudes is the shift times |1/√r − 1| at 0 K, and times |1/r − 1| above.

| T (K) | Sampling (meV) | Choice of levels (meV) | Supercell's size, by the wider groups (meV) | Amplitudes (meV) | In quadrature (meV) | DFT's restoring work over the harmonic one |
| --- | --- | --- | --- | --- | --- | --- |
| 0 | 25.5 | 5.7 | 89.1 | 4.6 | 93.0 | 1.04 |
| 300 | 8.2 | 15.1 | 125.8 | 17.3 | 128.1 | 1.06 |
| 600 | 35.1 | 2.3 | 197.8 | 43.4 | 205.6 | 1.09 |

The parts add up as follows, and their bars in quadrature.

| T (K) | In the supercell (meV) | By longer polar waves (meV) | By expansion (meV) | In all (meV) |
| --- | --- | --- | --- | --- |
| 0 | −240 ± 93 | −348 ± 52 | 0 | −588 ± 107 |
| 300 | −315 ± 128 | −371 ± 42 | 0 | −686 ± 135 |
| 600 | −522 ± 206 | −389 ± 20 | 0 | −911 ± 207 |

Between 300 and 600 K the slope is (−911 − (−686))/300 = −0.750 meV/K. The patterns' own slopes in the supercell are −0.924, −0.546 and −0.596 meV/K, with a standard error of 0.118. The errors from the levels, the size and the amplitudes change between those temperatures by 0.043, 0.240 and 0.087 meV/K, and all four in quadrature give ±0.285 meV/K.

If one phonon of energy E did it all, the supercell's shift would be A coth(E/2kT). A least-squares fit to the three temperatures gives A = −239.4 meV and E = 51.3 meV, and misses by at most 0.6 meV. Fitted one at a time, the patterns give 35.1, 60.1 and 64.2 meV, a standard error of 9.1. Fitted in the same way, the wider groups of levels give 51.1. The supercell's mean phonon has 47.3 meV.

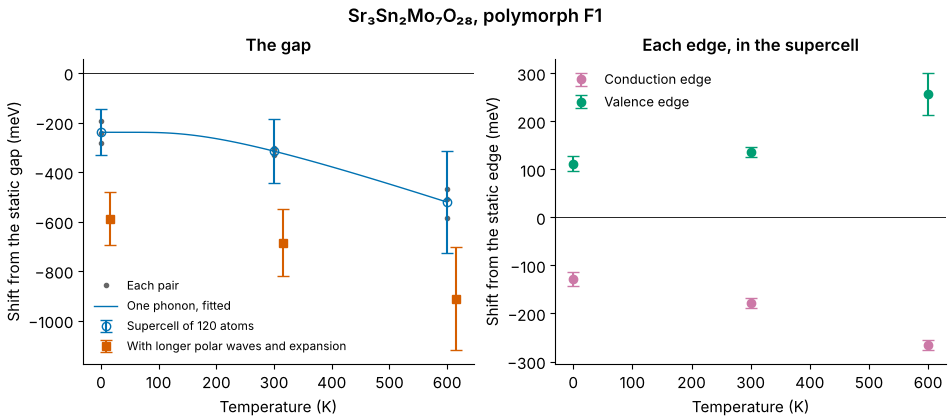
The gap's shift from its value with the atoms at rest, with its error bars (left), and each edge's shift in the main supercell, with its standard error (right). Points of one temperature are set a little apart.

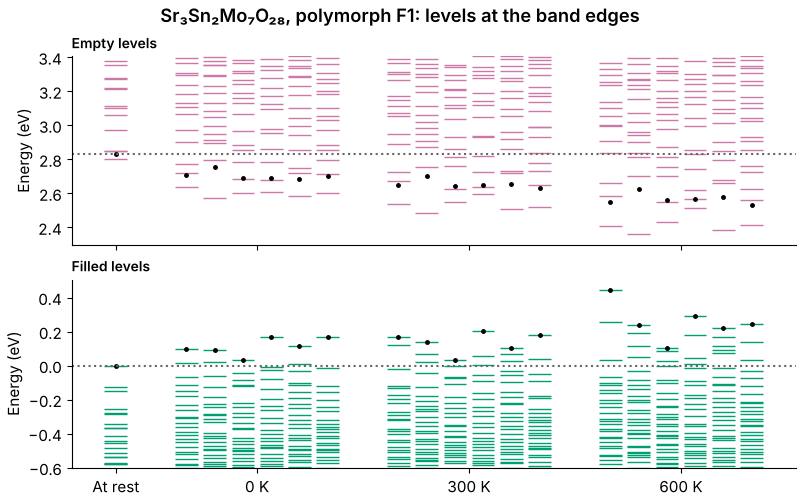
The levels at each band edge's wave vector in the main supercell, at rest and in each displaced arrangement that is used, measured from the highest filled level at rest. Black dots are the means that stand for the edges, and the dotted lines are those at rest.

### Limits

No bar covers the functional's error in the coupling, or the error of the expansion's part. Self-trapping and spin–orbit coupling are left out. Each edge is followed at one wave vector, and another may pass it.

Fröhlich's coupling constant is 7.0 for holes and 5.1 for electrons, from the masses at the very edges and summed over all polar phonons (thermally averaged masses and one effective phonon, as used for mobility, give other values). The longer polar waves are taken only to lowest order, which no bar covers.

The longer polar waves' part is for a free electron and a free hole, and would be smaller for a bound pair. Its bar is from halving and doubling the masses.

The expansion by zero-point motion is left out.

### Wall time and hardware

Phonons by finite displacements in PET-MAD, supercells of 120 and 40 atoms: 83 s of wall time on 16 virtual x86-64 CPUs (Intel(R) Xeon(R) Processor), loading included
VASP, r²SCAN+rVV10, self-consistent supercell of 120 atoms: 38 min of wall time in one run, on 60 virtual x86-64 CPUs of shared hosts
VASP, r²SCAN+rVV10, self-consistent supercell of 120 atoms: a median of 70.5 min of wall time each (56 to 125 over 18 runs, to the nearest minute), on 16 virtual x86-64 CPUs of shared hosts
VASP, r²SCAN+rVV10, self-consistent supercell of 40 atoms: a median of 2 min of wall time each (2 to 3 over 5 runs, to the nearest minute), on 60 virtual x86-64 CPUs of shared hosts

## Molecular dynamics of Sr3Sn2Mo7O28, polymorph F1

Classical molecular dynamics in a learned interatomic potential, by velocity Verlet with stochastic rescaling of the velocities and of the cell, which sample the constant-temperature, constant-pressure ensemble. It asks whether the structure survives heat, where it melts, and how its atoms move. The nuclei are classical, which overstates the heat capacity and the expansion of light or stiffly bound atoms near room temperature, and understates their motion. The potential has no explicit electrons. The runs last tens of picoseconds in small boxes, so surviving them shows that nothing happens quickly, and says nothing of slow decomposition.

Polymorph F1 has several orderings. Only F1-1 was run, and it stands for orderings that have 83% of the weight at 300 K. No run is long enough for the orderings to come to equilibrium, so each keeps the one that it began with unless atoms are seen to move.

### The box

Relaxed again in the learned potential, the cell has 40 atoms, with a = 7.398, b = 7.432 and c = 10.072 Å, α = 110.0°, β = 90.1° and γ = 100.1°. Its volume is 12.779 Å³ per atom, 0.6% less than in r²SCAN+rVV10. This is the smallest cell with its shortest edges, and all directions below refer to it.

| Atom | Element | x | y | z |
| --- | --- | --- | --- | --- |
| 1 | O | 0.5133 | 0.9347 | 0.1885 |
| 2 | O | 0.5543 | 0.6462 | 0.3786 |
| 3 | O | 0.7242 | 0.0296 | 0.4431 |
| 4 | O | 0.7048 | 0.6063 | 0.1518 |
| 5 | O | 0.4163 | 0.2350 | 0.4244 |
| 6 | O | 0.3182 | 0.4832 | 0.6571 |
| 7 | O | 0.9944 | 0.0354 | 0.9469 |
| 8 | O | 0.1405 | 0.1054 | 0.5866 |
| 9 | O | 0.4210 | 0.5481 | 0.9187 |
| 10 | O | 0.6880 | 0.2140 | 0.9859 |
| 11 | O | 0.4476 | 0.9063 | 0.5906 |
| 12 | O | 0.2475 | 0.8626 | 0.3509 |
| 13 | O | 0.6133 | 0.3243 | 0.7076 |
| 14 | O | 0.5002 | 0.8451 | 0.8305 |
| 15 | O | 0.3776 | 0.2371 | 0.1475 |
| 16 | O | 0.1032 | 0.1602 | 0.3268 |
| 17 | O | 0.2112 | 0.5544 | 0.4323 |
| 18 | O | 0.0177 | 0.4481 | 0.1384 |
| 19 | O | 0.9210 | 0.7450 | 0.4357 |
| 20 | O | 0.7937 | 0.9983 | 0.7006 |
| 21 | O | 0.7837 | 0.6858 | 0.9015 |
| 22 | O | 0.6727 | 0.6050 | 0.6079 |
| 23 | O | 0.0200 | 0.3367 | 0.8438 |
| 24 | O | 0.1579 | 0.8617 | 0.1001 |
| 25 | O | 0.9578 | 0.3871 | 0.5666 |
| 26 | O | 0.7515 | 0.3112 | 0.2982 |
| 27 | O | 0.1003 | 0.8326 | 0.6769 |
| 28 | O | 0.3146 | 0.1573 | 0.8458 |
| 29 | Sr | 0.1166 | 0.6666 | 0.8440 |
| 30 | Sr | 0.3487 | 0.5749 | 0.1647 |
| 31 | Sr | 0.8437 | 0.9445 | 0.1642 |
| 32 | Mo | 0.2090 | 0.8010 | 0.5044 |
| 33 | Mo | 0.1695 | 0.3010 | 0.5182 |
| 34 | Mo | 0.5735 | 0.6162 | 0.8038 |
| 35 | Mo | 0.7847 | 0.3993 | 0.1496 |
| 36 | Mo | 0.3257 | 0.0554 | 0.2196 |
| 37 | Mo | 0.7141 | 0.8173 | 0.5007 |
| 38 | Mo | 0.0663 | 0.1048 | 0.8062 |
| 39 | Sn | 0.5641 | 0.1016 | 0.7853 |
| 40 | Sn | 0.6788 | 0.3153 | 0.5047 |

It was repeated 2×2×2 times, which gives 320 atoms and a box 13.7 Å wide at its narrowest. The time step was 2 fs, set by the lightest atom.

### Heating until it flows

Three independent runs began at 100 K and were heated at 20 K/ps at zero pressure, with the cell free to change size and shape. The first run's table has every element. Each row is a mean over 2 ps. An element's order is the projection of its 20 strongest Bragg amplitudes on those of the crystal at rest, Re Σ F(hkl) F₀(hkl)* / Σ |F₀(hkl)|². Vibration lowers it gently, and melting takes it to 0. Its move is the mean squared shift, in Å², of its atoms' mean positions since two rows before. The order counts as lost from where its mean over the atoms stays under 0.25, which sliding layers or turning groups can bring about too. The box flows from where every element's move stays over 1.5 Å².

| T (K) | Enthalpy (meV/atom) | V (Å³/atom) | O order | Sr order | Mo order | Sn order | Mean order | O move | Sr move | Mo move | Sn move |
| --- | --- | --- | --- | --- | --- | --- | --- | --- | --- | --- | --- |
| 120 | 0.0 | 12.819 | 0.99 | 0.99 | 1.00 | 1.00 | 0.99 | 0.00 | 0.00 | 0.00 | 0.00 |
| 160 | 8.4 | 12.802 | 0.99 | 0.99 | 1.00 | 1.00 | 0.99 | 0.00 | 0.00 | 0.00 | 0.00 |
| 200 | 19.1 | 12.836 | 0.98 | 0.99 | 0.99 | 1.00 | 0.98 | 0.00 | 0.00 | 0.00 | 0.00 |
| 240 | 28.5 | 12.858 | 0.97 | 0.99 | 0.99 | 0.99 | 0.98 | 0.00 | 0.00 | 0.00 | 0.00 |
| 280 | 39.7 | 12.882 | 0.97 | 0.99 | 0.99 | 0.99 | 0.98 | 0.00 | 0.00 | 0.00 | 0.00 |
| 320 | 49.8 | 12.862 | 0.96 | 0.99 | 0.99 | 1.00 | 0.97 | 0.00 | 0.00 | 0.00 | 0.00 |
| 360 | 60.6 | 12.886 | 0.95 | 0.98 | 0.99 | 0.99 | 0.96 | 0.00 | 0.00 | 0.00 | 0.00 |
| 400 | 76.6 | 12.953 | 0.95 | 0.98 | 0.99 | 0.99 | 0.96 | 0.00 | 0.00 | 0.00 | 0.00 |
| 440 | 83.8 | 12.954 | 0.95 | 0.98 | 0.98 | 0.99 | 0.96 | 0.00 | 0.00 | 0.00 | 0.00 |
| 480 | 93.1 | 12.968 | 0.94 | 0.97 | 0.98 | 0.99 | 0.95 | 0.00 | 0.00 | 0.00 | 0.00 |
| 520 | 101.9 | 12.934 | 0.93 | 0.97 | 0.98 | 0.99 | 0.95 | 0.00 | 0.00 | 0.00 | 0.00 |
| 560 | 112.9 | 13.000 | 0.93 | 0.96 | 0.97 | 0.99 | 0.94 | 0.00 | 0.00 | 0.00 | 0.00 |
| 600 | 127.5 | 13.023 | 0.92 | 0.96 | 0.98 | 0.99 | 0.94 | 0.00 | 0.00 | 0.00 | 0.00 |
| 640 | 135.5 | 12.992 | 0.91 | 0.96 | 0.97 | 0.98 | 0.93 | 0.00 | 0.00 | 0.00 | 0.00 |
| 680 | 144.9 | 13.052 | 0.91 | 0.96 | 0.97 | 0.99 | 0.93 | 0.00 | 0.00 | 0.00 | 0.00 |
| 720 | 159.2 | 13.077 | 0.91 | 0.96 | 0.97 | 0.98 | 0.93 | 0.00 | 0.00 | 0.00 | 0.00 |
| 760 | 166.9 | 13.103 | 0.90 | 0.95 | 0.97 | 0.98 | 0.92 | 0.00 | 0.00 | 0.00 | 0.00 |
| 800 | 181.4 | 13.081 | 0.90 | 0.95 | 0.97 | 0.98 | 0.92 | 0.00 | 0.00 | 0.00 | 0.00 |
| 840 | 195.2 | 13.144 | 0.88 | 0.94 | 0.96 | 0.98 | 0.91 | 0.00 | 0.00 | 0.00 | 0.00 |
| 880 | 200.1 | 13.138 | 0.89 | 0.94 | 0.96 | 0.98 | 0.91 | 0.00 | 0.00 | 0.00 | 0.00 |
| 920 | 206.5 | 13.085 | 0.87 | 0.93 | 0.96 | 0.98 | 0.90 | 0.01 | 0.01 | 0.00 | 0.00 |
| 960 | 223.9 | 13.190 | 0.88 | 0.93 | 0.96 | 0.97 | 0.90 | 0.00 | 0.00 | 0.00 | 0.00 |
| 1000 | 242.5 | 13.235 | 0.85 | 0.91 | 0.96 | 0.97 | 0.88 | 0.00 | 0.01 | 0.00 | 0.00 |
| 1040 | 251.2 | 13.228 | 0.86 | 0.92 | 0.95 | 0.97 | 0.88 | 0.01 | 0.01 | 0.00 | 0.00 |
| 1080 | 259.7 | 13.205 | 0.87 | 0.93 | 0.96 | 0.97 | 0.89 | 0.00 | 0.01 | 0.00 | 0.00 |
| 1120 | 271.1 | 13.237 | 0.85 | 0.93 | 0.94 | 0.97 | 0.87 | 0.01 | 0.01 | 0.00 | 0.00 |
| 1160 | 275.1 | 13.313 | 0.83 | 0.89 | 0.94 | 0.97 | 0.86 | 0.01 | 0.01 | 0.00 | 0.00 |
| 1200 | 288.5 | 13.357 | 0.83 | 0.90 | 0.94 | 0.96 | 0.86 | 0.01 | 0.02 | 0.01 | 0.01 |
| 1240 | 300.8 | 13.379 | 0.82 | 0.90 | 0.93 | 0.95 | 0.85 | 0.01 | 0.01 | 0.01 | 0.01 |
| 1280 | 312.1 | 13.431 | 0.81 | 0.91 | 0.93 | 0.96 | 0.85 | 0.01 | 0.02 | 0.01 | 0.01 |
| 1320 | 330.7 | 13.347 | 0.81 | 0.91 | 0.93 | 0.95 | 0.84 | 0.01 | 0.02 | 0.01 | 0.02 |
| 1360 | 342.7 | 13.619 | 0.79 | 0.90 | 0.92 | 0.94 | 0.83 | 0.01 | 0.02 | 0.01 | 0.02 |
| 1400 | 349.8 | 13.544 | 0.77 | 0.88 | 0.91 | 0.94 | 0.81 | 0.01 | 0.02 | 0.01 | 0.01 |
| 1440 | 356.6 | 13.406 | 0.77 | 0.89 | 0.91 | 0.95 | 0.81 | 0.02 | 0.01 | 0.01 | 0.02 |
| 1480 | 359.7 | 13.351 | 0.81 | 0.90 | 0.93 | 0.96 | 0.85 | 0.01 | 0.02 | 0.01 | 0.01 |
| 1520 | 377.8 | 13.519 | 0.78 | 0.87 | 0.92 | 0.94 | 0.82 | 0.01 | 0.02 | 0.01 | 0.00 |
| 1560 | 419.2 | 14.109 | 0.64 | 0.81 | 0.82 | 0.86 | 0.69 | 0.11 | 0.06 | 0.07 | 0.10 |
| 1600 | 461.4 | 15.109 | 0.33 | 0.63 | 0.58 | 0.71 | 0.42 | 0.77 | 0.41 | 0.50 | 0.45 |
| 1640 | 483.2 | 16.181 | 0.08 | 0.45 | 0.31 | 0.57 | 0.17 | 2.06 | 1.01 | 1.24 | 0.77 |
| 1680 | 485.2 | 16.673 | 0.01 | 0.30 | 0.22 | 0.50 | 0.09 | 2.87 | 1.37 | 1.24 | 1.45 |
| 1720 | 516.7 | 17.467 | 0.02 | 0.22 | 0.17 | 0.43 | 0.08 | 2.38 | 1.55 | 1.13 | 1.32 |
| 1760 | 565.4 | 17.936 | -0.01 | 0.09 | 0.09 | 0.26 | 0.03 | 4.47 | 4.22 | 2.46 | 2.11 |
| 1800 | 556.7 | 18.031 | 0.02 | 0.06 | 0.04 | 0.13 | 0.03 | 6.08 | 3.20 | 3.41 | 2.85 |
| 1840 | 555.2 | 18.199 | 0.00 | 0.04 | 0.00 | 0.02 | 0.01 | 7.86 | 4.82 | 4.87 | 3.99 |
| 1880 | 591.8 | 18.340 | 0.02 | 0.01 | 0.02 | 0.02 | 0.02 | 7.00 | 7.33 | 4.91 | 3.24 |
| 1920 | 606.4 | 18.849 | 0.01 | 0.04 | -0.01 | 0.09 | 0.01 | 7.63 | 8.53 | 5.40 | 4.01 |
| 1960 | 621.6 | 18.854 | -0.01 | 0.02 | 0.01 | 0.06 | 0.00 | 9.86 | 10.38 | 7.73 | 7.82 |

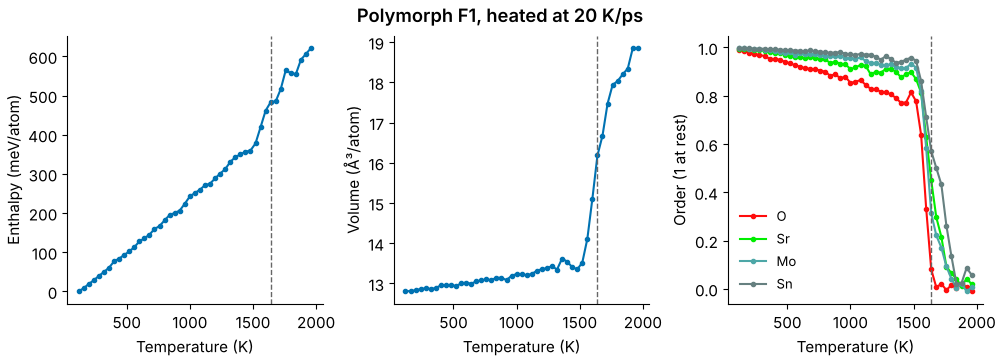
The enthalpy (from the first point), volume and each element's order as polymorph F1 is heated at 20 K/ps in the learned potential. The dashed line, at 1640 K, is where the order's mean over the atoms falls under 0.25 for good.

Heated at 20 K/ps, the crystal lost its order at about 1640 K, and all its atoms flowed from about 1760 K. A perfect crystal with no surface superheats at this rate, so it would melt below where it flowed.

Another run, with the order's mean over the atoms, and the least move among the elements:

| T (K) | Enthalpy (meV/atom) | V (Å³/atom) | Mean order | Move |
| --- | --- | --- | --- | --- |
| 120 | 0.0 | 12.818 | 0.99 | 0.00 |
| 160 | 9.8 | 12.815 | 0.98 | 0.00 |
| 200 | 21.6 | 12.861 | 0.98 | 0.00 |
| 240 | 29.8 | 12.854 | 0.97 | 0.00 |
| 280 | 42.7 | 12.890 | 0.97 | 0.00 |
| 320 | 55.5 | 12.903 | 0.97 | 0.00 |
| 360 | 61.9 | 12.906 | 0.96 | 0.00 |
| 400 | 70.9 | 12.918 | 0.96 | 0.00 |
| 440 | 81.5 | 12.932 | 0.96 | 0.00 |
| 480 | 92.9 | 12.956 | 0.95 | 0.00 |
| 520 | 105.5 | 12.964 | 0.94 | 0.00 |
| 560 | 123.0 | 13.007 | 0.94 | 0.00 |
| 600 | 130.3 | 13.015 | 0.94 | 0.00 |
| 640 | 139.0 | 13.007 | 0.93 | 0.00 |
| 680 | 140.9 | 13.000 | 0.94 | 0.00 |
| 720 | 159.3 | 13.086 | 0.92 | 0.00 |
| 760 | 170.3 | 13.090 | 0.92 | 0.00 |
| 800 | 177.8 | 13.068 | 0.91 | 0.00 |
| 840 | 186.3 | 13.075 | 0.91 | 0.00 |
| 880 | 199.0 | 13.138 | 0.91 | 0.00 |
| 920 | 220.7 | 13.159 | 0.90 | 0.00 |
| 960 | 223.2 | 13.127 | 0.90 | 0.00 |
| 1000 | 235.7 | 13.221 | 0.88 | 0.00 |
| 1040 | 245.2 | 13.260 | 0.88 | 0.00 |
| 1080 | 262.4 | 13.289 | 0.88 | 0.00 |
| 1120 | 267.9 | 13.317 | 0.87 | 0.00 |
| 1160 | 279.2 | 13.329 | 0.86 | 0.00 |
| 1200 | 300.3 | 13.333 | 0.85 | 0.00 |
| 1240 | 309.8 | 13.474 | 0.83 | 0.01 |
| 1280 | 315.3 | 13.447 | 0.83 | 0.01 |
| 1320 | 341.4 | 13.595 | 0.81 | 0.01 |
| 1360 | 349.0 | 13.589 | 0.80 | 0.01 |
| 1400 | 360.8 | 13.837 | 0.76 | 0.04 |
| 1440 | 367.7 | 13.792 | 0.78 | 0.03 |
| 1480 | 380.1 | 13.612 | 0.79 | 0.02 |
| 1520 | 401.9 | 13.936 | 0.76 | 0.03 |
| 1560 | 405.0 | 14.012 | 0.72 | 0.04 |
| 1600 | 423.2 | 14.248 | 0.68 | 0.06 |
| 1640 | 444.6 | 14.717 | 0.59 | 0.17 |
| 1680 | 492.2 | 15.547 | 0.34 | 0.55 |
| 1720 | 508.0 | 16.714 | 0.19 | 1.42 |
| 1760 | 527.6 | 17.235 | 0.08 | 2.07 |
| 1800 | 562.1 | 17.715 | 0.03 | 2.63 |
| 1840 | 576.1 | 17.992 | 0.01 | 4.11 |
| 1880 | 582.2 | 18.915 | 0.00 | 3.74 |
| 1920 | 613.3 | 19.501 | 0.02 | 2.51 |

Another run, with the order's mean over the atoms, and the least move among the elements:

| T (K) | Enthalpy (meV/atom) | V (Å³/atom) | Mean order | Move |
| --- | --- | --- | --- | --- |
| 120 | 0.0 | 12.796 | 0.99 | 0.00 |
| 160 | 9.7 | 12.832 | 0.98 | 0.00 |
| 200 | 21.6 | 12.857 | 0.98 | 0.00 |
| 240 | 32.6 | 12.859 | 0.98 | 0.00 |
| 280 | 41.5 | 12.880 | 0.97 | 0.00 |
| 320 | 51.3 | 12.895 | 0.97 | 0.00 |
| 360 | 63.9 | 12.897 | 0.97 | 0.00 |
| 400 | 72.1 | 12.890 | 0.96 | 0.00 |
| 440 | 81.7 | 12.944 | 0.96 | 0.00 |
| 480 | 92.9 | 12.956 | 0.95 | 0.00 |
| 520 | 105.3 | 12.951 | 0.95 | 0.00 |
| 560 | 115.9 | 12.971 | 0.94 | 0.00 |
| 600 | 131.5 | 12.988 | 0.93 | 0.00 |
| 640 | 142.3 | 13.033 | 0.93 | 0.00 |
| 680 | 150.0 | 13.066 | 0.93 | 0.00 |
| 720 | 163.1 | 13.030 | 0.91 | 0.00 |
| 760 | 171.8 | 13.057 | 0.92 | 0.00 |
| 800 | 177.7 | 13.080 | 0.92 | 0.00 |
| 840 | 191.1 | 13.108 | 0.92 | 0.00 |
| 880 | 205.9 | 13.095 | 0.91 | 0.00 |
| 920 | 214.5 | 13.186 | 0.90 | 0.00 |
| 960 | 229.6 | 13.152 | 0.89 | 0.00 |
| 1000 | 234.4 | 13.209 | 0.88 | 0.00 |
| 1040 | 245.9 | 13.232 | 0.87 | 0.01 |
| 1080 | 270.1 | 13.361 | 0.86 | 0.00 |
| 1120 | 273.4 | 13.319 | 0.87 | 0.00 |
| 1160 | 282.1 | 13.239 | 0.87 | 0.00 |
| 1200 | 294.5 | 13.371 | 0.87 | 0.00 |
| 1240 | 306.9 | 13.463 | 0.83 | 0.01 |
| 1280 | 316.3 | 13.520 | 0.84 | 0.00 |
| 1320 | 346.4 | 13.578 | 0.80 | 0.01 |
| 1360 | 341.9 | 13.533 | 0.81 | 0.02 |
| 1400 | 351.6 | 13.371 | 0.83 | 0.01 |
| 1440 | 360.1 | 13.447 | 0.82 | 0.01 |
| 1480 | 386.0 | 13.571 | 0.78 | 0.02 |
| 1520 | 406.0 | 13.829 | 0.76 | 0.02 |
| 1560 | 408.7 | 14.011 | 0.73 | 0.07 |
| 1600 | 428.7 | 14.151 | 0.69 | 0.07 |
| 1640 | 447.0 | 14.625 | 0.58 | 0.05 |
| 1680 | 461.3 | 15.159 | 0.46 | 0.28 |
| 1720 | 504.5 | 16.413 | 0.18 | 1.20 |
| 1760 | 526.5 | 17.247 | 0.06 | 1.90 |
| 1800 | 558.0 | 17.747 | 0.05 | 2.20 |
| 1840 | 590.5 | 17.879 | 0.02 | 3.41 |
| 1880 | 599.5 | 17.777 | 0.02 | 2.82 |
| 1920 | 588.4 | 18.583 | 0.01 | 3.52 |
| 1960 | 634.1 | 19.585 | 0.01 | 3.85 |

Read in the same way, the runs give:

| Run | Order lost (K) | Flows (K) |
| --- | --- | --- |
| 1 | 1640 | 1760 |
| 2 | 1720 | 1760 |
| 3 | 1720 | 1760 |

Over 3 independent heating runs the order was lost at 1693 ± 27 K. That error is the runs' scatter, and leaves out the potential's own. It is the standard error of the mean, or half the step between rows if that is larger.

### The crystal beside its own melt

A second copy of the box was melted, and cooled to 1240 K. That melt and the crystal were each followed there for 8 ps at zero pressure. The enthalpy is from the crystal at rest. Errors are from five blocks, and are doubled, since blocks so short are correlated.

|  | Enthalpy (meV/atom) | V (Å³/atom) |
| --- | --- | --- |
| Crystal | 341.8 ± 4.3 | 13.413 ± 0.048 |
| Melt | 415.8 ± 7.9 | 17.391 ± 0.196 |

So the heat of melting at that temperature is 415.8 − 341.8 = 74 ± 9 meV per atom, and the volume changes by 17.391/13.413 − 1 = 30%. A melt that is thick at that temperature may not have had time to settle, which those errors leave out.

A surface takes away the barrier to melting, so such a melt was stacked on a slab of the crystal 38.6 Å thick, cut across the c axis where that leaves the least dipole. That gave 960 atoms, 64.2 Å long, with two interfaces of 222 Å². Copies settled for 4 ps at each temperature and then ran for 40 ps at zero pressure. Melting takes up heat and freezing gives it out, so the enthalpy shows which side grows. The table has it in meV per atom, from the mean of each run's first three values.

| Time (ps) | 1010 K | 1130 K | 1260 K | 1390 K | 1510 K | 1640 K |
| --- | --- | --- | --- | --- | --- | --- |
| 1 | 3.0 | 0.5 | 2.2 | 3.3 | 1.2 | -1.7 |
| 3 | -0.8 | 0.4 | 0.2 | 0.3 | -1.7 | -1.9 |
| 5 | -2.3 | -0.9 | -2.4 | -3.5 | 0.5 | 3.6 |
| 7 | -3.6 | -2.5 | 0.1 | -6.6 | 3.3 | 17.9 |
| 9 | -1.2 | 2.1 | -0.8 | 3.5 | 15.0 | 15.6 |
| 11 | -2.5 | 1.0 | -0.7 | 9.4 | 19.1 | 23.1 |
| 13 | -5.5 | -4.3 | -3.7 | 3.0 | 14.8 | 18.9 |
| 15 | -4.8 | 1.2 | 1.1 | 6.5 | 21.4 | 15.2 |
| 17 | -5.0 | 5.8 | -0.7 | 15.6 | 23.5 | 16.4 |
| 19 | -5.5 | -1.7 | -4.8 | 10.5 | 23.4 | 19.9 |
| 21 | -2.9 | -1.9 | -3.5 | 10.2 | 18.3 | 35.1 |
| 23 | -5.2 | -1.1 | -2.0 | 5.9 | 11.7 | 30.3 |
| 25 | 2.7 | -4.1 | -4.8 | 7.0 | 27.7 | 24.6 |
| 27 | 3.1 | 0.8 | -1.1 | 13.3 | 21.0 | 18.7 |
| 29 | -0.1 | -1.0 | -5.8 | 13.0 | 25.6 | 21.6 |
| 31 | -6.8 | -0.8 | -7.1 | 22.9 | 26.3 | 21.9 |
| 33 | -8.7 | -4.0 | -7.7 | 12.7 | 18.1 | 27.4 |
| 35 | -5.1 | -2.0 | -5.6 | 15.3 | 23.4 | 23.8 |
| 37 | -9.2 | 0.1 | -3.5 | 30.2 | 30.4 | 30.7 |
| 39 | -4.8 | -3.5 | -9.8 | 39.9 | 22.0 | 23.7 |

The mean of the last three values, over the heat of melting of 74 meV per atom, is the run's rise, which is about the share of the box that melted between those times. It misses what melted sooner, so it can be small in a hot run whose slab has gone. Its error is from the scatter between successive values, taken 1.6 times since they are correlated. The table also gives the share of each element's atoms in the slab that ended within 1.5 Å of where they began, and the share of the melt's atoms within 0.7 Å of the crystal's lattice, carried on beyond its faces, at the start and at the end. A run melts if its rise is over 6% and over twice its error. If instead no element kept 30% of its places, its slab counts as gone, by melting while it settled, provided that a colder run melted. Otherwise it has only left its places, as sliding would do too. It grows if half the melt ends on the lattice, or if the enthalpy fell by 6% and the share on the lattice rose by 10 points, since a cold melt also gives out heat by relaxing.

| T (K) | Rise (%) | O kept (%) | Sr kept (%) | Mo kept (%) | Sn kept (%) | Melt on the lattice (%) | Verdict |
| --- | --- | --- | --- | --- | --- | --- | --- |
| 1010 | -9 ± 4 | 97 | 96 | 96 | 97 | 5 to 8 | steady |
| 1130 | -2 ± 4 | 85 | 94 | 93 | 91 | 8 to 6 | steady |
| 1260 | -8 ± 4 | 83 | 94 | 91 | 91 | 8 to 7 | steady |
| 1390 | 38 ± 8 | 32 | 42 | 38 | 34 | 7 to 5 | melts |
| 1510 | 34 ± 8 | 3 | 6 | 4 | 6 | 6 to 3 | melts |
| 1640 | 35 ± 8 | 4 | 6 | 5 | 6 | 3 to 5 | melts |

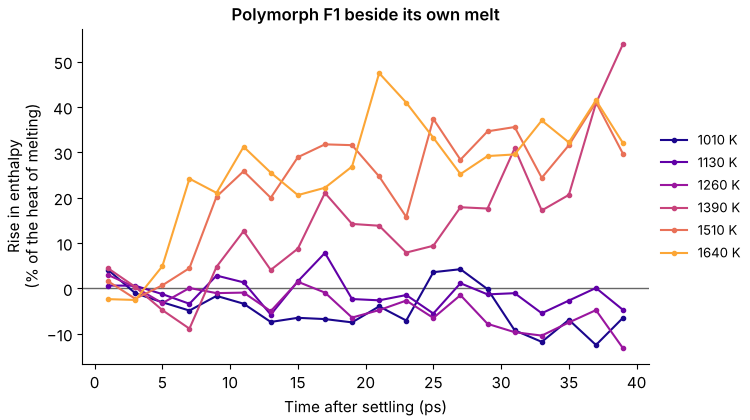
The enthalpy of a box of polymorph F1 and its melt against time, at 6 temperatures, from each run's start and as a share of the heat of melting. A rising line is melting, and a falling one is growth or a relaxing melt. A level line is a slab that neither melts nor grows, or one that has already gone.

Beside its own melt it melted from 1390 K, and at 1260 K did not clearly melt in 40 ps. It was never seen to grow, so the melting point may be well below 1390 K, and below runs in which the slab stood. A complex crystal grows far more slowly than it melts, and a slab this thin can melt a little below the bulk. This is melting to a liquid of the same composition, and a real sample may first split into other compounds, which takes longer than any of these runs.

### Runs at fixed temperatures

Independent runs began from the crystal at rest. Each settled for 10 ps and was measured for 20 ps at zero pressure, and then ran for 20 ps in its mean cell with a weak thermostat, so that the vibrations are undisturbed. The temperatures were chosen from the runs above. The enthalpy is measured from the crystal at rest, and errors are from five blocks.

| T set (K) | T found (K) | Enthalpy (meV/atom) | V (Å³/atom) | a (Å) | b (Å) | c (Å) | α (°) | β (°) | γ (°) |
| --- | --- | --- | --- | --- | --- | --- | --- | --- | --- |
| 300 | 302 | 78.9 ± 0.7 | 12.872 ± 0.004 | 7.422 ± 0.006 | 7.451 ± 0.003 | 10.090 ± 0.007 | 109.99 ± 0.07 | 90.38 ± 0.07 | 100.10 ± 0.07 |
| 550 | 553 | 145.3 ± 2.1 | 12.970 ± 0.007 | 7.431 ± 0.004 | 7.472 ± 0.002 | 10.128 ± 0.007 | 110.05 ± 0.07 | 90.20 ± 0.08 | 100.13 ± 0.07 |
| 800 | 794 | 210.9 ± 1.1 | 13.084 ± 0.010 | 7.454 ± 0.005 | 7.501 ± 0.004 | 10.142 ± 0.009 | 109.92 ± 0.11 | 90.63 ± 0.13 | 100.03 ± 0.09 |
| 1025 | 1016 | 272.2 ± 1.5 | 13.180 ± 0.008 | 7.488 ± 0.013 | 7.518 ± 0.006 | 10.176 ± 0.015 | 110.27 ± 0.20 | 90.69 ± 0.16 | 100.14 ± 0.10 |
| 1275 | 1283 | 351.1 ± 4.0 | 13.465 ± 0.046 | 7.504 ± 0.012 | 7.582 ± 0.009 | 10.301 ± 0.037 | 110.52 ± 0.23 | 91.07 ± 0.21 | 99.88 ± 0.13 |

A run that is still changing shows a drift. These are successive tenths of each measured stretch, as the enthalpy in meV per atom and V in Å³ per atom.

| Tenth | 300 K | 550 K | 800 K | 1025 K | 1275 K |
| --- | --- | --- | --- | --- | --- |
| 1 | 81.5, 12.877 | 141.3, 12.948 | 207.0, 13.094 | 272.2, 13.197 | 369.3, 13.384 |
| 2 | 78.6, 12.875 | 147.4, 12.953 | 214.8, 13.105 | 267.1, 13.171 | 363.2, 13.444 |
| 3 | 78.1, 12.866 | 154.0, 12.999 | 210.4, 13.064 | 273.0, 13.132 | 365.4, 13.515 |
| 4 | 74.7, 12.849 | 152.9, 12.960 | 215.7, 13.106 | 267.0, 13.194 | 333.8, 13.413 |
| 5 | 79.3, 12.863 | 145.4, 12.955 | 213.6, 13.060 | 279.9, 13.170 | 340.5, 13.294 |
| 6 | 80.8, 12.889 | 141.5, 12.999 | 213.3, 13.058 | 274.2, 13.144 | 343.9, 13.353 |
| 7 | 80.5, 12.874 | 139.8, 12.979 | 212.6, 13.102 | 266.8, 13.173 | 349.3, 13.553 |
| 8 | 79.2, 12.877 | 143.0, 12.991 | 204.0, 13.030 | 281.8, 13.222 | 348.0, 13.601 |
| 9 | 79.4, 12.879 | 141.3, 12.920 | 203.8, 13.116 | 274.2, 13.225 | 347.6, 13.556 |
| 10 | 76.6, 12.870 | 146.7, 12.996 | 213.4, 13.108 | 265.3, 13.169 | 350.1, 13.540 |

Straight lines were put through the runs at 300, 550, 800 and 1025 K. They take the two coldest runs, and further ones for as long as the framework stands, no element diffuses and the relaxed frame stays within 3 meV per atom of the coldest's (below). A line's slope is Σ (T − T̄) y / Σ (T − T̄)², where T is the temperature found and Σ (T − T̄)² = 284149 K². With y = ln V, the volume's expansion is 9.497/284149 = 33 ± 1 × 10⁻⁶/K. The same for a, b and c gives 12 ± 2, 13 ± 1 and 11 ± 2 × 10⁻⁶/K. With y the enthalpy in meV, the heat capacity is 76938/284149 = 0.2708 meV/K per atom, or 3.14 ± 0.03 k. The errors are from the blocks' errors, or from the points' scatter about the line where that is larger. These are means over that range with classical nuclei, and a classical harmonic crystal has exactly 3 k.

### Whether it survives

The last frame of each run was relaxed at 0 K, cell and all. A crystal that only vibrated returns to its starting energy, one that gathered defects ends above it, and an end below it is a lower structure or distortion that this box can hold. The framework counts as standing if the order's mean over the atoms is over 0.2 and some element's is over 0.3.

| T (K) | O order | Sr order | Mo order | Sn order | Mean order | Relaxed energy (meV/atom) | Relaxed V (Å³/atom) | Atoms off their sites |
| --- | --- | --- | --- | --- | --- | --- | --- | --- |
| 300 | 0.96 | 0.98 | 0.99 | 0.99 | 0.97 | 0.0 | 12.779 | 0 |
| 550 | 0.94 | 0.97 | 0.98 | 0.99 | 0.95 | 0.0 | 12.779 | 0 |
| 800 | 0.89 | 0.94 | 0.96 | 0.98 | 0.91 | 0.0 | 12.779 | 0 |
| 1025 | 0.87 | 0.93 | 0.96 | 0.97 | 0.90 | 0.0 | 12.779 | 0 |
| 1275 | 0.80 | 0.90 | 0.92 | 0.95 | 0.84 | 3.1 | 12.800 | 0 |

The framework stood for 50 ps at 300, 550, 800, 1025 and 1275 K. Relaxed at 0 K, the last frame from 300, 550, 800 and 1025 K returned to the starting structure. That from 1275 K ended 3.1 meV per atom above the starting structure, with every atom near a starting site. No element's own diffusion was resolved while the framework stood.

### Thermal motion

The atoms' paths were followed over the last 40 ps of each run.

The mean squared displacement of O, in Å²:

| Time (ps) | 300 K | 550 K | 800 K | 1025 K | 1275 K |
| --- | --- | --- | --- | --- | --- |
| 0.05 | 0.041 | 0.076 | 0.110 | 0.144 | 0.186 |
| 0.10 | 0.050 | 0.096 | 0.142 | 0.188 | 0.253 |
| 0.15 | 0.052 | 0.101 | 0.150 | 0.198 | 0.278 |
| 0.25 | 0.049 | 0.097 | 0.148 | 0.199 | 0.292 |
| 0.45 | 0.046 | 0.090 | 0.139 | 0.183 | 0.286 |
| 0.75 | 0.045 | 0.085 | 0.137 | 0.178 | 0.278 |
| 1.35 | 0.046 | 0.087 | 0.136 | 0.179 | 0.281 |
| 2.30 | 0.045 | 0.086 | 0.136 | 0.182 | 0.284 |
| 4.00 | 0.047 | 0.091 | 0.137 | 0.179 | 0.278 |
| 6.00 | 0.044 | 0.087 | 0.133 | 0.177 | 0.279 |
| 8.00 | 0.045 | 0.087 | 0.145 | 0.182 | 0.271 |
| 10.00 | 0.047 | 0.090 | 0.134 | 0.186 | 0.282 |
| 12.00 | 0.045 | 0.090 | 0.138 | 0.183 | 0.286 |
| 14.00 | 0.045 | 0.091 | 0.138 | 0.183 | 0.287 |
| 16.00 | 0.047 | 0.085 | 0.141 | 0.184 | 0.284 |

The mean squared displacement of Sr, in Å²:

| Time (ps) | 300 K | 550 K | 800 K | 1025 K | 1275 K |
| --- | --- | --- | --- | --- | --- |
| 0.05 | 0.018 | 0.034 | 0.050 | 0.063 | 0.082 |
| 0.10 | 0.048 | 0.095 | 0.138 | 0.180 | 0.239 |
| 0.15 | 0.065 | 0.128 | 0.192 | 0.256 | 0.355 |
| 0.25 | 0.062 | 0.125 | 0.200 | 0.277 | 0.416 |
| 0.45 | 0.042 | 0.093 | 0.155 | 0.219 | 0.364 |
| 0.75 | 0.047 | 0.089 | 0.146 | 0.195 | 0.315 |
| 1.35 | 0.047 | 0.091 | 0.155 | 0.209 | 0.351 |
| 2.30 | 0.046 | 0.099 | 0.158 | 0.209 | 0.343 |
| 4.00 | 0.049 | 0.101 | 0.157 | 0.210 | 0.333 |
| 6.00 | 0.046 | 0.098 | 0.146 | 0.206 | 0.334 |
| 8.00 | 0.045 | 0.096 | 0.155 | 0.224 | 0.320 |
| 10.00 | 0.045 | 0.099 | 0.150 | 0.209 | 0.367 |
| 12.00 | 0.049 | 0.097 | 0.148 | 0.210 | 0.331 |
| 14.00 | 0.047 | 0.103 | 0.137 | 0.206 | 0.340 |
| 16.00 | 0.048 | 0.099 | 0.141 | 0.218 | 0.360 |

The mean squared displacement of Mo, in Å²:

| Time (ps) | 300 K | 550 K | 800 K | 1025 K | 1275 K |
| --- | --- | --- | --- | --- | --- |
| 0.05 | 0.012 | 0.022 | 0.032 | 0.042 | 0.054 |
| 0.10 | 0.025 | 0.048 | 0.071 | 0.092 | 0.125 |
| 0.15 | 0.029 | 0.058 | 0.087 | 0.114 | 0.164 |
| 0.25 | 0.026 | 0.054 | 0.084 | 0.113 | 0.178 |
| 0.45 | 0.023 | 0.047 | 0.076 | 0.098 | 0.169 |
| 0.75 | 0.023 | 0.042 | 0.073 | 0.093 | 0.158 |
| 1.35 | 0.023 | 0.044 | 0.071 | 0.093 | 0.162 |
| 2.30 | 0.022 | 0.045 | 0.072 | 0.096 | 0.162 |
| 4.00 | 0.024 | 0.049 | 0.073 | 0.093 | 0.157 |
| 6.00 | 0.022 | 0.046 | 0.071 | 0.091 | 0.155 |
| 8.00 | 0.023 | 0.046 | 0.077 | 0.098 | 0.155 |
| 10.00 | 0.023 | 0.049 | 0.071 | 0.095 | 0.160 |
| 12.00 | 0.023 | 0.047 | 0.074 | 0.094 | 0.164 |
| 14.00 | 0.024 | 0.046 | 0.068 | 0.091 | 0.155 |
| 16.00 | 0.024 | 0.044 | 0.073 | 0.093 | 0.166 |

The mean squared displacement of Sn, in Å²:

| Time (ps) | 300 K | 550 K | 800 K | 1025 K | 1275 K |
| --- | --- | --- | --- | --- | --- |
| 0.05 | 0.012 | 0.021 | 0.031 | 0.041 | 0.052 |
| 0.10 | 0.024 | 0.046 | 0.069 | 0.091 | 0.122 |
| 0.15 | 0.028 | 0.054 | 0.081 | 0.110 | 0.157 |
| 0.25 | 0.026 | 0.054 | 0.084 | 0.117 | 0.188 |
| 0.45 | 0.024 | 0.046 | 0.075 | 0.099 | 0.185 |
| 0.75 | 0.022 | 0.041 | 0.071 | 0.095 | 0.180 |
| 1.35 | 0.023 | 0.043 | 0.070 | 0.096 | 0.182 |
| 2.30 | 0.022 | 0.041 | 0.070 | 0.097 | 0.192 |
| 4.00 | 0.024 | 0.047 | 0.071 | 0.090 | 0.191 |
| 6.00 | 0.022 | 0.045 | 0.069 | 0.092 | 0.180 |
| 8.00 | 0.022 | 0.044 | 0.075 | 0.094 | 0.176 |
| 10.00 | 0.022 | 0.043 | 0.067 | 0.104 | 0.209 |
| 12.00 | 0.024 | 0.049 | 0.071 | 0.096 | 0.186 |
| 14.00 | 0.024 | 0.044 | 0.067 | 0.094 | 0.182 |
| 16.00 | 0.025 | 0.045 | 0.064 | 0.092 | 0.177 |

U is the variance of an atom's position along one direction, for the atoms that kept to one site, with their mean position over each picosecond within 1 Å of it, and B = 8π²U is the thermal factor that diffraction would measure. Their errors are from the scatter among copies of one site, and from how far the run was off its temperature, and are doubled, since the copies don't move independently. The counts and the furthest move compare an atom's mean position in the last picosecond with that in the first, so they leave out vibration and fast turning. D is a sixth of the slope of the mean squared displacement, between a tenth and four tenths of the run. It is resolved if it's over three times its error, from resampling the atoms, and ten atoms went beyond 2 Å, or if it's over twice its error and five went beyond 6 Å. The element then diffuses if two went beyond 6 Å, and otherwise D is an upper limit. Short of that, it changes place if any atom went beyond 2 Å, and strays if over a quarter of its atoms didn't keep to one site. Otherwise it vibrates, off its site if half its atoms ended over 0.5 Å from any.

| T (K) | Element | Atoms | Kept one site | Median from a site (Å) | U (Å²) | B (Å²) | Over 2 Å | Over 6 Å | Furthest (Å) | D (cm²/s) | Verdict |
| --- | --- | --- | --- | --- | --- | --- | --- | --- | --- | --- | --- |
| 300 | O | 224 | 224 | 0.02 | 0.0075 ± 0.0001 | 0.60 ± 0.01 | 0 | 0 | 0.1 | not resolved | vibrates |
| 300 | Sr | 24 | 24 | 0.03 | 0.0078 ± 0.0002 | 0.62 ± 0.02 | 0 | 0 | 0.1 | not resolved | vibrates |
| 300 | Mo | 56 | 56 | 0.01 | 0.0038 ± 0.0001 | 0.30 ± 0.01 | 0 | 0 | 0.1 | not resolved | vibrates |
| 300 | Sn | 16 | 16 | 0.02 | 0.0037 ± 0.0001 | 0.29 ± 0.01 | 0 | 0 | 0.0 | not resolved | vibrates |
| 550 | O | 224 | 224 | 0.03 | 0.0147 ± 0.0002 | 1.16 ± 0.01 | 0 | 0 | 0.3 | not resolved | vibrates |
| 550 | Sr | 24 | 24 | 0.04 | 0.0161 ± 0.0004 | 1.27 ± 0.04 | 0 | 0 | 0.1 | not resolved | vibrates |
| 550 | Mo | 56 | 56 | 0.02 | 0.0076 ± 0.0001 | 0.60 ± 0.01 | 0 | 0 | 0.1 | not resolved | vibrates |
| 550 | Sn | 16 | 16 | 0.02 | 0.0073 ± 0.0002 | 0.58 ± 0.02 | 0 | 0 | 0.0 | not resolved | vibrates |
| 800 | O | 224 | 224 | 0.05 | 0.0227 ± 0.0004 | 1.79 ± 0.03 | 0 | 0 | 0.2 | not resolved | vibrates |
| 800 | Sr | 24 | 24 | 0.09 | 0.0259 ± 0.0009 | 2.04 ± 0.07 | 0 | 0 | 0.3 | not resolved | vibrates |
| 800 | Mo | 56 | 56 | 0.04 | 0.0121 ± 0.0002 | 0.95 ± 0.02 | 0 | 0 | 0.1 | not resolved | vibrates |
| 800 | Sn | 16 | 16 | 0.04 | 0.0118 ± 0.0003 | 0.93 ± 0.02 | 0 | 0 | 0.2 | not resolved | vibrates |
| 1025 | O | 224 | 224 | 0.05 | 0.0301 ± 0.0006 | 2.38 ± 0.04 | 0 | 0 | 0.5 | not resolved | vibrates |
| 1025 | Sr | 24 | 24 | 0.10 | 0.0357 ± 0.0013 | 2.82 ± 0.10 | 0 | 0 | 0.1 | not resolved | vibrates |
| 1025 | Mo | 56 | 56 | 0.04 | 0.0159 ± 0.0004 | 1.25 ± 0.03 | 0 | 0 | 0.2 | not resolved | vibrates |
| 1025 | Sn | 16 | 16 | 0.04 | 0.0161 ± 0.0006 | 1.27 ± 0.05 | 0 | 0 | 0.2 | not resolved | vibrates |
| 1275 | O | 224 | 223 | 0.09 | 0.0466 ± 0.0008 | 3.68 ± 0.06 | 0 | 0 | 0.4 | not resolved | vibrates |
| 1275 | Sr | 24 | 24 | 0.14 | 0.0565 ± 0.0021 | 4.46 ± 0.16 | 0 | 0 | 0.2 | not resolved | vibrates |
| 1275 | Mo | 56 | 56 | 0.06 | 0.0271 ± 0.0007 | 2.14 ± 0.06 | 0 | 0 | 0.3 | not resolved | vibrates |
| 1275 | Sn | 16 | 16 | 0.09 | 0.0308 ± 0.0009 | 2.43 ± 0.07 | 0 | 0 | 0.2 | not resolved | vibrates |

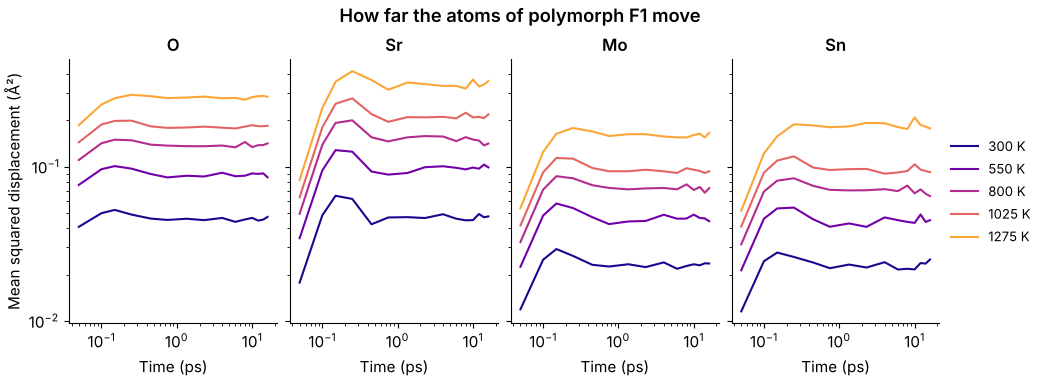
Each element's mean squared displacement against time in polymorph F1, with no defects put in. A level line is bounded motion, such as vibration or a group's turning, and one that keeps rising is hopping, diffusion or the sliding of layers or chains.

### Radial distributions

g(r) is the density of one element's atoms at a distance r from another's, over their mean density. It was gathered in the mean cell in steps of 0.05 Å, and is printed in steps of 0.1 Å from the first that isn't empty.

At 300 K:

| r (Å) | O–O | O–Sr | O–Mo | O–Sn | Sr–Sr | Sr–Mo | Sr–Sn | Mo–Mo | Mo–Sn | Sn–Sn |
| --- | --- | --- | --- | --- | --- | --- | --- | --- | --- | --- |
| 1.65 | 0 | 0 | 1.03 | 0 | 0 | 0 | 0 | 0 | 0 | 0 |
| 1.75 | 0 | 0 | 9.42 | 0 | 0 | 0 | 0 | 0 | 0 | 0 |
| 1.85 | 0 | 0 | 4.81 | 0.03 | 0 | 0 | 0 | 0 | 0 | 0 |
| 1.95 | 0 | 0 | 0.95 | 2.81 | 0 | 0 | 0 | 0 | 0 | 0 |
| 2.05 | 0 | 0 | 1.77 | 11.85 | 0 | 0 | 0 | 0 | 0 | 0 |
| 2.15 | 0 | 0 | 2.16 | 5.12 | 0 | 0 | 0 | 0 | 0 | 0 |
| 2.25 | 0 | 0.07 | 1.76 | 0.65 | 0 | 0 | 0 | 0 | 0 | 0 |
| 2.35 | 0.12 | 1.41 | 0.83 | 0.06 | 0 | 0 | 0 | 0 | 0 | 0 |
| 2.45 | 0.40 | 4.52 | 0.17 | 0 | 0 | 0 | 0 | 0 | 0 | 0 |
| 2.55 | 1.14 | 4.23 | 0.02 | 0 | 0 | 0 | 0 | 0 | 0 | 0 |
| 2.65 | 2.97 | 2.55 | 0 | 0 | 0 | 0 | 0 | 0 | 0 | 0 |
| 2.75 | 4.13 | 1.81 | 0.01 | 0 | 0 | 0 | 0 | 0 | 0 | 0 |
| 2.85 | 3.24 | 1.56 | 0.02 | 0 | 0 | 0 | 0 | 0 | 0 | 0 |
| 2.95 | 2.19 | 1.17 | 0.12 | 0 | 0 | 0 | 0 | 0 | 0 | 0 |
| 3.05 | 1.53 | 0.63 | 0.25 | 0 | 0 | 0 | 0 | 0 | 0.02 | 0 |
| 3.15 | 1.08 | 0.29 | 0.36 | 0.11 | 0 | 0 | 0 | 0.06 | 0.47 | 0 |
| 3.25 | 0.87 | 0.14 | 0.54 | 0.42 | 0 | 0.04 | 0 | 0.89 | 3.30 | 0 |
| 3.35 | 0.72 | 0.17 | 0.69 | 0.78 | 0 | 0.94 | 0 | 1.16 | 1.60 | 0 |
| 3.45 | 0.64 | 0.31 | 0.78 | 1.24 | 0 | 3.87 | 0 | 0.79 | 0.11 | 0 |
| 3.55 | 0.66 | 0.47 | 0.81 | 1.47 | 0 | 4.65 | 0 | 0.32 | 1.51 | 0.24 |
| 3.65 | 0.62 | 0.64 | 0.95 | 1.70 | 0.02 | 2.18 | 0.03 | 2.21 | 8.50 | 5.47 |
| 3.75 | 0.60 | 0.74 | 1.28 | 1.59 | 0.37 | 1.29 | 0.27 | 3.62 | 10.21 | 7.26 |
| 3.85 | 0.53 | 0.76 | 1.70 | 1.08 | 2.02 | 2.31 | 1.15 | 2.22 | 3.80 | 1.74 |
| 3.95 | 0.55 | 1.01 | 1.60 | 0.74 | 4.23 | 4.41 | 1.63 | 2.41 | 1.05 | 0.07 |
| 4.05 | 0.62 | 1.30 | 1.24 | 1.01 | 4.69 | 5.13 | 1.04 | 1.27 | 0.15 | 0 |
| 4.15 | 0.49 | 1.46 | 1.30 | 1.49 | 2.95 | 3.16 | 0.43 | 0.72 | 0 | 0 |
| 4.25 | 0.41 | 1.43 | 1.47 | 1.82 | 1.83 | 1.01 | 0.89 | 0.58 | 0 | 0 |
| 4.35 | 0.47 | 1.15 | 1.55 | 1.56 | 0.44 | 0.56 | 1.88 | 0.45 | 0 | 0 |
| 4.45 | 0.59 | 0.79 | 1.48 | 1.27 | 0.13 | 0.48 | 2.29 | 0.58 | 0.01 | 0 |
| 4.55 | 0.80 | 0.62 | 1.15 | 1.50 | 0.01 | 0.41 | 1.52 | 0.81 | 0.23 | 0 |
| 4.65 | 1.06 | 0.75 | 0.95 | 2.09 | 0.03 | 0.57 | 1.44 | 1.29 | 1.09 | 0 |
| 4.75 | 1.32 | 1.14 | 0.94 | 1.93 | 0.15 | 0.88 | 1.57 | 1.53 | 1.69 | 0 |
| 4.85 | 1.48 | 1.39 | 1.06 | 1.04 | 0.38 | 0.65 | 1.48 | 1.09 | 1.59 | 0 |
| 4.95 | 1.56 | 1.45 | 0.94 | 0.50 | 0.99 | 0.42 | 1.06 | 1.09 | 1.14 | 0 |
| 5.05 | 1.55 | 1.43 | 0.61 | 0.39 | 1.04 | 0.39 | 1.00 | 0.88 | 0.47 | 0 |
| 5.15 | 1.50 | 1.42 | 0.48 | 0.24 | 0.81 | 0.22 | 1.50 | 0.52 | 0.08 | 0 |
| 5.25 | 1.42 | 1.28 | 0.51 | 0.20 | 0.44 | 0.06 | 1.74 | 0.32 | 0.04 | 0 |
| 5.35 | 1.33 | 0.89 | 0.62 | 0.32 | 0.57 | 0.01 | 1.28 | 0.25 | 0.36 | 0 |
| 5.45 | 1.18 | 0.64 | 0.71 | 0.58 | 0.93 | 0 | 0.99 | 0.47 | 0.87 | 0 |
| 5.55 | 1.06 | 0.73 | 0.85 | 0.87 | 0.85 | 0.01 | 1.27 | 1.28 | 0.56 | 0.07 |
| 5.65 | 0.96 | 0.88 | 0.98 | 1.02 | 0.46 | 0.17 | 1.64 | 1.66 | 0.47 | 0.61 |
| 5.75 | 0.94 | 0.92 | 1.14 | 0.97 | 0.38 | 0.44 | 2.14 | 1.50 | 1.24 | 2.75 |
| 5.85 | 1.00 | 0.82 | 1.34 | 0.86 | 0.62 | 0.55 | 1.77 | 1.41 | 2.13 | 2.28 |
| 5.95 | 1.03 | 0.75 | 1.36 | 0.92 | 0.78 | 0.58 | 0.85 | 1.53 | 1.62 | 0.38 |

At 550 K:

| r (Å) | O–O | O–Sr | O–Mo | O–Sn | Sr–Sr | Sr–Mo | Sr–Sn | Mo–Mo | Mo–Sn | Sn–Sn |
| --- | --- | --- | --- | --- | --- | --- | --- | --- | --- | --- |
| 1.65 | 0 | 0 | 1.46 | 0 | 0 | 0 | 0 | 0 | 0 | 0 |
| 1.75 | 0 | 0 | 8.84 | 0 | 0 | 0 | 0 | 0 | 0 | 0 |
| 1.85 | 0 | 0 | 4.76 | 0.13 | 0 | 0 | 0 | 0 | 0 | 0 |
| 1.95 | 0 | 0 | 1.41 | 3.62 | 0 | 0 | 0 | 0 | 0 | 0 |
| 2.05 | 0 | 0 | 1.66 | 9.90 | 0 | 0 | 0 | 0 | 0 | 0 |
| 2.15 | 0 | 0.01 | 2.03 | 5.27 | 0 | 0 | 0 | 0 | 0 | 0 |
| 2.25 | 0.02 | 0.24 | 1.58 | 1.36 | 0 | 0 | 0 | 0 | 0 | 0 |
| 2.35 | 0.17 | 1.83 | 0.86 | 0.19 | 0 | 0 | 0 | 0 | 0 | 0 |
| 2.45 | 0.52 | 3.74 | 0.31 | 0.03 | 0 | 0 | 0 | 0 | 0 | 0 |
| 2.55 | 1.37 | 3.88 | 0.09 | 0.01 | 0 | 0 | 0 | 0 | 0 | 0 |
| 2.65 | 2.77 | 2.81 | 0.04 | 0.01 | 0 | 0 | 0 | 0 | 0 | 0 |
| 2.75 | 3.75 | 1.87 | 0.03 | 0 | 0 | 0 | 0 | 0 | 0 | 0 |
| 2.85 | 3.14 | 1.51 | 0.06 | 0 | 0 | 0 | 0 | 0 | 0 | 0 |
| 2.95 | 2.24 | 1.05 | 0.11 | 0 | 0 | 0 | 0 | 0 | 0 | 0 |
| 3.05 | 1.58 | 0.66 | 0.25 | 0.04 | 0 | 0.01 | 0 | 0 | 0.04 | 0 |
| 3.15 | 1.16 | 0.49 | 0.37 | 0.19 | 0 | 0.02 | 0 | 0.12 | 0.79 | 0 |
| 3.25 | 0.86 | 0.33 | 0.50 | 0.41 | 0 | 0.29 | 0 | 0.75 | 2.47 | 0 |
| 3.35 | 0.74 | 0.28 | 0.67 | 0.82 | 0 | 1.39 | 0 | 1.13 | 1.81 | 0 |
| 3.45 | 0.69 | 0.36 | 0.75 | 1.09 | 0 | 2.95 | 0 | 0.80 | 0.56 | 0.04 |
| 3.55 | 0.66 | 0.45 | 0.87 | 1.38 | 0 | 3.82 | 0 | 0.70 | 2.37 | 1.02 |
| 3.65 | 0.62 | 0.57 | 1.00 | 1.58 | 0.14 | 2.79 | 0.09 | 2.15 | 7.23 | 4.60 |
| 3.75 | 0.57 | 0.70 | 1.26 | 1.54 | 0.86 | 1.91 | 0.39 | 2.84 | 8.89 | 5.98 |
| 3.85 | 0.56 | 0.80 | 1.53 | 1.19 | 1.75 | 2.43 | 1.13 | 2.63 | 4.51 | 2.79 |
| 3.95 | 0.58 | 1.01 | 1.53 | 0.95 | 3.69 | 3.86 | 1.20 | 2.35 | 1.64 | 0.37 |
| 4.05 | 0.59 | 1.17 | 1.36 | 1.08 | 3.66 | 4.44 | 0.98 | 1.36 | 0.38 | 0.03 |
| 4.15 | 0.52 | 1.35 | 1.34 | 1.37 | 2.96 | 3.31 | 0.85 | 0.81 | 0.07 | 0 |
| 4.25 | 0.45 | 1.32 | 1.44 | 1.55 | 2.24 | 1.63 | 1.27 | 0.60 | 0.03 | 0 |
| 4.35 | 0.49 | 1.09 | 1.48 | 1.53 | 0.96 | 0.75 | 1.70 | 0.47 | 0.01 | 0 |
| 4.45 | 0.61 | 0.89 | 1.39 | 1.53 | 0.32 | 0.47 | 1.73 | 0.57 | 0.10 | 0 |
| 4.55 | 0.82 | 0.78 | 1.26 | 1.64 | 0.19 | 0.47 | 1.59 | 0.81 | 0.34 | 0 |
| 4.65 | 1.04 | 0.89 | 1.04 | 1.86 | 0.13 | 0.59 | 1.81 | 1.19 | 1.00 | 0 |
| 4.75 | 1.27 | 1.08 | 0.97 | 1.74 | 0.25 | 0.68 | 1.43 | 1.31 | 1.40 | 0 |
| 4.85 | 1.43 | 1.31 | 1.00 | 1.15 | 0.54 | 0.64 | 1.41 | 1.30 | 1.55 | 0 |
| 4.95 | 1.51 | 1.43 | 0.88 | 0.65 | 0.65 | 0.50 | 0.97 | 1.15 | 1.11 | 0 |
| 5.05 | 1.52 | 1.47 | 0.70 | 0.41 | 0.81 | 0.40 | 0.96 | 0.82 | 0.57 | 0 |
| 5.15 | 1.50 | 1.35 | 0.56 | 0.29 | 0.80 | 0.22 | 1.41 | 0.58 | 0.23 | 0 |
| 5.25 | 1.40 | 1.17 | 0.52 | 0.23 | 0.67 | 0.11 | 1.57 | 0.37 | 0.15 | 0 |
| 5.35 | 1.32 | 0.96 | 0.60 | 0.34 | 0.73 | 0.03 | 1.33 | 0.35 | 0.33 | 0 |
| 5.45 | 1.18 | 0.79 | 0.73 | 0.61 | 0.77 | 0.02 | 1.23 | 0.59 | 0.62 | 0.02 |
| 5.55 | 1.09 | 0.76 | 0.84 | 0.86 | 0.66 | 0.05 | 1.29 | 1.07 | 0.66 | 0.07 |
| 5.65 | 1.02 | 0.83 | 0.99 | 0.98 | 0.45 | 0.19 | 1.60 | 1.46 | 0.66 | 0.73 |
| 5.75 | 0.98 | 0.86 | 1.12 | 0.92 | 0.41 | 0.43 | 1.92 | 1.56 | 1.14 | 2.14 |
| 5.85 | 0.97 | 0.82 | 1.24 | 0.87 | 0.62 | 0.52 | 1.86 | 1.42 | 1.73 | 2.22 |
| 5.95 | 0.97 | 0.78 | 1.33 | 0.88 | 0.72 | 0.58 | 1.26 | 1.46 | 1.71 | 0.70 |

At 800 K:

| r (Å) | O–O | O–Sr | O–Mo | O–Sn | Sr–Sr | Sr–Mo | Sr–Sn | Mo–Mo | Mo–Sn | Sn–Sn |
| --- | --- | --- | --- | --- | --- | --- | --- | --- | --- | --- |
| 1.65 | 0 | 0 | 1.83 | 0 | 0 | 0 | 0 | 0 | 0 | 0 |
| 1.75 | 0 | 0 | 8.17 | 0.01 | 0 | 0 | 0 | 0 | 0 | 0 |
| 1.85 | 0 | 0 | 5.00 | 0.35 | 0 | 0 | 0 | 0 | 0 | 0 |
| 1.95 | 0 | 0 | 1.60 | 4.35 | 0 | 0 | 0 | 0 | 0 | 0 |
| 2.05 | 0 | 0 | 1.79 | 8.26 | 0 | 0 | 0 | 0 | 0 | 0 |
| 2.15 | 0 | 0.02 | 1.67 | 5.30 | 0 | 0 | 0 | 0 | 0 | 0 |
| 2.25 | 0.04 | 0.49 | 1.40 | 1.67 | 0 | 0 | 0 | 0 | 0 | 0 |
| 2.35 | 0.21 | 1.86 | 0.93 | 0.48 | 0 | 0 | 0 | 0 | 0 | 0 |
| 2.45 | 0.61 | 3.30 | 0.47 | 0.12 | 0 | 0 | 0 | 0 | 0 | 0 |
| 2.55 | 1.48 | 3.51 | 0.16 | 0.03 | 0 | 0 | 0 | 0 | 0 | 0 |
| 2.65 | 2.72 | 2.74 | 0.08 | 0.03 | 0 | 0 | 0 | 0 | 0 | 0 |
| 2.75 | 3.43 | 1.97 | 0.04 | 0 | 0 | 0 | 0 | 0 | 0 | 0 |
| 2.85 | 3.04 | 1.51 | 0.07 | 0.01 | 0 | 0 | 0 | 0 | 0 | 0 |
| 2.95 | 2.27 | 1.10 | 0.14 | 0.02 | 0 | 0 | 0 | 0 | 0 | 0 |
| 3.05 | 1.62 | 0.84 | 0.23 | 0.08 | 0 | 0.01 | 0 | 0.01 | 0.11 | 0 |
| 3.15 | 1.17 | 0.60 | 0.35 | 0.24 | 0 | 0.06 | 0 | 0.10 | 0.76 | 0 |
| 3.25 | 0.93 | 0.44 | 0.51 | 0.49 | 0 | 0.50 | 0 | 0.67 | 1.99 | 0 |
| 3.35 | 0.77 | 0.37 | 0.63 | 0.72 | 0 | 1.32 | 0 | 1.16 | 1.94 | 0 |
| 3.45 | 0.69 | 0.44 | 0.78 | 1.03 | 0 | 2.73 | 0 | 0.82 | 1.09 | 0.09 |
| 3.55 | 0.67 | 0.52 | 0.84 | 1.24 | 0.07 | 3.23 | 0.04 | 1.04 | 2.64 | 2.10 |
| 3.65 | 0.61 | 0.55 | 1.01 | 1.46 | 0.40 | 2.83 | 0.14 | 1.91 | 6.49 | 3.77 |
| 3.75 | 0.58 | 0.68 | 1.23 | 1.40 | 0.84 | 2.42 | 0.34 | 2.54 | 7.92 | 4.37 |
| 3.85 | 0.57 | 0.82 | 1.43 | 1.25 | 1.91 | 2.75 | 0.88 | 2.67 | 4.99 | 3.24 |
| 3.95 | 0.59 | 0.92 | 1.46 | 1.18 | 2.98 | 3.42 | 1.04 | 2.15 | 1.98 | 1.14 |
| 4.05 | 0.60 | 1.10 | 1.46 | 1.21 | 2.86 | 4.16 | 1.27 | 1.44 | 0.70 | 0.16 |
| 4.15 | 0.55 | 1.21 | 1.40 | 1.31 | 2.96 | 3.06 | 1.16 | 0.97 | 0.18 | 0.03 |
| 4.25 | 0.50 | 1.20 | 1.38 | 1.46 | 2.12 | 1.91 | 1.17 | 0.66 | 0.05 | 0 |
| 4.35 | 0.51 | 1.11 | 1.45 | 1.57 | 1.36 | 1.08 | 1.55 | 0.58 | 0.06 | 0 |
| 4.45 | 0.64 | 0.96 | 1.38 | 1.59 | 0.81 | 0.64 | 1.59 | 0.67 | 0.11 | 0 |
| 4.55 | 0.79 | 0.86 | 1.24 | 1.66 | 0.28 | 0.53 | 1.92 | 0.87 | 0.41 | 0 |
| 4.65 | 1.00 | 0.95 | 1.08 | 1.70 | 0.32 | 0.58 | 1.52 | 1.09 | 0.92 | 0 |
| 4.75 | 1.22 | 1.07 | 1.01 | 1.62 | 0.42 | 0.61 | 1.44 | 1.23 | 1.33 | 0 |
| 4.85 | 1.39 | 1.24 | 0.98 | 1.19 | 0.46 | 0.62 | 1.40 | 1.23 | 1.44 | 0 |
| 4.95 | 1.46 | 1.38 | 0.85 | 0.77 | 0.61 | 0.56 | 1.12 | 1.10 | 1.01 | 0 |
| 5.05 | 1.51 | 1.44 | 0.72 | 0.48 | 0.75 | 0.31 | 1.16 | 0.92 | 0.71 | 0 |
| 5.15 | 1.46 | 1.34 | 0.61 | 0.31 | 0.62 | 0.28 | 1.33 | 0.59 | 0.31 | 0 |
| 5.25 | 1.42 | 1.19 | 0.56 | 0.28 | 0.80 | 0.13 | 1.22 | 0.40 | 0.23 | 0.02 |
| 5.35 | 1.33 | 1.00 | 0.62 | 0.38 | 0.65 | 0.08 | 1.27 | 0.34 | 0.30 | 0 |
| 5.45 | 1.22 | 0.85 | 0.73 | 0.58 | 0.66 | 0.03 | 1.09 | 0.62 | 0.51 | 0.04 |
| 5.55 | 1.12 | 0.80 | 0.84 | 0.80 | 0.72 | 0.06 | 1.36 | 0.97 | 0.63 | 0.24 |
| 5.65 | 1.04 | 0.82 | 0.95 | 0.87 | 0.62 | 0.20 | 1.79 | 1.30 | 0.74 | 0.59 |
| 5.75 | 0.98 | 0.83 | 1.08 | 0.92 | 0.48 | 0.28 | 1.74 | 1.47 | 1.12 | 1.67 |
| 5.85 | 0.97 | 0.82 | 1.21 | 0.90 | 0.49 | 0.52 | 1.66 | 1.53 | 1.53 | 1.66 |
| 5.95 | 0.96 | 0.83 | 1.29 | 0.89 | 0.57 | 0.60 | 1.55 | 1.47 | 1.39 | 1.28 |

At 1025 K:

| r (Å) | O–O | O–Sr | O–Mo | O–Sn | Sr–Sr | Sr–Mo | Sr–Sn | Mo–Mo | Mo–Sn | Sn–Sn |
| --- | --- | --- | --- | --- | --- | --- | --- | --- | --- | --- |
| 1.55 | 0 | 0 | 0.01 | 0 | 0 | 0 | 0 | 0 | 0 | 0 |
| 1.65 | 0 | 0 | 2.06 | 0 | 0 | 0 | 0 | 0 | 0 | 0 |
| 1.75 | 0 | 0 | 7.89 | 0 | 0 | 0 | 0 | 0 | 0 | 0 |
| 1.85 | 0 | 0 | 4.89 | 0.48 | 0 | 0 | 0 | 0 | 0 | 0 |
| 1.95 | 0 | 0 | 1.96 | 4.63 | 0 | 0 | 0 | 0 | 0 | 0 |
| 2.05 | 0 | 0 | 1.59 | 7.47 | 0 | 0 | 0 | 0 | 0 | 0 |
| 2.15 | 0.01 | 0.07 | 1.64 | 5.07 | 0 | 0 | 0 | 0 | 0 | 0 |
| 2.25 | 0.06 | 0.58 | 1.42 | 2.03 | 0 | 0 | 0 | 0 | 0 | 0 |
| 2.35 | 0.28 | 1.84 | 0.84 | 0.64 | 0 | 0 | 0 | 0 | 0 | 0 |
| 2.45 | 0.71 | 3.07 | 0.50 | 0.20 | 0 | 0 | 0 | 0 | 0 | 0 |
| 2.55 | 1.62 | 3.36 | 0.26 | 0.04 | 0 | 0 | 0 | 0 | 0 | 0 |
| 2.65 | 2.56 | 2.78 | 0.12 | 0.03 | 0 | 0 | 0 | 0 | 0 | 0 |
| 2.75 | 3.14 | 1.98 | 0.07 | 0.03 | 0 | 0 | 0 | 0 | 0 | 0 |
| 2.85 | 2.92 | 1.46 | 0.10 | 0.01 | 0 | 0 | 0 | 0 | 0 | 0 |
| 2.95 | 2.26 | 1.11 | 0.15 | 0.04 | 0 | 0 | 0 | 0 | 0 | 0 |
| 3.05 | 1.68 | 0.88 | 0.24 | 0.09 | 0 | 0.01 | 0 | 0.01 | 0.13 | 0 |
| 3.15 | 1.25 | 0.65 | 0.37 | 0.21 | 0 | 0.09 | 0 | 0.18 | 0.78 | 0 |
| 3.25 | 0.96 | 0.57 | 0.49 | 0.52 | 0 | 0.47 | 0 | 0.62 | 1.85 | 0 |
| 3.35 | 0.80 | 0.46 | 0.63 | 0.69 | 0 | 1.41 | 0 | 0.94 | 1.85 | 0.19 |
| 3.45 | 0.71 | 0.48 | 0.71 | 1.05 | 0.02 | 2.51 | 0.03 | 1.00 | 1.41 | 0.61 |
| 3.55 | 0.68 | 0.51 | 0.87 | 1.19 | 0.22 | 2.93 | 0.10 | 1.10 | 2.94 | 1.82 |
| 3.65 | 0.62 | 0.59 | 0.98 | 1.27 | 0.33 | 2.87 | 0.18 | 1.69 | 5.84 | 2.91 |
| 3.75 | 0.58 | 0.72 | 1.22 | 1.44 | 0.91 | 2.82 | 0.33 | 2.50 | 7.13 | 4.44 |
| 3.85 | 0.56 | 0.84 | 1.36 | 1.34 | 1.81 | 2.85 | 0.97 | 2.52 | 4.98 | 3.12 |
| 3.95 | 0.61 | 0.89 | 1.46 | 1.26 | 2.18 | 3.38 | 1.04 | 2.16 | 2.58 | 1.45 |
| 4.05 | 0.60 | 1.04 | 1.42 | 1.18 | 2.87 | 3.77 | 1.29 | 1.58 | 0.89 | 0.39 |
| 4.15 | 0.55 | 1.11 | 1.41 | 1.33 | 2.46 | 3.22 | 1.41 | 1.05 | 0.34 | 0 |
| 4.25 | 0.53 | 1.13 | 1.42 | 1.39 | 2.31 | 1.99 | 1.18 | 0.75 | 0.14 | 0.06 |
| 4.35 | 0.54 | 1.12 | 1.38 | 1.54 | 1.51 | 1.17 | 1.31 | 0.59 | 0.10 | 0 |
| 4.45 | 0.64 | 0.96 | 1.39 | 1.64 | 0.99 | 0.65 | 1.63 | 0.74 | 0.17 | 0 |
| 4.55 | 0.79 | 0.90 | 1.26 | 1.64 | 0.75 | 0.57 | 1.70 | 0.89 | 0.49 | 0 |
| 4.65 | 1.00 | 1.01 | 1.12 | 1.70 | 0.43 | 0.54 | 1.53 | 0.94 | 0.84 | 0 |
| 4.75 | 1.20 | 1.09 | 1.02 | 1.51 | 0.37 | 0.65 | 1.48 | 1.22 | 1.18 | 0 |
| 4.85 | 1.33 | 1.24 | 0.97 | 1.18 | 0.53 | 0.54 | 1.22 | 1.20 | 1.23 | 0 |
| 4.95 | 1.41 | 1.35 | 0.85 | 0.81 | 0.62 | 0.52 | 1.21 | 1.13 | 1.08 | 0 |
| 5.05 | 1.48 | 1.41 | 0.74 | 0.57 | 0.70 | 0.39 | 1.11 | 0.89 | 0.74 | 0 |
| 5.15 | 1.46 | 1.32 | 0.64 | 0.37 | 0.77 | 0.29 | 1.19 | 0.61 | 0.39 | 0 |
| 5.25 | 1.41 | 1.18 | 0.60 | 0.33 | 0.68 | 0.17 | 1.25 | 0.43 | 0.33 | 0 |
| 5.35 | 1.34 | 1.01 | 0.63 | 0.42 | 0.82 | 0.08 | 1.25 | 0.44 | 0.31 | 0 |
| 5.45 | 1.23 | 0.89 | 0.75 | 0.58 | 0.64 | 0.07 | 1.20 | 0.61 | 0.45 | 0.05 |
| 5.55 | 1.14 | 0.82 | 0.83 | 0.75 | 0.55 | 0.09 | 1.28 | 0.93 | 0.62 | 0.22 |
| 5.65 | 1.04 | 0.79 | 0.95 | 0.85 | 0.58 | 0.16 | 1.67 | 1.25 | 0.80 | 0.79 |
| 5.75 | 1.00 | 0.86 | 1.05 | 0.93 | 0.50 | 0.33 | 1.78 | 1.40 | 1.06 | 1.28 |
| 5.85 | 0.96 | 0.84 | 1.15 | 0.89 | 0.49 | 0.47 | 1.61 | 1.49 | 1.36 | 1.53 |
| 5.95 | 0.94 | 0.83 | 1.27 | 0.89 | 0.59 | 0.56 | 1.55 | 1.45 | 1.33 | 1.36 |

At 1275 K:

| r (Å) | O–O | O–Sr | O–Mo | O–Sn | Sr–Sr | Sr–Mo | Sr–Sn | Mo–Mo | Mo–Sn | Sn–Sn |
| --- | --- | --- | --- | --- | --- | --- | --- | --- | --- | --- |
| 1.55 | 0 | 0 | 0.04 | 0 | 0 | 0 | 0 | 0 | 0 | 0 |
| 1.65 | 0 | 0 | 2.25 | 0 | 0 | 0 | 0 | 0 | 0 | 0 |
| 1.75 | 0 | 0 | 7.85 | 0.03 | 0 | 0 | 0 | 0 | 0 | 0 |
| 1.85 | 0 | 0 | 4.91 | 0.93 | 0 | 0 | 0 | 0 | 0 | 0 |
| 1.95 | 0 | 0 | 2.10 | 4.80 | 0 | 0 | 0 | 0 | 0 | 0 |
| 2.05 | 0.01 | 0 | 1.61 | 6.71 | 0 | 0 | 0 | 0 | 0 | 0 |
| 2.15 | 0.02 | 0.10 | 1.45 | 4.53 | 0 | 0 | 0 | 0 | 0 | 0 |
| 2.25 | 0.09 | 0.66 | 1.21 | 2.10 | 0 | 0 | 0 | 0 | 0 | 0 |
| 2.35 | 0.32 | 1.85 | 0.89 | 0.89 | 0 | 0 | 0 | 0 | 0 | 0 |
| 2.45 | 0.80 | 2.85 | 0.53 | 0.36 | 0 | 0 | 0 | 0 | 0 | 0 |
| 2.55 | 1.61 | 2.98 | 0.35 | 0.20 | 0 | 0 | 0 | 0 | 0 | 0 |
| 2.65 | 2.44 | 2.65 | 0.19 | 0.07 | 0 | 0 | 0 | 0 | 0 | 0 |
| 2.75 | 2.90 | 2.01 | 0.14 | 0.06 | 0 | 0 | 0 | 0 | 0 | 0 |
| 2.85 | 2.76 | 1.53 | 0.15 | 0.06 | 0 | 0 | 0 | 0 | 0 | 0 |
| 2.95 | 2.22 | 1.21 | 0.17 | 0.08 | 0 | 0 | 0 | 0 | 0.04 | 0 |
| 3.05 | 1.76 | 1.02 | 0.24 | 0.15 | 0 | 0.07 | 0 | 0.01 | 0.16 | 0 |
| 3.15 | 1.32 | 0.73 | 0.34 | 0.34 | 0 | 0.18 | 0 | 0.15 | 0.74 | 0.11 |
| 3.25 | 1.06 | 0.67 | 0.45 | 0.45 | 0 | 0.50 | 0.02 | 0.54 | 1.50 | 0.20 |
| 3.35 | 0.84 | 0.59 | 0.56 | 0.70 | 0.02 | 1.34 | 0 | 0.90 | 2.01 | 0.48 |
| 3.45 | 0.76 | 0.58 | 0.71 | 0.97 | 0.06 | 2.23 | 0.01 | 1.08 | 1.95 | 0.85 |
| 3.55 | 0.66 | 0.57 | 0.84 | 1.12 | 0.19 | 2.77 | 0.10 | 1.12 | 3.17 | 1.99 |
| 3.65 | 0.62 | 0.57 | 1.01 | 1.18 | 0.34 | 2.76 | 0.35 | 1.68 | 5.10 | 2.97 |
| 3.75 | 0.60 | 0.67 | 1.19 | 1.32 | 0.91 | 2.86 | 0.48 | 2.16 | 6.26 | 3.50 |
| 3.85 | 0.60 | 0.74 | 1.29 | 1.27 | 1.67 | 2.98 | 0.84 | 2.30 | 4.78 | 2.68 |
| 3.95 | 0.62 | 0.86 | 1.40 | 1.30 | 1.85 | 3.16 | 1.01 | 2.03 | 2.65 | 1.24 |
| 4.05 | 0.61 | 0.96 | 1.42 | 1.33 | 2.46 | 3.61 | 0.98 | 1.58 | 1.30 | 0.79 |
| 4.15 | 0.58 | 1.00 | 1.43 | 1.32 | 2.29 | 3.00 | 1.29 | 1.21 | 0.63 | 0.34 |
| 4.25 | 0.56 | 1.06 | 1.39 | 1.43 | 2.34 | 2.12 | 1.41 | 1.00 | 0.38 | 0.12 |
| 4.35 | 0.59 | 1.06 | 1.40 | 1.45 | 1.72 | 1.46 | 1.42 | 0.87 | 0.27 | 0.06 |
| 4.45 | 0.68 | 1.03 | 1.37 | 1.64 | 1.22 | 1.00 | 1.49 | 0.70 | 0.40 | 0.03 |
| 4.55 | 0.78 | 0.98 | 1.26 | 1.66 | 0.91 | 0.68 | 1.48 | 0.87 | 0.52 | 0 |
| 4.65 | 0.96 | 1.04 | 1.19 | 1.69 | 0.86 | 0.54 | 1.57 | 0.96 | 0.78 | 0 |
| 4.75 | 1.13 | 1.08 | 1.05 | 1.43 | 0.50 | 0.59 | 1.36 | 1.14 | 0.96 | 0 |
| 4.85 | 1.24 | 1.24 | 0.95 | 1.20 | 0.58 | 0.48 | 1.41 | 1.13 | 1.12 | 0 |
| 4.95 | 1.37 | 1.31 | 0.90 | 0.89 | 0.45 | 0.57 | 1.16 | 1.06 | 0.95 | 0 |
| 5.05 | 1.42 | 1.34 | 0.77 | 0.62 | 0.60 | 0.45 | 1.00 | 0.90 | 0.82 | 0 |
| 5.15 | 1.45 | 1.26 | 0.67 | 0.49 | 0.72 | 0.34 | 1.21 | 0.75 | 0.65 | 0 |
| 5.25 | 1.38 | 1.22 | 0.65 | 0.43 | 0.64 | 0.22 | 1.22 | 0.63 | 0.43 | 0.02 |
| 5.35 | 1.33 | 1.07 | 0.67 | 0.50 | 0.71 | 0.15 | 1.15 | 0.56 | 0.39 | 0.04 |
| 5.45 | 1.24 | 0.94 | 0.72 | 0.55 | 0.58 | 0.13 | 1.27 | 0.69 | 0.47 | 0.16 |
| 5.55 | 1.17 | 0.90 | 0.82 | 0.75 | 0.63 | 0.15 | 1.54 | 0.88 | 0.64 | 0.28 |
| 5.65 | 1.09 | 0.82 | 0.93 | 0.80 | 0.60 | 0.17 | 1.58 | 1.03 | 0.76 | 0.75 |
| 5.75 | 1.02 | 0.84 | 1.01 | 0.82 | 0.60 | 0.27 | 1.64 | 1.31 | 0.96 | 0.99 |
| 5.85 | 0.98 | 0.86 | 1.10 | 0.83 | 0.62 | 0.50 | 1.58 | 1.33 | 1.19 | 1.25 |
| 5.95 | 0.93 | 0.85 | 1.20 | 0.89 | 0.71 | 0.58 | 1.55 | 1.36 | 1.17 | 1.17 |

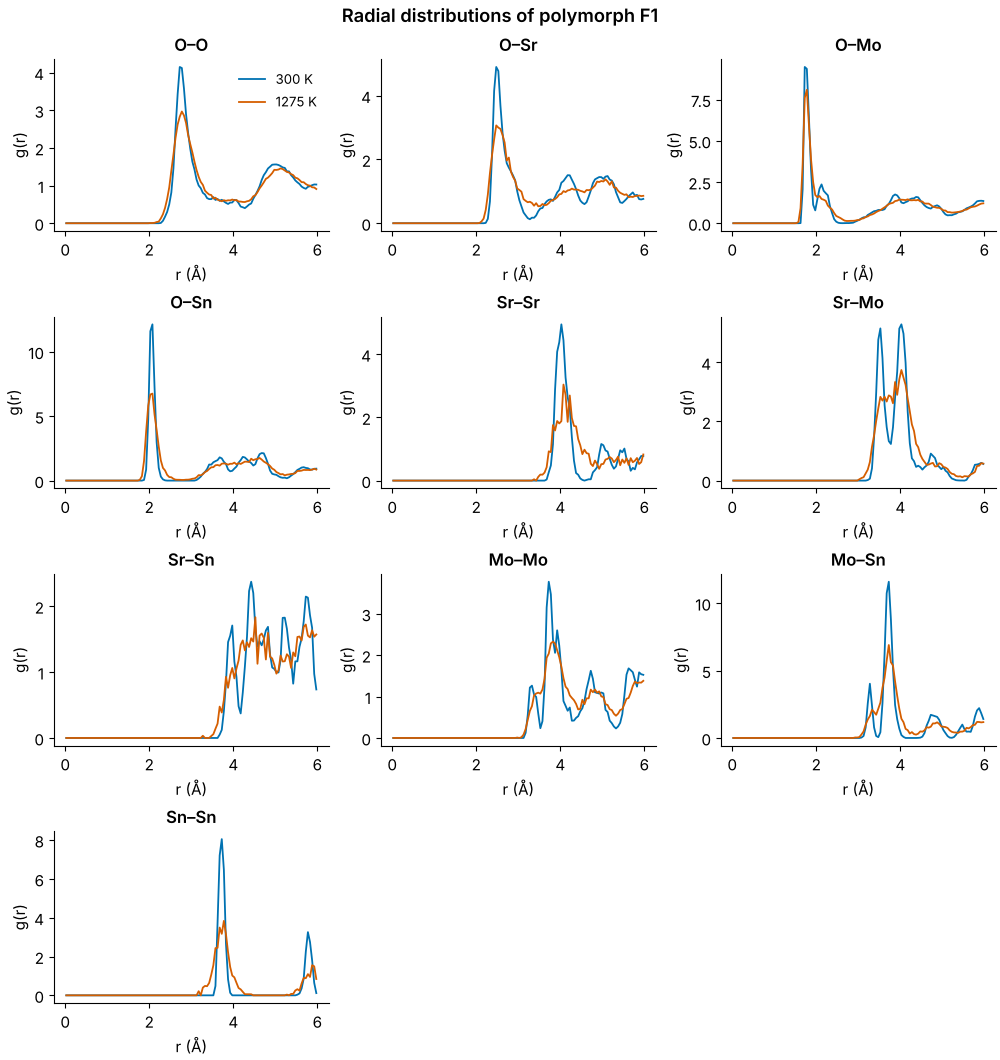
The radial distribution of each pair of elements in polymorph F1, at 300 and 1275 K.

The number of neighbours is the integral of 4πr²ρ g(r) out to the minimum after the first peak, on the finer steps. A peak under 0.8 doesn't count, and a pair is left out unless g(r), smoothed, then falls to under 1 and under 0.6 of the peak within the range gathered.

| T (K) | Pair | Peak (Å) | Height | Minimum (Å) | Of the second round the first | Of the first round the second |
| --- | --- | --- | --- | --- | --- | --- |
| 300 | O–O | 2.73 | 4.1 | 4.30 | 15.38 | 15.38 |
| 550 | O–O | 2.78 | 3.8 | 4.30 | 15.36 | 15.36 |
| 800 | O–O | 2.78 | 3.4 | 4.30 | 15.33 | 15.33 |
| 1025 | O–O | 2.78 | 3.2 | 4.30 | 15.28 | 15.28 |
| 1275 | O–O | 2.78 | 3.0 | 4.25 | 14.76 | 14.76 |
| 300 | O–Sr | 2.48 | 4.9 | 3.30 | 0.93 | 8.71 |
| 550 | O–Sr | 2.53 | 4.1 | 3.35 | 0.95 | 8.84 |
| 800 | O–Sr | 2.53 | 3.6 | 3.35 | 0.95 | 8.87 |
| 1025 | O–Sr | 2.53 | 3.5 | 3.45 | 0.99 | 9.23 |
| 1275 | O–Sr | 2.48 | 3.1 | 3.50 | 1.01 | 9.44 |
| 300 | O–Mo | 1.73 | 9.5 | 2.70 | 1.43 | 5.72 |
| 550 | O–Mo | 1.78 | 9.1 | 2.75 | 1.43 | 5.73 |
| 800 | O–Mo | 1.78 | 8.6 | 2.80 | 1.44 | 5.74 |
| 1025 | O–Mo | 1.78 | 8.1 | 2.80 | 1.44 | 5.74 |
| 1275 | O–Mo | 1.78 | 8.1 | 2.80 | 1.43 | 5.70 |
| 300 | O–Sn | 2.08 | 12.1 | 2.55 | 0.43 | 6.00 |
| 550 | O–Sn | 2.02 | 10.0 | 2.90 | 0.43 | 6.00 |
| 800 | O–Sn | 2.02 | 8.7 | 2.85 | 0.43 | 6.00 |
| 1025 | O–Sn | 2.02 | 7.8 | 2.85 | 0.43 | 5.99 |
| 1275 | O–Sn | 2.08 | 6.7 | 2.80 | 0.42 | 5.92 |
| 300 | Sr–Sr | 4.03 | 4.9 | 4.60 | 2.00 | 2.00 |
| 550 | Sr–Sr | 4.03 | 4.2 | 4.65 | 2.02 | 2.02 |
| 800 | Sr–Sr | 3.98 | 3.1 | 4.65 | 2.01 | 2.01 |
| 1025 | Sr–Sr | 4.08 | 3.1 | 4.75 | 2.07 | 2.07 |
| 1275 | Sr–Sr | 4.08 | 3.0 | 4.95 | 2.24 | 2.24 |
| 1025 | Sr–Mo | 4.03 | 3.8 | 5.45 | 8.98 | 3.85 |
| 1275 | Sr–Mo | 4.03 | 3.7 | 5.50 | 8.99 | 3.85 |
| 300 | Sr–Sn | 3.98 | 1.7 | 4.20 | 0.35 | 0.52 |
| 300 | Mo–Mo | 3.33 | 1.3 | 3.55 | 0.58 | 0.58 |
| 550 | Mo–Mo | 3.78 | 2.9 | 4.40 | 4.08 | 4.08 |
| 800 | Mo–Mo | 3.83 | 2.7 | 4.35 | 3.96 | 3.96 |
| 1025 | Mo–Mo | 3.78 | 2.8 | 4.40 | 4.04 | 4.04 |
| 1275 | Mo–Mo | 3.83 | 2.3 | 4.45 | 4.10 | 4.10 |
| 300 | Mo–Sn | 3.28 | 4.0 | 3.50 | 0.29 | 1.00 |
| 550 | Mo–Sn | 3.28 | 2.7 | 3.45 | 0.28 | 0.98 |
| 800 | Mo–Sn | 3.73 | 8.6 | 4.35 | 2.00 | 7.00 |
| 1025 | Mo–Sn | 3.73 | 7.5 | 4.35 | 1.99 | 6.98 |
| 1275 | Mo–Sn | 3.73 | 6.9 | 4.35 | 1.96 | 6.87 |
| 300 | Sn–Sn | 3.73 | 8.0 | 4.10 | 1.00 | 1.00 |
| 550 | Sn–Sn | 3.73 | 6.1 | 4.20 | 1.00 | 1.00 |
| 800 | Sn–Sn | 3.68 | 4.9 | 4.35 | 1.00 | 1.00 |
| 1025 | Sn–Sn | 3.73 | 4.5 | 4.45 | 1.00 | 1.00 |
| 1275 | Sn–Sn | 3.78 | 3.8 | 4.60 | 1.00 | 1.00 |

### Vibrational spectra

Each element's spectrum is the power of the Fourier transform of its velocities, in overlapping windows of 4 ps, with the frequencies corrected for the time step. For comparison the 960 harmonic modes of the same box were found at 0 K by finite displacements, up to 29.9 THz, and none is imaginary beyond 0.3i THz. The difference between the two is from expansion and anharmonic motion.

The spectrum of O in 1/THz, smoothed by a Gaussian of σ = 0.30 THz, up to 34.2 THz and without the empty rows:

| THz | Harmonic | 300 K | 550 K | 800 K | 1025 K | 1275 K |
| --- | --- | --- | --- | --- | --- | --- |
| 0.25 | 0.001 | 0.000 | 0.000 | 0.000 | 0.000 | 0.001 |
| 0.75 | 0.001 | 0.001 | 0.001 | 0.002 | 0.002 | 0.004 |
| 1.25 | 0.003 | 0.004 | 0.006 | 0.006 | 0.006 | 0.009 |
| 1.75 | 0.010 | 0.009 | 0.011 | 0.012 | 0.012 | 0.016 |
| 2.25 | 0.015 | 0.015 | 0.016 | 0.018 | 0.018 | 0.021 |
| 2.75 | 0.022 | 0.023 | 0.025 | 0.024 | 0.024 | 0.026 |
| 3.25 | 0.029 | 0.030 | 0.031 | 0.031 | 0.030 | 0.033 |
| 3.75 | 0.034 | 0.032 | 0.036 | 0.037 | 0.037 | 0.039 |
| 4.25 | 0.037 | 0.034 | 0.041 | 0.042 | 0.043 | 0.046 |
| 4.75 | 0.043 | 0.040 | 0.045 | 0.048 | 0.049 | 0.052 |
| 5.25 | 0.048 | 0.045 | 0.049 | 0.054 | 0.055 | 0.056 |
| 5.75 | 0.050 | 0.049 | 0.053 | 0.055 | 0.058 | 0.059 |
| 6.25 | 0.053 | 0.052 | 0.058 | 0.059 | 0.062 | 0.061 |
| 6.75 | 0.063 | 0.060 | 0.062 | 0.062 | 0.063 | 0.059 |
| 7.25 | 0.064 | 0.061 | 0.059 | 0.061 | 0.059 | 0.058 |
| 7.75 | 0.064 | 0.064 | 0.058 | 0.057 | 0.057 | 0.059 |
| 8.25 | 0.058 | 0.062 | 0.057 | 0.056 | 0.060 | 0.060 |
| 8.75 | 0.058 | 0.065 | 0.061 | 0.064 | 0.066 | 0.062 |
| 9.25 | 0.068 | 0.067 | 0.069 | 0.068 | 0.069 | 0.068 |
| 9.75 | 0.073 | 0.069 | 0.074 | 0.070 | 0.069 | 0.069 |
| 10.25 | 0.072 | 0.068 | 0.069 | 0.067 | 0.069 | 0.069 |
| 10.75 | 0.064 | 0.068 | 0.066 | 0.066 | 0.071 | 0.071 |
| 11.25 | 0.073 | 0.075 | 0.073 | 0.075 | 0.074 | 0.073 |
| 11.75 | 0.075 | 0.074 | 0.073 | 0.074 | 0.068 | 0.067 |
| 12.25 | 0.060 | 0.062 | 0.061 | 0.062 | 0.058 | 0.057 |
| 12.75 | 0.053 | 0.051 | 0.050 | 0.051 | 0.048 | 0.047 |
| 13.25 | 0.039 | 0.038 | 0.037 | 0.041 | 0.041 | 0.039 |
| 13.75 | 0.027 | 0.034 | 0.035 | 0.037 | 0.036 | 0.035 |
| 14.25 | 0.039 | 0.037 | 0.039 | 0.038 | 0.034 | 0.032 |
| 14.75 | 0.041 | 0.038 | 0.039 | 0.036 | 0.031 | 0.028 |
| 15.25 | 0.034 | 0.037 | 0.034 | 0.030 | 0.025 | 0.023 |
| 15.75 | 0.032 | 0.027 | 0.024 | 0.021 | 0.019 | 0.019 |
| 16.25 | 0.019 | 0.017 | 0.017 | 0.017 | 0.016 | 0.016 |
| 16.75 | 0.013 | 0.012 | 0.014 | 0.014 | 0.014 | 0.015 |
| 17.25 | 0.009 | 0.010 | 0.011 | 0.013 | 0.013 | 0.015 |
| 17.75 | 0.004 | 0.008 | 0.011 | 0.013 | 0.014 | 0.015 |
| 18.25 | 0.007 | 0.012 | 0.013 | 0.014 | 0.014 | 0.015 |
| 18.75 | 0.015 | 0.015 | 0.015 | 0.017 | 0.016 | 0.016 |
| 19.25 | 0.016 | 0.019 | 0.019 | 0.018 | 0.017 | 0.017 |
| 19.75 | 0.021 | 0.021 | 0.019 | 0.018 | 0.018 | 0.018 |
| 20.25 | 0.017 | 0.020 | 0.019 | 0.018 | 0.018 | 0.017 |
| 20.75 | 0.023 | 0.021 | 0.019 | 0.018 | 0.018 | 0.017 |
| 21.25 | 0.021 | 0.019 | 0.018 | 0.017 | 0.018 | 0.018 |
| 21.75 | 0.015 | 0.019 | 0.019 | 0.018 | 0.019 | 0.020 |
| 22.25 | 0.018 | 0.022 | 0.021 | 0.021 | 0.021 | 0.021 |
| 22.75 | 0.025 | 0.027 | 0.023 | 0.021 | 0.021 | 0.021 |
| 23.25 | 0.025 | 0.020 | 0.018 | 0.018 | 0.019 | 0.021 |
| 23.75 | 0.012 | 0.014 | 0.017 | 0.018 | 0.020 | 0.021 |
| 24.25 | 0.015 | 0.017 | 0.020 | 0.020 | 0.023 | 0.023 |
| 24.75 | 0.022 | 0.024 | 0.025 | 0.025 | 0.028 | 0.025 |
| 25.25 | 0.033 | 0.033 | 0.028 | 0.027 | 0.027 | 0.028 |
| 25.75 | 0.031 | 0.027 | 0.024 | 0.025 | 0.025 | 0.029 |
| 26.25 | 0.020 | 0.026 | 0.025 | 0.027 | 0.028 | 0.029 |
| 26.75 | 0.029 | 0.031 | 0.028 | 0.028 | 0.031 | 0.030 |
| 27.25 | 0.033 | 0.038 | 0.034 | 0.034 | 0.037 | 0.034 |
| 27.75 | 0.042 | 0.041 | 0.040 | 0.037 | 0.037 | 0.033 |
| 28.25 | 0.041 | 0.037 | 0.037 | 0.031 | 0.028 | 0.025 |
| 28.75 | 0.037 | 0.027 | 0.023 | 0.020 | 0.018 | 0.015 |
| 29.25 | 0.015 | 0.014 | 0.014 | 0.012 | 0.011 | 0.007 |
| 29.75 | 0.014 | 0.010 | 0.007 | 0.005 | 0.005 | 0.004 |
| 30.25 | 0.004 | 0.002 | 0.002 | 0.002 | 0.002 | 0.003 |
| 30.75 | 0.000 | 0.001 | 0.001 | 0.001 | 0.002 | 0.002 |
| 31.25 | 0.000 | 0.001 | 0.001 | 0.001 | 0.001 | 0.002 |
| 31.75 | 0.000 | 0.000 | 0.001 | 0.001 | 0.001 | 0.001 |
| 32.25 | 0.000 | 0.000 | 0.001 | 0.001 | 0.001 | 0.001 |
| 32.75 | 0.000 | 0.000 | 0.001 | 0.001 | 0.001 | 0.001 |
| 33.25 | 0.000 | 0.000 | 0.000 | 0.001 | 0.001 | 0.001 |
| 33.75 | 0.000 | 0.000 | 0.000 | 0.001 | 0.001 | 0.001 |
| 34.25 | 0.000 | 0.000 | 0.000 | 0.000 | 0.001 | 0.001 |

The spectrum of Sr in 1/THz, smoothed by a Gaussian of σ = 0.30 THz, up to 34.2 THz and without the empty rows:

| THz | Harmonic | 300 K | 550 K | 800 K | 1025 K | 1275 K |
| --- | --- | --- | --- | --- | --- | --- |
| 0.25 | 0.007 | 0.001 | 0.001 | 0.002 | 0.002 | 0.006 |
| 0.75 | 0.005 | 0.009 | 0.013 | 0.020 | 0.021 | 0.040 |
| 1.25 | 0.037 | 0.056 | 0.075 | 0.089 | 0.093 | 0.127 |
| 1.75 | 0.138 | 0.143 | 0.149 | 0.168 | 0.180 | 0.203 |
| 2.25 | 0.204 | 0.211 | 0.200 | 0.202 | 0.222 | 0.235 |
| 2.75 | 0.245 | 0.262 | 0.251 | 0.229 | 0.233 | 0.255 |
| 3.25 | 0.227 | 0.251 | 0.246 | 0.239 | 0.233 | 0.246 |
| 3.75 | 0.224 | 0.225 | 0.231 | 0.245 | 0.232 | 0.229 |
| 4.25 | 0.220 | 0.203 | 0.223 | 0.230 | 0.221 | 0.194 |
| 4.75 | 0.207 | 0.187 | 0.196 | 0.191 | 0.189 | 0.146 |
| 5.25 | 0.172 | 0.148 | 0.137 | 0.130 | 0.116 | 0.095 |
| 5.75 | 0.099 | 0.092 | 0.085 | 0.075 | 0.068 | 0.058 |
| 6.25 | 0.057 | 0.057 | 0.050 | 0.046 | 0.047 | 0.038 |
| 6.75 | 0.043 | 0.041 | 0.035 | 0.033 | 0.033 | 0.028 |
| 7.25 | 0.031 | 0.028 | 0.025 | 0.023 | 0.023 | 0.020 |
| 7.75 | 0.020 | 0.018 | 0.016 | 0.015 | 0.016 | 0.015 |
| 8.25 | 0.011 | 0.012 | 0.011 | 0.011 | 0.012 | 0.011 |
| 8.75 | 0.007 | 0.009 | 0.008 | 0.008 | 0.009 | 0.008 |
| 9.25 | 0.006 | 0.007 | 0.008 | 0.007 | 0.008 | 0.007 |
| 9.75 | 0.006 | 0.006 | 0.007 | 0.006 | 0.006 | 0.006 |
| 10.25 | 0.005 | 0.005 | 0.005 | 0.005 | 0.005 | 0.005 |
| 10.75 | 0.004 | 0.005 | 0.004 | 0.004 | 0.005 | 0.004 |
| 11.25 | 0.004 | 0.005 | 0.004 | 0.004 | 0.004 | 0.004 |
| 11.75 | 0.004 | 0.004 | 0.004 | 0.004 | 0.004 | 0.003 |
| 12.25 | 0.002 | 0.003 | 0.003 | 0.003 | 0.003 | 0.002 |
| 12.75 | 0.001 | 0.002 | 0.002 | 0.002 | 0.002 | 0.002 |
| 13.25 | 0.001 | 0.001 | 0.001 | 0.001 | 0.002 | 0.001 |
| 13.75 | 0.000 | 0.001 | 0.001 | 0.001 | 0.001 | 0.001 |
| 14.25 | 0.000 | 0.001 | 0.001 | 0.001 | 0.001 | 0.001 |
| 14.75 | 0.000 | 0.001 | 0.001 | 0.001 | 0.001 | 0.001 |
| 15.25 | 0.000 | 0.001 | 0.001 | 0.001 | 0.001 | 0.001 |
| 15.75 | 0.000 | 0.000 | 0.001 | 0.001 | 0.001 | 0.001 |
| 16.25 | 0.000 | 0.000 | 0.000 | 0.000 | 0.001 | 0.001 |

The spectrum of Mo in 1/THz, smoothed by a Gaussian of σ = 0.30 THz, up to 34.2 THz and without the empty rows:

| THz | Harmonic | 300 K | 550 K | 800 K | 1025 K | 1275 K |
| --- | --- | --- | --- | --- | --- | --- |
| 0.25 | 0.008 | 0.001 | 0.001 | 0.002 | 0.001 | 0.003 |
| 0.75 | 0.006 | 0.006 | 0.007 | 0.011 | 0.009 | 0.019 |
| 1.25 | 0.020 | 0.024 | 0.031 | 0.033 | 0.033 | 0.051 |
| 1.75 | 0.053 | 0.051 | 0.056 | 0.064 | 0.067 | 0.083 |
| 2.25 | 0.076 | 0.077 | 0.082 | 0.089 | 0.092 | 0.105 |
| 2.75 | 0.097 | 0.111 | 0.113 | 0.111 | 0.111 | 0.127 |
| 3.25 | 0.118 | 0.136 | 0.137 | 0.134 | 0.134 | 0.139 |
| 3.75 | 0.139 | 0.136 | 0.147 | 0.144 | 0.144 | 0.140 |
| 4.25 | 0.133 | 0.127 | 0.141 | 0.140 | 0.143 | 0.133 |
| 4.75 | 0.132 | 0.125 | 0.128 | 0.133 | 0.128 | 0.121 |
| 5.25 | 0.126 | 0.114 | 0.116 | 0.118 | 0.108 | 0.100 |
| 5.75 | 0.103 | 0.095 | 0.097 | 0.089 | 0.091 | 0.082 |
| 6.25 | 0.076 | 0.078 | 0.079 | 0.077 | 0.081 | 0.074 |
| 6.75 | 0.078 | 0.077 | 0.076 | 0.075 | 0.074 | 0.065 |
| 7.25 | 0.080 | 0.073 | 0.066 | 0.065 | 0.059 | 0.055 |
| 7.75 | 0.062 | 0.062 | 0.052 | 0.050 | 0.048 | 0.046 |
| 8.25 | 0.048 | 0.050 | 0.043 | 0.041 | 0.044 | 0.040 |
| 8.75 | 0.039 | 0.044 | 0.040 | 0.041 | 0.043 | 0.038 |
| 9.25 | 0.042 | 0.042 | 0.042 | 0.040 | 0.040 | 0.037 |
| 9.75 | 0.043 | 0.037 | 0.039 | 0.035 | 0.034 | 0.033 |
| 10.25 | 0.031 | 0.029 | 0.030 | 0.029 | 0.030 | 0.030 |
| 10.75 | 0.024 | 0.027 | 0.026 | 0.027 | 0.030 | 0.030 |
| 11.25 | 0.030 | 0.031 | 0.030 | 0.032 | 0.032 | 0.031 |
| 11.75 | 0.031 | 0.032 | 0.031 | 0.032 | 0.029 | 0.029 |
| 12.25 | 0.025 | 0.029 | 0.028 | 0.029 | 0.025 | 0.025 |
| 12.75 | 0.029 | 0.026 | 0.024 | 0.024 | 0.022 | 0.019 |
| 13.25 | 0.022 | 0.017 | 0.015 | 0.016 | 0.016 | 0.014 |
| 13.75 | 0.008 | 0.011 | 0.011 | 0.011 | 0.011 | 0.011 |
| 14.25 | 0.010 | 0.010 | 0.010 | 0.010 | 0.009 | 0.009 |
| 14.75 | 0.009 | 0.009 | 0.009 | 0.009 | 0.008 | 0.008 |
| 15.25 | 0.005 | 0.007 | 0.007 | 0.007 | 0.007 | 0.007 |
| 15.75 | 0.005 | 0.006 | 0.005 | 0.005 | 0.006 | 0.006 |
| 16.25 | 0.004 | 0.004 | 0.005 | 0.005 | 0.005 | 0.005 |
| 16.75 | 0.003 | 0.004 | 0.004 | 0.005 | 0.005 | 0.005 |
| 17.25 | 0.003 | 0.003 | 0.003 | 0.004 | 0.005 | 0.006 |
| 17.75 | 0.001 | 0.003 | 0.003 | 0.004 | 0.005 | 0.006 |
| 18.25 | 0.001 | 0.003 | 0.004 | 0.005 | 0.005 | 0.006 |
| 18.75 | 0.002 | 0.004 | 0.005 | 0.006 | 0.006 | 0.006 |
| 19.25 | 0.005 | 0.007 | 0.007 | 0.007 | 0.007 | 0.007 |
| 19.75 | 0.008 | 0.008 | 0.008 | 0.008 | 0.008 | 0.008 |
| 20.25 | 0.007 | 0.009 | 0.009 | 0.008 | 0.009 | 0.008 |
| 20.75 | 0.011 | 0.010 | 0.009 | 0.009 | 0.009 | 0.009 |
| 21.25 | 0.010 | 0.010 | 0.010 | 0.009 | 0.010 | 0.010 |
| 21.75 | 0.008 | 0.011 | 0.011 | 0.010 | 0.011 | 0.011 |
| 22.25 | 0.011 | 0.013 | 0.012 | 0.012 | 0.012 | 0.012 |
| 22.75 | 0.015 | 0.016 | 0.014 | 0.013 | 0.013 | 0.012 |
| 23.25 | 0.015 | 0.012 | 0.011 | 0.010 | 0.011 | 0.012 |
| 23.75 | 0.007 | 0.008 | 0.010 | 0.011 | 0.012 | 0.013 |
| 24.25 | 0.009 | 0.010 | 0.012 | 0.012 | 0.014 | 0.014 |
| 24.75 | 0.013 | 0.015 | 0.015 | 0.016 | 0.018 | 0.016 |
| 25.25 | 0.021 | 0.021 | 0.017 | 0.017 | 0.017 | 0.017 |
| 25.75 | 0.020 | 0.018 | 0.015 | 0.015 | 0.015 | 0.017 |
| 26.25 | 0.012 | 0.014 | 0.014 | 0.015 | 0.016 | 0.016 |
| 26.75 | 0.015 | 0.017 | 0.016 | 0.015 | 0.016 | 0.015 |
| 27.25 | 0.018 | 0.021 | 0.016 | 0.015 | 0.017 | 0.015 |
| 27.75 | 0.018 | 0.018 | 0.016 | 0.015 | 0.016 | 0.014 |
| 28.25 | 0.016 | 0.016 | 0.015 | 0.013 | 0.011 | 0.010 |
| 28.75 | 0.015 | 0.011 | 0.009 | 0.007 | 0.007 | 0.005 |
| 29.25 | 0.006 | 0.005 | 0.005 | 0.004 | 0.004 | 0.002 |
| 29.75 | 0.005 | 0.003 | 0.002 | 0.002 | 0.002 | 0.001 |
| 30.25 | 0.001 | 0.001 | 0.001 | 0.001 | 0.001 | 0.001 |
| 30.75 | 0.000 | 0.000 | 0.000 | 0.000 | 0.001 | 0.001 |
| 31.25 | 0.000 | 0.000 | 0.000 | 0.000 | 0.001 | 0.001 |

The spectrum of Sn in 1/THz, smoothed by a Gaussian of σ = 0.30 THz, up to 34.2 THz and without the empty rows:

| THz | Harmonic | 300 K | 550 K | 800 K | 1025 K | 1275 K |
| --- | --- | --- | --- | --- | --- | --- |
| 0.25 | 0.010 | 0.001 | 0.001 | 0.002 | 0.002 | 0.006 |
| 0.75 | 0.009 | 0.009 | 0.010 | 0.015 | 0.012 | 0.029 |
| 1.25 | 0.026 | 0.032 | 0.039 | 0.039 | 0.044 | 0.066 |
| 1.75 | 0.058 | 0.061 | 0.072 | 0.074 | 0.090 | 0.108 |
| 2.25 | 0.087 | 0.091 | 0.112 | 0.111 | 0.115 | 0.132 |
| 2.75 | 0.120 | 0.138 | 0.144 | 0.138 | 0.134 | 0.148 |
| 3.25 | 0.139 | 0.167 | 0.145 | 0.155 | 0.142 | 0.146 |
| 3.75 | 0.142 | 0.149 | 0.144 | 0.150 | 0.142 | 0.137 |
| 4.25 | 0.138 | 0.136 | 0.140 | 0.146 | 0.151 | 0.137 |
| 4.75 | 0.149 | 0.150 | 0.142 | 0.160 | 0.161 | 0.149 |
| 5.25 | 0.164 | 0.152 | 0.145 | 0.166 | 0.156 | 0.146 |
| 5.75 | 0.135 | 0.124 | 0.133 | 0.133 | 0.139 | 0.128 |
| 6.25 | 0.099 | 0.103 | 0.121 | 0.119 | 0.129 | 0.113 |
| 6.75 | 0.110 | 0.109 | 0.125 | 0.122 | 0.122 | 0.102 |
| 7.25 | 0.133 | 0.122 | 0.115 | 0.102 | 0.098 | 0.086 |
| 7.75 | 0.119 | 0.110 | 0.088 | 0.068 | 0.066 | 0.061 |
| 8.25 | 0.076 | 0.067 | 0.051 | 0.042 | 0.042 | 0.040 |
| 8.75 | 0.038 | 0.036 | 0.032 | 0.028 | 0.029 | 0.028 |
| 9.25 | 0.028 | 0.025 | 0.024 | 0.022 | 0.023 | 0.022 |
| 9.75 | 0.019 | 0.018 | 0.019 | 0.018 | 0.018 | 0.019 |
| 10.25 | 0.018 | 0.016 | 0.017 | 0.015 | 0.017 | 0.017 |
| 10.75 | 0.017 | 0.017 | 0.016 | 0.015 | 0.017 | 0.017 |
| 11.25 | 0.015 | 0.017 | 0.017 | 0.016 | 0.017 | 0.017 |
| 11.75 | 0.015 | 0.018 | 0.018 | 0.017 | 0.016 | 0.017 |
| 12.25 | 0.016 | 0.019 | 0.018 | 0.017 | 0.015 | 0.015 |
| 12.75 | 0.020 | 0.018 | 0.016 | 0.015 | 0.013 | 0.013 |
| 13.25 | 0.014 | 0.011 | 0.011 | 0.011 | 0.011 | 0.011 |
| 13.75 | 0.004 | 0.008 | 0.009 | 0.010 | 0.010 | 0.010 |
| 14.25 | 0.010 | 0.010 | 0.010 | 0.010 | 0.009 | 0.009 |
| 14.75 | 0.012 | 0.011 | 0.011 | 0.010 | 0.008 | 0.008 |
| 15.25 | 0.011 | 0.012 | 0.010 | 0.008 | 0.007 | 0.007 |
| 15.75 | 0.009 | 0.008 | 0.007 | 0.005 | 0.005 | 0.006 |
| 16.25 | 0.005 | 0.005 | 0.004 | 0.004 | 0.004 | 0.005 |
| 16.75 | 0.002 | 0.002 | 0.003 | 0.003 | 0.004 | 0.004 |
| 17.25 | 0.001 | 0.002 | 0.002 | 0.003 | 0.003 | 0.004 |
| 17.75 | 0.001 | 0.002 | 0.003 | 0.003 | 0.003 | 0.003 |
| 18.25 | 0.002 | 0.003 | 0.003 | 0.003 | 0.003 | 0.003 |
| 18.75 | 0.004 | 0.003 | 0.002 | 0.003 | 0.002 | 0.003 |
| 19.25 | 0.001 | 0.002 | 0.002 | 0.002 | 0.002 | 0.003 |
| 19.75 | 0.002 | 0.002 | 0.002 | 0.002 | 0.002 | 0.002 |
| 20.25 | 0.002 | 0.002 | 0.002 | 0.002 | 0.002 | 0.002 |
| 20.75 | 0.002 | 0.001 | 0.001 | 0.001 | 0.001 | 0.002 |
| 21.25 | 0.001 | 0.001 | 0.001 | 0.001 | 0.001 | 0.002 |
| 21.75 | 0.000 | 0.001 | 0.001 | 0.001 | 0.001 | 0.001 |
| 22.25 | 0.000 | 0.001 | 0.001 | 0.001 | 0.001 | 0.001 |
| 22.75 | 0.001 | 0.001 | 0.001 | 0.001 | 0.001 | 0.001 |
| 23.25 | 0.001 | 0.001 | 0.001 | 0.001 | 0.001 | 0.001 |
| 23.75 | 0.000 | 0.000 | 0.001 | 0.001 | 0.001 | 0.001 |
| 24.25 | 0.000 | 0.000 | 0.001 | 0.001 | 0.001 | 0.001 |
| 24.75 | 0.000 | 0.000 | 0.000 | 0.001 | 0.001 | 0.001 |
| 25.25 | 0.000 | 0.000 | 0.000 | 0.001 | 0.001 | 0.001 |
| 25.75 | 0.000 | 0.000 | 0.000 | 0.001 | 0.001 | 0.001 |
| 26.25 | 0.000 | 0.000 | 0.000 | 0.001 | 0.001 | 0.001 |
| 26.75 | 0.000 | 0.001 | 0.001 | 0.001 | 0.001 | 0.001 |
| 27.25 | 0.001 | 0.001 | 0.001 | 0.001 | 0.001 | 0.001 |
| 27.75 | 0.001 | 0.001 | 0.001 | 0.001 | 0.001 | 0.001 |
| 28.25 | 0.001 | 0.001 | 0.001 | 0.001 | 0.001 | 0.001 |
| 28.75 | 0.001 | 0.001 | 0.001 | 0.001 | 0.001 | 0.001 |

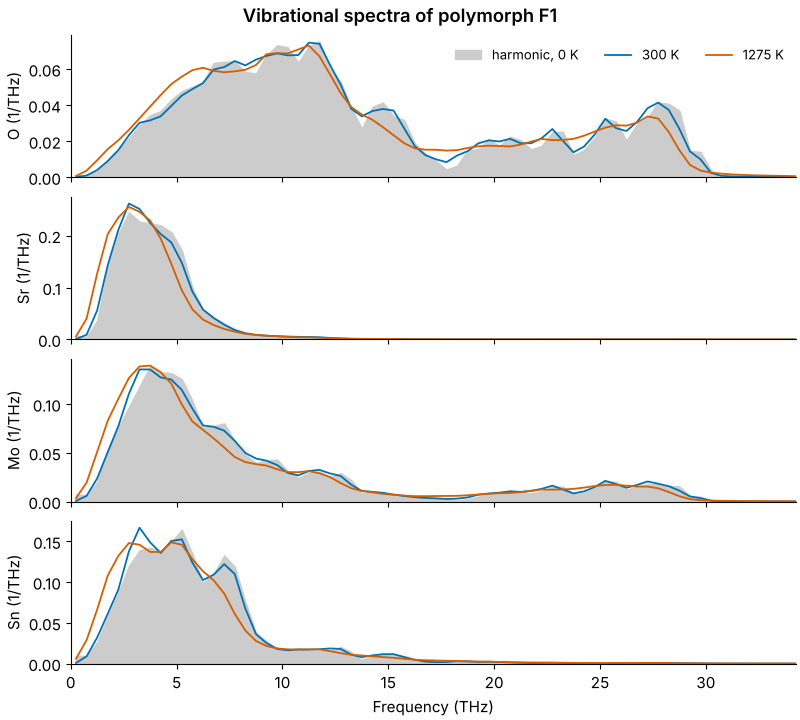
Each element's vibrational spectrum in polymorph F1, from its velocities at 300 and 1275 K, over the harmonic spectrum of the same box at 0 K (grey). Each curve has an area of 1.

Each element's mean frequency is the first moment of its spectrum before smoothing, from 0.2 THz to a quarter above the highest harmonic mode. Broad tails count in it, so it can rise while the peaks fall. The table has it in THz, with the error from the scatter between parts of the run, and its change from the harmonic one.

| Element | Harmonic | 300 K | 550 K | 800 K | 1025 K | 1275 K |
| --- | --- | --- | --- | --- | --- | --- |
| O | 13.65 | 13.71 ± 0.17 (+0.5%) | 13.41 ± 0.10 (−1.7%) | 13.24 ± 0.09 (−3.0%) | 13.24 ± 0.04 (−3.0%) | 13.06 ± 0.06 (−4.3%) |
| Sr | 4.02 | 3.98 ± 0.02 (−1.1%) | 3.92 ± 0.03 (−2.6%) | 3.85 ± 0.04 (−4.3%) | 3.82 ± 0.01 (−5.2%) | 3.60 ± 0.02 (−10.6%) |
| Mo | 8.64 | 8.76 ± 0.16 (+1.4%) | 8.43 ± 0.12 (−2.4%) | 8.33 ± 0.06 (−3.6%) | 8.43 ± 0.06 (−2.5%) | 8.19 ± 0.06 (−5.2%) |
| Sn | 5.95 | 5.92 ± 0.04 (−0.5%) | 5.82 ± 0.09 (−2.1%) | 5.69 ± 0.03 (−4.3%) | 5.68 ± 0.05 (−4.5%) | 5.53 ± 0.02 (−7.1%) |

## NMR shieldings of Sr3Sn2Mo7O28, polymorph F1

A magnetic field drives currents in the electrons, whose own field at a nucleus is −σB. The shielding tensor σ has principal values σ₁₁ ≤ σ₂₂ ≤ σ₃₃. Their mean is the isotropic shielding, which places a line under fast spinning. The span σ₃₃ − σ₁₁ and the skew, 3(mean − σ₂₂)/span, give the shape of a powder's line at rest. A spectrum shows shifts and not shieldings, δ = σ(reference) − σ, so each reference here is calculated too.

VASP finds the currents by linear response with gauge-including projectors (GIPAW), at a cutoff of 600 eV and with scalar relativity. It has that response neither for hybrids nor with the kinetic-energy density, so the functional is r²SCAN-L, the form of r²SCAN that takes the density's Laplacian in its place, on the structures as r²SCAN+rVV10 relaxed them. Its gaps are too narrow, which tends to stretch the differences between sites. The k-meshes are moved off Γ, which makes them converge faster, and each crystal is run on two. Their difference is the error bar, which leaves out the functional's error, vibrations and spin–orbit coupling. That last omission matters at and beside Sn.

VASP lists each atom's tensor without and with the field of the sample's own magnetisation. The first is used here, and that field is added for a sphere from the valence electrons' susceptibility, since spherical cores add nothing to another nucleus's isotropic shielding. VASP has two approximations to that susceptibility, and this is the one called vGv, whereas its own second column takes pGv. The tensors are then averaged over the crystal's symmetry, of which VASP may use only a part.

Ordering of polymorph F1: F1-1, P1, 40 atoms, standing for orderings with 83% of the polymorph's weight at 300 K. Sr has a softer PAW file than is usual for shieldings, and ± leaves out any error from that.

For reference, SrMoO4, MoO3 and SnO2 are relaxed in the same way and put through the same calculation. They made up the lowest mixture of competing phases at 0 K in the learned potential of the structure search. DFT may favour another mixture, so a sample that split could hold other phases, with other spectra.

### Sr3Sn2Mo7O28, polymorph F1, ordering F1-1

Within 0.02 Å its space group is P1, and its cell of 40 atoms has these vectors in Å, which fix x, y and z: a₁ = (7.4191, 0.0000, 0.0000); a₂ = (-1.3105, 7.3248, 0.0000); a₃ = (-0.0146, -3.5133, 9.4619). Each atom's number in VASP's tables for this cell (a supercell has its own), its site and its fractional coordinates are:

```
  1 O1    0.51393 0.93476 0.18980
  2 O2    0.55374 0.64607 0.38008
  3 O3    0.72506 0.02813 0.44358
  4 O4    0.70521 0.60732 0.15187
  5 O5    0.41635 0.23452 0.42445
  6 O6    0.31880 0.48461 0.65701
  7 O7    0.99440 0.03496 0.94757
  8 O8    0.14012 0.10636 0.58593
  9 O9    0.42009 0.54792 0.91876
 10 O10   0.68945 0.21465 0.98671
 11 O11   0.44423 0.90754 0.59068
 12 O12   0.24642 0.86194 0.35021
 13 O13   0.61231 0.32499 0.70778
 14 O14   0.49949 0.84577 0.83152
 15 O15   0.38070 0.23819 0.14767
 16 O16   0.10451 0.16010 0.32601
 17 O17   0.21051 0.55280 0.43173
 18 O18   0.01852 0.45031 0.13835
 19 O19   0.92185 0.74251 0.43449
 20 O20   0.79168 0.99621 0.70011
 21 O21   0.78287 0.68522 0.90168
 22 O22   0.67328 0.60635 0.60891
 23 O23   0.01715 0.33392 0.84094
 24 O24   0.15959 0.86206 0.09940
 25 O25   0.95777 0.38849 0.56676
 26 O26   0.75340 0.31116 0.29793
 27 O27   0.09909 0.83440 0.67736
 28 O28   0.31377 0.15987 0.84762
 29 Sr1   0.11415 0.66415 0.84444
 30 Sr2   0.34986 0.57437 0.16497
 31 Sr3   0.84356 0.94363 0.16162
 32 Mo1   0.20854 0.79999 0.50338
 33 Mo2   0.16993 0.30213 0.51780
 34 Mo3   0.57247 0.61603 0.80398
 35 Mo4   0.78583 0.40069 0.15016
 36 Mo5   0.32641 0.05579 0.21933
 37 Mo6   0.71599 0.81617 0.50098
 38 Mo7   0.06656 0.10345 0.80657
 39 Sn1   0.56309 0.10206 0.78650
 40 Sn2   0.68027 0.31499 0.50407
```

| Site | Atoms in the cell | Neighbours (within 1.2 times either atom's nearest, as they are or scaled by covalent radii, with no atom but hydrogen between; a cation among anions lists only those) |
| --- | --- | --- |
| O1 | 1 | 1 Mo at 1.76 Å; 2 Sr at 2.45–2.67 Å |
| O2 | 1 | 1 Mo at 1.72 Å; 1 Sr at 2.49 Å |
| O3 | 1 | 1 Mo at 1.85 Å; 1 Sn at 2.10 Å; 1 Sr at 2.87 Å |
| O4 | 1 | 1 Mo at 1.74 Å; 2 Sr at 2.50–2.61 Å |
| O5 | 1 | 1 Sn at 2.02 Å; 2 Mo at 2.07–2.12 Å; 1 O at 2.41 Å |
| O6 | 1 | 1 Mo at 1.79 Å; 1 Sr at 2.58 Å |
| O7 | 1 | 1 Mo at 1.72 Å; 2 Sr at 2.67–2.90 Å |
| O8 | 1 | 1 Mo at 1.79 Å |
| O9 | 1 | 1 Mo at 1.76 Å; 2 Sr at 2.49–2.76 Å |
| O10 | 1 | 1 Mo at 1.80 Å; 1 Sn at 2.05 Å |
| O11 | 1 | 1 Mo at 1.87 Å; 1 Sn at 2.09 Å |
| O12 | 1 | 1 Mo at 1.77 Å; 1 Sr at 2.55 Å |
| O13 | 1 | 2 Sn at 2.05–2.10 Å; 1 Mo at 2.12 Å |
| O14 | 1 | 1 Mo at 1.82 Å; 1 Sn at 2.08 Å |
| O15 | 1 | 1 Mo at 1.73 Å; 1 Sr at 2.50 Å |
| O16 | 1 | 2 Mo at 1.88–2.09 Å; 1 O at 2.41 Å; 1 Sr at 2.48 Å |
| O17 | 1 | 1 Mo at 1.73 Å; 1 Sr at 2.93 Å |
| O18 | 1 | 1 Mo at 1.71 Å; 1 Sr at 2.45 Å |
| O19 | 1 | 1 Mo at 1.77 Å |
| O20 | 1 | 2 Mo at 2.01–2.19 Å; 1 Sn at 2.06 Å |
| O21 | 1 | 1 Mo at 1.74 Å; 2 Sr at 2.55–2.65 Å |
| O22 | 1 | 1 Sn at 2.07 Å; 2 Mo at 2.09–2.17 Å |
| O23 | 1 | 1 Mo at 1.73 Å; 1 Sr at 2.42 Å |
| O24 | 1 | 1 Mo at 1.80 Å; 2 Sr at 2.48–2.55 Å |
| O25 | 1 | 1 Mo at 1.81 Å; 1 Sn at 2.07 Å |
| O26 | 1 | 1 Mo at 1.83 Å; 1 Sn at 2.14 Å; 1 Sr at 2.81 Å |
| O27 | 1 | 2 Mo at 1.89–2.04 Å; 1 Sr at 2.44 Å |
| O28 | 1 | 1 Mo at 1.82 Å; 1 Sn at 2.02 Å |
| Sr1 | 1 | 7 O at 2.42–2.90 Å |
| Sr2 | 1 | 8 O at 2.45–2.93 Å |
| Sr3 | 1 | 8 O at 2.45–2.87 Å |
| Mo1 | 1 | 4 O at 1.73–1.89 Å |
| Mo2 | 1 | 5 O at 1.79–2.12 Å |
| Mo3 | 1 | 5 O at 1.74–2.12 Å |
| Mo4 | 1 | 4 O at 1.71–1.83 Å |
| Mo5 | 1 | 5 O at 1.73–2.09 Å |
| Mo6 | 1 | 5 O at 1.72–2.17 Å |
| Mo7 | 1 | 5 O at 1.72–2.19 Å |
| Sn1 | 1 | 6 O at 2.02–2.09 Å |
| Sn2 | 1 | 6 O at 2.02–2.14 Å |

The main mesh makes the crystal repeat after at least 14.8 Å, with 8 k-points. On it r²SCAN-L's least direct gap is 2.63 eV. VASP's susceptibility, in 10⁻⁶ cm³ per mole of cells, and its tensors, in ppm, are:

```
Approximate magnetic susceptibility, vGv (10^-6 cm^3/mole)
     1       -133.559960         -3.030345         -1.932729
     2         -3.193022       -134.918814          5.131872
     3         -2.090095          5.215172       -129.008040

CSA tensor (J. Mason, Solid State Nucl. Magn. Reson. 2, 285 (1993))
  for chemical shielding  (including the isotropic core contribution)
  BDIR labels direction of applied magnetic field (i.e. B0)
  For BDIR==1, B0 along x-axis, etc.
  Induced field listed along cartesian directions for each BDIR
 ------------------------------------------------------------------------------------------
                 EXCLUDING G=0 CONTRIBUTION              INCLUDING G=0 CONTRIBUTION
 ------------------------------------------------------------------------------------------
  ion  BDIR            X           Y           Z                X           Y           Z
          (   iso_shield        span        skew ) (   iso_shield        span        skew )
 ------------------------------------------------------------------------------------------
    1     1    -192.8177   -242.7676     11.9878        -187.7393   -242.7024     12.0246
          2    -293.1863   -602.4717     58.0081        -293.1346   -597.3842     57.8558
          3     -52.0005     83.5588   -358.4759         -51.9382     83.4026   -353.5574
          (    -384.5884    690.4640     -0.1125 ) (    -379.5603    690.2975     -0.1121 )
    2     1    -548.3306    193.9967    161.7683        -543.2523    194.0619    161.8052
          2     184.2386   -543.0020     37.4900         184.2902   -537.9145     37.3377
          3     311.7353    179.1815   -409.3327         311.7977    179.0253   -404.4142
          (    -500.2218    641.6681      0.4459 ) (    -495.1936    641.7234      0.4452 )
    3     1    -260.2557    -11.2952    -31.0311        -255.1773    -11.2301    -30.9942
          2      -2.3317    -95.5938    -63.6012          -2.2801    -90.5063    -63.7535
          3     -15.3986   -144.8812   -219.6696         -15.3363   -145.0375   -214.7511
          (    -191.8397    258.7797      0.6089 ) (    -186.8116    258.9867      0.6095 )
    4     1    -503.2832   -228.3372    -43.2582        -498.2048   -228.2721    -43.2214
          2    -266.0408   -205.5166      8.4037        -265.9892   -200.4291      8.2514
          3     -12.3841    -38.0212   -416.1038         -12.3218    -38.1774   -411.1853
          (    -374.9679    581.4224      0.1901 ) (    -369.9397    581.3391      0.1906 )
    5     1     -24.4806    -20.1552     -2.2785         -19.4023    -20.0900     -2.2416
          2      -6.0284    113.2569    -62.8273          -5.9767    118.3445    -62.9796
          3     -46.3296    -38.0359    -36.6331         -46.2672    -38.1921    -31.7145
          (      17.3811    197.5028      0.3861 ) (      22.4092    197.6918      0.3867 )
    6     1    -391.0081     20.1009    -26.4677        -385.9297     20.1661    -26.4308
          2      99.5523   -330.2200     99.8918          99.6039   -325.1325     99.7395
          3     222.8308    226.6741   -218.8670         222.8931    226.5179   -213.9485
          (    -313.3651    388.3399      0.8830 ) (    -308.3369    388.0846      0.8836 )
    7     1    -653.2775    192.8028     29.3027        -648.1991    192.8680     29.3395
          2     258.5156   -521.3122   -294.4910         258.5673   -516.2247   -294.6433
          3       0.2316   -250.9468   -299.3234           0.2939   -251.1030   -294.4048
          (    -491.3044    793.6076      0.0334 ) (    -486.2762    793.8120      0.0334 )
    8     1    -246.1087     54.4399    -11.3437        -241.0303     54.5050    -11.3069
          2      25.9039    -96.4336   -127.8938          25.9556    -91.3461   -128.0461
          3       0.8514   -144.4228   -399.1411           0.9137   -144.5790   -394.2225
          (    -247.2278    415.0353      0.0423 ) (    -242.1996    415.3835      0.0419 )
    9     1    -508.0003    146.4634   -224.1161        -502.9219    146.5285   -224.0793
          2     155.7096   -340.5164    -36.3041         155.7613   -335.4289    -36.4564
          3    -299.3412    -92.5885   -355.7580        -299.2789    -92.7447   -350.8395
          (    -401.4249    645.1639      0.0013 ) (    -396.3967    645.1787      0.0019 )
   10     1    -234.9882     60.4930    -22.3189        -229.9098     60.5581    -22.2820
          2      93.7285   -169.3019     85.6964          93.7801   -164.2144     85.5441
          3      11.4014     92.0242    -70.1320          11.4637     91.8680    -65.2134
          (    -158.1407    288.0791      0.0424 ) (    -153.1125    287.8539      0.0413 )
   11     1     -42.4041     19.6932    102.7196         -37.3257     19.7583    102.7564
          2     -27.7771   -119.2835    -23.9971         -27.7255   -114.1960    -24.1494
          3     112.5163    -15.5105   -186.2514         112.5786    -15.6667   -181.3329
          (    -115.9797    262.0245      0.0300 ) (    -110.9515    262.2374      0.0289 )
   12     1    -321.7411    137.8439    -39.0212        -316.6627    137.9090    -38.9843
          2      33.2635   -484.1720   -124.3999          33.3151   -479.0845   -124.5522
          3      56.3245   -343.2462   -223.1170          56.3868   -343.4025   -218.1984
          (    -343.0100    560.4523     -0.1872 ) (    -337.9819    560.6627     -0.1875 )
   13     1      70.3756      9.8752    -11.6493          75.4540      9.9404    -11.6124
          2     -21.6369    112.4066      3.4629         -21.5853    117.4942      3.3106
          3     -19.4976    -31.5710     83.4942         -19.4352    -31.7272     88.4127
          (      88.7588     61.0854     -0.1164 ) (      93.7870     61.2087     -0.1081 )
   14     1    -314.8423   -185.1538      6.1047        -309.7639   -185.0886      6.1415
          2    -136.6090   -137.2715     35.6022        -136.5573   -132.1840     35.4499
          3       5.9317     71.7213   -170.9990           5.9940     71.5651   -166.0804
          (    -207.7043    385.2995     -0.2162 ) (    -202.6761    385.0962     -0.2161 )
   15     1    -671.9788     33.5254    -45.0759        -666.9004     33.5905    -45.0390
          2      38.7431   -129.2454   -151.0559          38.7947   -124.1579   -151.2082
          3     -52.1304   -229.6829   -438.3323         -52.0680   -229.8391   -433.4138
          (    -413.1855    647.6098      0.5123 ) (    -408.1573    647.6991      0.5132 )
   16     1    -405.2529     -0.6918    232.7171        -400.1746     -0.6266    232.7539
          2     -27.8554   -186.4694     55.7594         -27.8038   -181.3819     55.6071
          3       0.9328    -24.0074    -91.2343           0.9951    -24.1637    -86.3157
          (    -227.6522    393.5740     -0.3177 ) (    -222.6241    393.4703     -0.3183 )
   17     1    -337.4432   -130.3269     37.0047        -332.3649   -130.2618     37.0415
          2    -102.2194   -250.9435    291.3168        -102.1678   -245.8560    291.1645
          3      21.6831    291.0524   -733.8613          21.7454    290.8962   -728.9428
          (    -440.7494    801.7520     -0.2985 ) (    -435.7212    801.6015     -0.2989 )
   18     1    -113.3918    133.8755    -49.8742        -108.3135    133.9407    -49.8374
          2     146.1459   -655.4296     54.0474         146.1975   -650.3421     53.8951
          3     -72.9232     50.7639   -502.1427         -72.8609     50.6077   -497.2242
          (    -423.6547    636.3166      0.2965 ) (    -418.6266    636.2771      0.2974 )
   19     1    -217.5734   -109.8595   -168.4868        -212.4950   -109.7943   -168.4499
          2     -89.9092   -462.6655   -150.4417         -89.8576   -457.5780   -150.5940
          3    -236.0793   -122.2091   -423.9467        -236.0170   -122.3653   -419.0282
          (    -368.0619    586.0600     -0.1844 ) (    -363.0337    586.0988     -0.1851 )
   20     1    -109.9842     -9.5483     58.2734        -104.9058     -9.4831     58.3102
          2     -55.3479    -23.9695     74.5623         -55.2963    -18.8819     74.4100
          3     -44.6682    -21.8544     26.0408         -44.6058    -22.0107     30.9594
          (     -35.9709    160.0683     -0.2390 ) (     -30.9428    159.7777     -0.2416 )
   21     1    -231.8079      4.7519    237.1876        -226.7296      4.8171    237.2244
          2      16.5491   -540.1625     92.7200          16.6008   -535.0749     92.5677
          3     277.2898     93.5688   -454.9234         277.3521     93.4125   -450.0048
          (    -408.9646    611.3520      0.4699 ) (    -403.9364    611.3131      0.4705 )
   22     1     -19.4663    -29.2742    -89.0034         -14.3879    -29.2091    -88.9665
          2     -26.3624    -25.1840    -42.4409         -26.3108    -20.0964    -42.5932
          3     -20.8455     38.7950    -35.0681         -20.7832     38.6388    -30.1495
          (     -26.5728    124.1874     -0.0206 ) (     -21.5446    124.0757     -0.0243 )
   23     1    -530.7080   -185.8414     92.1552        -525.6296   -185.7763     92.1921
          2    -201.2904   -170.3425     98.8765        -201.2388   -165.2550     98.7242
          3      57.2260    195.5974   -642.1516          57.2883    195.4411   -637.2330
          (    -447.7340    699.9542      0.2736 ) (    -442.7059    699.8822      0.2735 )
   24     1    -294.7833    107.9458      8.5482        -289.7049    108.0110      8.5851
          2     145.3787   -402.5420    120.9528         145.4303   -397.4544    120.8005
          3     102.9099    140.0275   -192.8316         102.9722    139.8712   -187.9130
          (    -296.7189    434.0768      0.0660 ) (    -291.6908    433.9041      0.0661 )
   25     1    -104.3941    -55.4374   -104.4234         -99.3157    -55.3722   -104.3866
          2    -123.2212   -313.0073    -35.5526        -123.1696   -307.9198    -35.7049
          3    -143.5641    -46.9251   -353.7525        -143.5018    -47.0813   -348.8340
          (    -257.0513    411.0796      0.2232 ) (    -252.0232    411.1373      0.2220 )
   26     1    -297.4904     15.3007     52.5435        -292.4120     15.3658     52.5803
          2      66.7938   -106.2200   -111.9474          66.8454   -101.1324   -112.0997
          3      -2.7993    -82.4373   -135.3593          -2.7370    -82.5935   -130.4407
          (    -179.6899    297.3834      0.1880 ) (    -174.6617    297.5729      0.1889 )
   27     1    -137.5374     50.5554     38.3923        -132.4590     50.6205     38.4291
          2     126.5938   -409.4828    -66.4380         126.6454   -404.3953    -66.5903
          3     -40.1711     29.1463    -99.3324         -40.1088     28.9901    -94.4138
          (    -215.4509    340.7713     -0.8957 ) (    -210.4227    340.6933     -0.8964 )
   28     1     -78.4209     18.1137     69.1092         -73.3426     18.1789     69.1460
          2      21.4795   -232.5870     -3.6360          21.5312   -227.4995     -3.7883
          3      97.4451     37.9906   -110.5266          97.5074     37.8343   -105.6081
          (    -140.5115    229.0074      0.5078 ) (    -135.4834    228.9556      0.5092 )
   29     1    3028.3710     16.3946     -1.5169        3033.4494     16.4598     -1.4801
          2     -18.6535   3173.3280    -33.9371         -18.6019   3178.4156    -34.0894
          3     -15.9415    -53.3588   3139.0770         -15.8792    -53.5150   3143.9956
          (    3113.5920    175.6537      0.0602 ) (    3118.6202    175.7428      0.0638 )
   30     1    3180.5130      9.4115     28.2663        3185.5914      9.4766     28.3031
          2      13.1689   3083.6144      0.7151          13.2205   3088.7019      0.5628
          3      15.0619     18.1376   3125.8923          15.1242     17.9814   3130.8109
          (    3130.0066    108.7311      0.3024 ) (    3135.0347    108.6969      0.3070 )
   31     1    3135.0498     42.2145    -16.1514        3140.1282     42.2796    -16.1146
          2      46.0005   3103.8029     12.5711          46.0521   3108.8904     12.4188
          3     -16.8417      0.8879   3073.6114         -16.7794      0.7317   3078.5299
          (    3104.1547    109.5442      0.4546 ) (    3109.1828    109.5647      0.4603 )
   32     1   -1027.0572    -19.8629   -161.3695       -1021.9788    -19.7978   -161.3326
          2      -1.2089   -702.6120     41.3779          -1.1573   -697.5245     41.2256
          3    -133.3911     -4.1171   -860.7575        -133.3288     -4.2734   -855.8390
          (    -863.4756    416.3896     -0.5974 ) (    -858.4474    416.3015     -0.5974 )
   33     1   -1059.6224    -40.5531     25.6385       -1054.5440    -40.4880     25.6754
          2      16.3905   -895.8306     10.3206          16.4421   -890.7431     10.1683
          3     102.8987     30.5477   -793.6551         102.9610     30.3915   -788.7366
          (    -916.3694    299.3929     -0.1957 ) (    -911.3412    299.2385     -0.1966 )
   34     1    -693.7585    132.1774     25.9988        -688.6801    132.2425     26.0356
          2      21.5990   -911.9363      6.0567          21.6506   -906.8487      5.9044
          3       8.5207    -93.1148   -863.2700           8.5830    -93.2711   -858.3514
          (    -822.9883    289.7621      0.1818 ) (    -817.9601    289.9757      0.1812 )
   35     1    -742.3129    -72.2396    -21.1847        -737.2345    -72.1745    -21.1479
          2    -113.4919   -549.9555   -133.4688        -113.4402   -544.8680   -133.6211
          3     -51.2428    -97.9026   -549.0440         -51.1804    -98.0588   -544.1254
          (    -613.7708    377.7820     -0.0514 ) (    -608.7426    377.8529     -0.0498 )
   36     1    -886.0118    -37.2469     68.7852        -880.9334    -37.1818     68.8220
          2      -5.5409   -536.8320   -118.7259          -5.4893   -531.7445   -118.8782
          3      80.9082    -22.9540   -963.6517          80.9705    -23.1102   -958.7332
          (    -795.4985    492.1715      0.3307 ) (    -790.4703    492.4154      0.3303 )
   37     1    -715.1810     -6.5821    -14.5144        -710.1026     -6.5170    -14.4776
          2      84.2429  -1119.5039     34.8007          84.2945  -1114.4163     34.6484
          3      69.0617     64.1345   -913.3806          69.1240     63.9782   -908.4621
          (    -916.0218    426.7530     -0.0536 ) (    -910.9937    426.7142     -0.0524 )
   38     1    -929.2563     12.7784     22.6732        -924.1779     12.8435     22.7100
          2    -107.6259   -552.1649   -138.4594        -107.5743   -547.0774   -138.6117
          3     -54.1443   -193.1828   -755.6558         -54.0820   -193.3390   -750.7372
          (    -745.6923    488.6615      0.5454 ) (    -740.6642    488.7381      0.5467 )
   39     1    3457.1110    -11.9275    -29.2450        3462.1893    -11.8623    -29.2082
          2      -2.4528   3456.7929    -37.2152          -2.4011   3461.8804    -37.3675
          3     -36.6660    -46.5668   3376.2767         -36.6037    -46.7231   3381.1953
          (    3430.0602    129.7050     -0.7815 ) (    3435.0884    129.9882     -0.7795 )
   40     1    3454.9658      0.5752     45.8432        3460.0442      0.6404     45.8800
          2      -4.3435   3373.3048     59.0603          -4.2919   3378.3923     58.9080
          3      33.2779     62.5800   3393.6163          33.3402     62.4237   3398.5348
          (    3407.2956    165.8887     -0.2919 ) (    3412.3238    165.7758     -0.2892 )
```

The susceptibility's mean is -132.5. For a cell of 514.2 Å³ that is -0.428×10⁻⁶ by volume, so the sample's own field adds −(8π/3) × (-0.428) = 3.58 ppm. Atom 1's tensor without that term has the diagonal -192.82, -602.47, -358.48, whose mean is -384.59. With the term, and averaged over like atoms, O1 has -381.00 ppm. Like atoms differ by at most 0.00 ppm before they are averaged.

| Site | σ₁₁ | σ₂₂ | σ₃₃ | Isotropic |
| --- | --- | --- | --- | --- |
| O1 | -739.0 | -355.2 | -48.8 | -381.0 |
| O2 | -769.9 | -591.9 | -128.1 | -496.6 |
| O3 | -291.4 | -240.9 | -32.5 | -188.3 |
| O4 | -643.6 | -408.3 | -62.3 | -371.4 |
| O5 | -65.1 | -4.5 | 132.6 | 21.0 |
| O6 | -446.7 | -424.1 | -58.6 | -309.8 |
| O7 | -880.2 | -496.5 | -86.4 | -487.7 |
| O8 | -448.4 | -249.5 | -33.0 | -243.6 |
| O9 | -720.2 | -398.2 | -75.0 | -397.8 |
| O10 | -296.5 | -158.5 | -8.6 | -154.6 |
| O11 | -242.2 | -114.9 | 20.0 | -112.4 |
| O12 | -637.3 | -304.4 | -76.6 | -339.4 |
| O13 | 60.6 | 94.5 | 121.8 | 92.3 |
| O14 | -410.5 | -176.4 | -25.5 | -204.1 |
| O15 | -678.1 | -520.4 | -30.3 | -409.6 |
| O16 | -441.7 | -182.3 | -48.2 | -224.1 |
| O17 | -877.9 | -357.3 | -76.3 | -437.2 |
| O18 | -706.7 | -483.1 | -70.4 | -420.1 |
| O19 | -675.6 | -328.3 | -89.5 | -364.5 |
| O20 | -118.7 | -19.5 | 41.1 | -32.4 |
| O21 | -663.1 | -501.3 | -51.8 | -405.4 |
| O22 | -85.5 | -22.0 | 38.5 | -23.0 |
| O23 | -762.2 | -508.0 | -62.3 | -444.1 |
| O24 | -505.3 | -302.7 | -71.4 | -293.1 |
| O25 | -443.8 | -283.9 | -32.7 | -253.5 |
| O26 | -315.6 | -194.8 | -18.0 | -176.1 |
| O27 | -433.1 | -110.1 | -92.4 | -211.9 |
| O28 | -232.0 | -175.8 | -3.0 | -136.9 |
| Sr1 | 3031.2 | 3113.5 | 3206.9 | 3117.2 |
| Sr2 | 3084.8 | 3122.5 | 3193.5 | 3133.6 |
| Sr3 | 3061.3 | 3090.9 | 3170.9 | 3107.7 |
| Mo1 | -1109.5 | -777.0 | -693.2 | -859.9 |
| Mo2 | -1072.2 | -893.2 | -772.9 | -912.8 |
| Mo3 | -955.6 | -836.9 | -665.7 | -819.4 |
| Mo4 | -802.2 | -603.9 | -424.4 | -610.2 |
| Mo5 | -1011.0 | -846.1 | -518.6 | -791.9 |
| Mo6 | -1129.5 | -905.0 | -702.8 | -912.4 |
| Mo7 | -941.9 | -831.2 | -453.2 | -742.1 |
| Sn1 | 3351.8 | 3467.4 | 3481.8 | 3433.6 |
| Sn2 | 3320.0 | 3426.8 | 3485.8 | 3410.9 |

The coarser mesh makes the crystal repeat after at least 10.1 Å, with 4 k-points. On it r²SCAN-L's least direct gap is 2.63 eV. VASP's susceptibility, in 10⁻⁶ cm³ per mole of cells, and its tensors, in ppm, are:

```
Approximate magnetic susceptibility, vGv (10^-6 cm^3/mole)
     1       -127.169902          0.077379          0.524854
     2         -0.502459       -140.342325          4.721084
     3          0.154618          5.721770       -129.900480

CSA tensor (J. Mason, Solid State Nucl. Magn. Reson. 2, 285 (1993))
  for chemical shielding  (including the isotropic core contribution)
  BDIR labels direction of applied magnetic field (i.e. B0)
  For BDIR==1, B0 along x-axis, etc.
  Induced field listed along cartesian directions for each BDIR
 ------------------------------------------------------------------------------------------
                 EXCLUDING G=0 CONTRIBUTION              INCLUDING G=0 CONTRIBUTION
 ------------------------------------------------------------------------------------------
  ion  BDIR            X           Y           Z                X           Y           Z
          (   iso_shield        span        skew ) (   iso_shield        span        skew )
 ------------------------------------------------------------------------------------------
    1     1    -202.8202   -244.8751     11.6515        -197.8610   -244.8870     11.6043
          2    -305.7878   -580.5183     57.3674        -305.8349   -575.3056     57.2704
          3     -56.8186     92.4216   -357.8227         -56.8119     92.2522   -352.8819
          (    -380.3871    685.9733     -0.0921 ) (    -375.3495    685.8269     -0.0916 )
    2     1    -553.5479    198.4070    155.2380        -548.5886    198.3951    155.1908
          2     183.3473   -534.8338     57.8028         183.3002   -529.6211     57.7057
          3     315.0085    181.5310   -398.3022         315.0152    181.3615   -393.3615
          (    -495.5613    649.7368      0.4672 ) (    -490.5237    649.6241      0.4665 )
    3     1    -293.2970    -13.3915    -29.8175        -288.3378    -13.4033    -29.8646
          2      -3.9088    -88.7945    -67.1974          -3.9559    -83.5817    -67.2945
          3     -18.3189   -142.7147   -222.4475         -18.3121   -142.8842   -217.5067
          (    -201.5130    281.6882      0.6291 ) (    -196.4754    282.0470      0.6292 )
    4     1    -504.4359   -207.0987    -41.9128        -499.4766   -207.1105    -41.9600
          2    -263.9489   -189.6619      9.5032        -263.9960   -184.4492      9.4062
          3     -13.7226    -35.4675   -416.0525         -13.7158    -35.6370   -411.1117
          (    -370.0501    570.8476      0.2192 ) (    -365.0125    571.0598      0.2195 )
    5     1     -14.1807     -6.4192     -3.9279          -9.2214     -6.4310     -3.9751
          2     -15.1408     84.6707    -66.8404         -15.1879     89.8834    -66.9375
          3     -52.0108    -50.2666    -33.4055         -52.0040    -50.4361    -28.4647
          (      12.3615    181.6174      0.1856 ) (      17.3991    182.0071      0.1863 )
    6     1    -383.1912     32.3894    -18.5622        -378.2319     32.3775    -18.6094
          2      99.0364   -333.4897     94.6666          98.9893   -328.2770     94.5696
          3     223.3331    225.8464   -220.9929         223.3398    225.6770   -216.0521
          (    -312.5579    387.0262      0.8924 ) (    -307.5203    386.7076      0.8933 )
    7     1    -662.1976    183.0079     31.9169        -657.2383    182.9960     31.8698
          2     239.6045   -522.0191   -287.1208         239.5574   -516.8063   -287.2179
          3      -6.4245   -252.1277   -298.8498          -6.4177   -252.2971   -293.9090
          (    -494.3555    776.6736      0.0751 ) (    -489.3179    776.7882      0.0756 )
    8     1    -261.2350     51.6501     -0.1384        -256.2758     51.6382     -0.1856
          2      30.6636    -81.2190   -129.6462          30.6164    -76.0062   -129.7433
          3       0.2897   -140.5903   -398.0507           0.2965   -140.7597   -393.1099
          (    -246.8349    423.8564      0.1388 ) (    -241.7973    424.2166      0.1392 )
    9     1    -520.3980    152.4791   -232.0762        -515.4388    152.4672   -232.1234
          2     161.4234   -334.6668    -38.3948         161.3763   -329.4541    -38.4918
          3    -296.8874    -90.7894   -354.5139        -296.8806    -90.9589   -349.5731
          (    -403.1929    660.7265     -0.0221 ) (    -398.1553    660.8334     -0.0220 )
   10     1    -236.1940     66.9910    -15.7612        -231.2348     66.9791    -15.8084
          2      96.7852   -165.8789     88.4748          96.7381   -160.6662     88.3777
          3      14.4750     94.0825    -70.4531          14.4817     93.9130    -65.5123
          (    -157.5087    296.2137      0.0552 ) (    -152.4711    295.9957      0.0546 )
   11     1     -44.9820     24.9085    102.2578         -40.0228     24.8966    102.2106
          2     -33.9812   -113.3690    -28.3610         -34.0283   -108.1563    -28.4580
          3     107.8222    -12.2311   -187.8944         107.8289    -12.4006   -182.9536
          (    -115.4152    257.4521     -0.0290 ) (    -110.3776    257.4728     -0.0310 )
   12     1    -326.9237    132.1188    -49.2581        -321.9645    132.1069    -49.3053
          2      30.4589   -466.4819   -131.1857          30.4118   -461.2691   -131.2828
          3      56.2608   -334.0683   -226.2551          56.2676   -334.2378   -221.3144
          (    -339.8869    547.2407     -0.1298 ) (    -334.8493    547.3375     -0.1293 )
   13     1      77.0797     13.6196     -4.3556          82.0390     13.6077     -4.4028
          2     -16.6975    112.1271      3.3284         -16.7447    117.3399      3.2313
          3     -17.6742    -31.2894     83.3188         -17.6675    -31.4589     88.2596
          (      90.8419     51.4886      0.1636 ) (      95.8795     51.8557      0.1672 )
   14     1    -312.8434   -185.4132     10.4716        -307.8842   -185.4250     10.4244
          2    -139.5460   -140.8388     33.9727        -139.5932   -135.6261     33.8757
          3       3.2134     73.1042   -169.2162           3.2202     72.9347   -164.2754
          (    -207.6328    385.4585     -0.2329 ) (    -202.5952    385.5282     -0.2325 )
   15     1    -672.3059     36.8206    -49.2499        -667.3467     36.8088    -49.2971
          2      36.4215   -133.6971   -146.1334          36.3744   -128.4844   -146.2305
          3     -55.5872   -235.9181   -438.4600         -55.5804   -236.0876   -433.5193
          (    -414.8210    646.7444      0.5068 ) (    -409.7834    647.0558      0.5072 )
   16     1    -414.6867      4.6969    233.6895        -409.7274      4.6850    233.6423
          2     -20.8412   -192.6147     49.3030         -20.8883   -187.4020     49.2060
          3       3.8442    -26.9676    -89.1757           3.8510    -27.1371    -84.2350
          (    -232.1590    403.9013     -0.2938 ) (    -227.1215    403.8465     -0.2952 )
   17     1    -339.9342   -137.6070     40.4535        -334.9750   -137.6189     40.4063
          2    -101.6590   -249.2181    291.5978        -101.7061   -244.0053    291.5007
          3      19.9071    291.6754   -735.1894          19.9139    291.5060   -730.2487
          (    -441.4472    806.3998     -0.2874 ) (    -436.4097    806.3865     -0.2870 )
   18     1    -120.0540    134.5421    -49.7166        -115.0947    134.5302    -49.7638
          2     159.1826   -654.7668     55.2648         159.1354   -649.5541     55.1677
          3     -67.5192     51.4890   -501.6974         -67.5124     51.3196   -496.7566
          (    -425.5061    635.6537      0.2818 ) (    -420.4685    635.3682      0.2826 )
   19     1    -236.1544   -106.8091   -175.3970        -231.1952   -106.8210   -175.4442
          2     -84.2900   -464.3983   -156.0709         -84.3371   -459.1856   -156.1680
          3    -224.7210   -122.8621   -424.1732        -224.7142   -123.0315   -419.2324
          (    -374.9086    573.2704     -0.2169 ) (    -369.8711    573.3300     -0.2179 )
   20     1    -122.5272      7.0129     61.8850        -117.5680      7.0010     61.8378
          2     -47.5542    -27.5828     69.9852         -47.6013    -22.3701     69.8881
          3     -41.6003    -24.0774     25.2757         -41.5935    -24.2469     30.2164
          (     -41.6114    161.9794     -0.2033 ) (     -36.5739    161.8973     -0.2075 )
   21     1    -232.6110      8.1770    233.1910        -227.6518      8.1651    233.1438
          2      11.6999   -550.7033     83.5989          11.6527   -545.4906     83.5018
          3     276.4028     89.5754   -459.0565         276.4096     89.4059   -454.1157
          (    -414.1236    605.1136      0.5052 ) (    -409.0860    604.9094      0.5051 )
   22     1     -55.1678    -40.5212    -62.6577         -50.2085    -40.5331    -62.7049
          2     -40.2727    -19.3817    -34.6234         -40.3198    -14.1689    -34.7204
          3     -24.5690     35.7434    -32.8060         -24.5623     35.5739    -27.8653
          (     -35.7852    123.2329     -0.2259 ) (     -30.7476    123.3278     -0.2297 )
   23     1    -510.1692   -170.1282     92.3249        -505.2100   -170.1400     92.2777
          2    -197.0457   -159.8978    107.3135        -197.0928   -154.6851    107.2165
          3      58.8029    201.6891   -638.7782          58.8097    201.5196   -633.8374
          (    -436.2817    699.4899      0.2421 ) (    -431.2441    699.5740      0.2426 )
   24     1    -327.5296     93.6050      9.6465        -322.5703     93.5932      9.5993
          2     132.2732   -419.7429    121.1418         132.2261   -414.5301    121.0448
          3      97.8435    132.9185   -191.3894          97.8503    132.7490   -186.4486
          (    -312.8873    423.2213      0.1153 ) (    -307.8497    422.8778      0.1156 )
   25     1    -111.3532    -51.1304   -104.7938        -106.3940    -51.1422   -104.8410
          2    -120.9161   -312.0128    -40.6880        -120.9633   -306.8001    -40.7851
          3    -142.1402    -48.1368   -358.6687        -142.1334    -48.3063   -353.7279
          (    -260.6782    407.0643      0.1823 ) (    -255.6407    407.1561      0.1807 )
   26     1    -298.6641      8.8066     57.3181        -293.7048      8.7948     57.2709
          2      76.1237   -106.9439   -116.1758          76.0765   -101.7312   -116.2729
          3      -1.3705    -82.2389   -137.9162          -1.3637    -82.4083   -132.9754
          (    -181.1747    301.8549      0.1783 ) (    -176.1371    302.1004      0.1796 )
   27     1    -138.9031     39.4092     39.1704        -133.9438     39.3973     39.1232
          2     118.1637   -405.9523    -72.8252         118.1166   -400.7395    -72.9222
          3     -42.9554     30.4812   -100.3791         -42.9486     30.3117    -95.4384
          (    -215.0782    332.1234     -0.8587 ) (    -210.0406    331.9222     -0.8582 )
   28     1     -83.3214     12.7627     72.8230         -78.3622     12.7508     72.7758
          2      23.9069   -234.6047     -6.4168          23.8598   -229.3919     -6.5139
          3      98.6187     35.8698   -110.2315          98.6255     35.7004   -105.2908
          (    -142.7192    229.4756      0.5336 ) (    -137.6816    229.1580      0.5352 )
   29     1    3023.4088      4.4182     -5.5541        3028.3680      4.4064     -5.6013
          2     -21.2010   3170.7545    -36.5528         -21.2481   3175.9672    -36.6499
          3     -20.1123    -58.0900   3139.5301         -20.1055    -58.2595   3144.4708
          (    3111.2311    184.3399      0.0512 ) (    3116.2687    184.6399      0.0531 )
   30     1    3163.0129      2.9216     22.1519        3167.9722      2.9097     22.1047
          2      -7.3628   3120.3358     -1.3440          -7.4099   3125.5486     -1.4410
          3       3.9885     30.5812   3128.1859           3.9952     30.4118   3133.1267
          (    3137.1782     60.1747      0.0256 ) (    3142.2158     59.8942      0.0297 )
   31     1    3105.5510     80.6986     -4.7596        3110.5102     80.6867     -4.8068
          2      79.2189   3065.9890     -2.3034          79.1718   3071.2017     -2.4005
          3      -4.6973    -12.6968   3069.7135          -4.6905    -12.8663   3074.6542
          (    3080.4178    165.5771      0.2042 ) (    3085.4554    165.4838      0.2062 )
   32     1   -1017.7812    -14.1010   -162.6717       -1012.8220    -14.1128   -162.7189
          2      -7.6716   -681.6811     53.6140          -7.7187   -676.4684     53.5169
          3    -131.9517      3.4246   -858.2480        -131.9449      3.2551   -853.3073
          (    -852.5701    433.2031     -0.5046 ) (    -847.5325    433.3978     -0.5044 )
   33     1   -1073.7443    -57.6474     47.8637       -1068.7851    -57.6593     47.8165
          2      39.7506   -904.0185     28.4041          39.7035   -898.8058     28.3070
          3     108.1817     26.6967   -786.6085         108.1885     26.5273   -781.6677
          (    -921.4571    332.3256     -0.1304 ) (    -916.4195    332.2499     -0.1323 )
   34     1    -715.4569    125.7128     16.8179        -710.4977    125.7009     16.7707
          2      28.0352   -899.1527     10.6597          27.9881   -893.9399     10.5626
          3      14.2713    -90.4942   -859.4545          14.2781    -90.6636   -854.5137
          (    -824.6880    260.3060      0.1616 ) (    -819.6504    260.2159      0.1611 )
   35     1    -786.8076    -74.3883    -22.2090        -781.8483    -74.4002    -22.2562
          2    -111.6723   -549.2813   -124.0980        -111.7195   -544.0685   -124.1951
          3     -50.6715    -95.6055   -550.0611         -50.6648    -95.7750   -545.1204
          (    -628.7167    403.1104     -0.1121 ) (    -623.6791    403.3927     -0.1114 )
   36     1    -909.1863    -38.5100     62.8949        -904.2270    -38.5219     62.8477
          2       9.6463   -543.6857   -115.9199           9.5992   -538.4729   -116.0170
          3      84.7206    -28.2733   -958.6817          84.7273    -28.4428   -953.7409
          (    -803.8512    487.6796      0.3740 ) (    -798.8136    487.9851      0.3746 )
   37     1    -786.3017     19.2101     32.1011        -781.3425     19.1982     32.0539
          2      79.3881  -1111.5559     39.1684          79.3410  -1106.3432     39.0714
          3      70.0241     68.2980   -912.0837          70.0309     68.1285   -907.1429
          (    -936.6471    372.6592     -0.0959 ) (    -931.6095    372.3256     -0.0951 )
   38     1    -927.0339     17.8015     25.4863        -922.0746     17.7896     25.4391
          2    -141.6567   -533.6900   -136.1302        -141.7039   -528.4772   -136.2272
          3     -64.2337   -184.8526   -754.8270         -64.2270   -185.0221   -749.8863
          (    -738.5170    505.2701      0.4859 ) (    -733.4794    505.6061      0.4863 )
   39     1    3482.6452    -14.1300    -55.5704        3487.6045    -14.1419    -55.6176
          2     -14.2899   3463.2488    -26.5517         -14.3370   3468.4615    -26.6488
          3     -39.5227    -43.8377   3379.9168         -39.5159    -44.0071   3384.8575
          (    3441.9369    152.5670     -0.6663 ) (    3446.9745    152.6599     -0.6703 )
   40     1    3452.0071      8.4026     26.8416        3456.9663      8.3907     26.7944
          2       2.4659   3357.7825     53.0086           2.4187   3362.9953     52.9115
          3      38.0213     55.5083   3388.7023          38.0281     55.3388   3393.6430
          (    3399.4973    158.0310     -0.2066 ) (    3404.5349    157.7093     -0.2058 )
```

The susceptibility's mean is -132.5. For a cell of 514.2 Å³ that is -0.428×10⁻⁶ by volume, so the sample's own field adds −(8π/3) × (-0.428) = 3.58 ppm. Atom 1's tensor without that term has the diagonal -202.82, -580.52, -357.82, whose mean is -380.39. With the term, and averaged over like atoms, O1 has -376.80 ppm. Like atoms differ by at most 0.00 ppm before they are averaged.

| Site | σ₁₁ | σ₂₂ | σ₃₃ | Isotropic |
| --- | --- | --- | --- | --- |
| O1 | -730.1 | -355.8 | -44.4 | -376.8 |
| O2 | -766.4 | -592.9 | -116.6 | -492.0 |
| O3 | -309.4 | -257.1 | -27.3 | -197.9 |
| O4 | -631.1 | -408.2 | -60.1 | -366.5 |
| O5 | -69.4 | 4.6 | 112.6 | 15.9 |
| O6 | -444.7 | -424.2 | -58.0 | -309.0 |
| O7 | -869.4 | -510.3 | -92.5 | -490.8 |
| O8 | -445.5 | -263.0 | -21.3 | -243.3 |
| O9 | -732.5 | -394.7 | -71.6 | -399.6 |
| O10 | -299.3 | -159.3 | -3.2 | -153.9 |
| O11 | -241.9 | -109.1 | 15.5 | -111.8 |
| O12 | -621.8 | -312.8 | -74.4 | -336.3 |
| O13 | 69.9 | 91.5 | 121.8 | 94.4 |
| O14 | -411.8 | -174.1 | -26.2 | -204.0 |
| O15 | -680.1 | -520.6 | -33.0 | -411.2 |
| O16 | -450.4 | -188.8 | -46.5 | -228.6 |
| O17 | -879.6 | -360.8 | -73.2 | -437.9 |
| O18 | -709.7 | -481.7 | -74.4 | -421.9 |
| O19 | -678.8 | -329.7 | -105.5 | -371.3 |
| O20 | -124.6 | -26.8 | 37.3 | -38.0 |
| O21 | -662.0 | -512.4 | -57.2 | -410.5 |
| O22 | -98.6 | -22.7 | 24.7 | -32.2 |
| O23 | -754.2 | -489.3 | -54.6 | -432.7 |
| O24 | -512.6 | -325.6 | -89.7 | -309.3 |
| O25 | -448.4 | -281.6 | -41.3 | -257.1 |
| O26 | -319.7 | -195.6 | -17.5 | -177.6 |
| O27 | -424.9 | -116.6 | -93.0 | -211.5 |
| O28 | -233.2 | -180.0 | -4.1 | -139.1 |
| Sr1 | 3024.1 | 3111.6 | 3208.8 | 3114.8 |
| Sr2 | 3111.2 | 3140.2 | 3171.0 | 3140.8 |
| Sr3 | 3006.9 | 3072.7 | 3172.4 | 3084.0 |
| Mo1 | -1102.1 | -776.1 | -668.7 | -849.0 |
| Mo2 | -1091.4 | -903.2 | -759.0 | -917.9 |
| Mo3 | -944.2 | -835.0 | -684.0 | -821.1 |
| Mo4 | -834.3 | -610.2 | -430.9 | -625.1 |
| Mo5 | -1013.8 | -861.2 | -525.8 | -800.3 |
| Mo6 | -1125.1 | -921.3 | -752.8 | -933.1 |
| Mo7 | -946.8 | -816.9 | -441.1 | -734.9 |
| Sn1 | 3352.2 | 3479.7 | 3504.7 | 3445.5 |
| Sn2 | 3318.9 | 3413.9 | 3476.5 | 3403.1 |

| Site | Atoms | Isotropic shielding (ppm) | Span (ppm) | Skew |
| --- | --- | --- | --- | --- |
| O1 | 1 | -381.0 ± 4.2 | 690.2 ± 4.5 | -0.11 |
| O2 | 1 | -496.6 ± 4.7 | 641.8 ± 7.9 | +0.45 |
| O3 | 1 | -188.3 ± 9.7 | 259.0 ± 23.1 | +0.61 |
| O4 | 1 | -371.4 ± 4.9 | 581.3 ± 10.3 | +0.19 |
| O5 | 1 | 21.0 ± 5.0 | 197.7 ± 15.6 | +0.39 |
| O6 | 1 | -309.8 ± 0.8 | 388.1 ± 1.4 | +0.88 |
| O7 | 1 | -487.7 ± 3.1 | 793.8 ± 17.0 | +0.03 |
| O8 | 1 | -243.6 ± 0.4 | 415.4 ± 8.9 | +0.04 |
| O9 | 1 | -397.8 ± 1.8 | 645.2 ± 15.7 | +0.00 |
| O10 | 1 | -154.6 ± 0.6 | 287.9 ± 8.2 | +0.04 |
| O11 | 1 | -112.4 ± 0.6 | 262.2 ± 4.8 | +0.03 |
| O12 | 1 | -339.4 ± 3.1 | 560.7 ± 13.3 | -0.19 |
| O13 | 1 | 92.3 ± 2.1 | 61.2 ± 9.3 | -0.11 |
| O14 | 1 | -204.1 ± 0.1 | 385.1 ± 0.4 | -0.22 |
| O15 | 1 | -409.6 ± 1.6 | 647.7 ± 0.6 | +0.51 |
| O16 | 1 | -224.1 ± 4.5 | 393.5 ± 10.4 | -0.32 |
| O17 | 1 | -437.2 ± 0.7 | 801.6 ± 4.8 | -0.30 |
| O18 | 1 | -420.1 ± 1.9 | 636.3 ± 1.0 | +0.30 |
| O19 | 1 | -364.5 ± 6.8 | 586.0 ± 12.8 | -0.18 |
| O20 | 1 | -32.4 ± 5.6 | 159.8 ± 2.2 | -0.24 |
| O21 | 1 | -405.4 ± 5.2 | 611.3 ± 6.5 | +0.47 |
| O22 | 1 | -23.0 ± 9.2 | 124.0 ± 0.8 | -0.02 |
| O23 | 1 | -444.1 ± 11.5 | 699.9 ± 0.3 | +0.27 |
| O24 | 1 | -293.1 ± 16.2 | 434.0 ± 11.0 | +0.07 |
| O25 | 1 | -253.5 ± 3.6 | 411.1 ± 4.0 | +0.22 |
| O26 | 1 | -176.1 ± 1.5 | 297.6 ± 4.6 | +0.19 |
| O27 | 1 | -211.9 ± 0.4 | 340.7 ± 8.8 | -0.90 |
| O28 | 1 | -136.9 ± 2.2 | 229.0 ± 0.2 | +0.51 |
| Sr1 | 1 | 3117.2 ± 2.4 | 175.8 ± 9.0 | +0.06 |
| Sr2 | 1 | 3133.6 ± 7.2 | 108.7 ± 48.9 | +0.31 |
| Sr3 | 1 | 3107.7 ± 23.7 | 109.6 ± 55.9 | +0.46 |
| Mo1 | 1 | -859.9 ± 10.9 | 416.3 ± 17.1 | -0.60 |
| Mo2 | 1 | -912.8 ± 5.1 | 299.3 ± 33.1 | -0.20 |
| Mo3 | 1 | -819.4 ± 1.7 | 290.0 ± 29.8 | +0.18 |
| Mo4 | 1 | -610.2 ± 14.9 | 377.8 ± 25.6 | -0.05 |
| Mo5 | 1 | -791.9 ± 8.4 | 492.4 ± 4.4 | +0.33 |
| Mo6 | 1 | -912.4 ± 20.6 | 426.7 ± 54.4 | -0.05 |
| Mo7 | 1 | -742.1 ± 7.2 | 488.7 ± 16.9 | +0.55 |
| Sn1 | 1 | 3433.6 ± 11.9 | 130.0 ± 22.6 | -0.78 |
| Sn2 | 1 | 3410.9 ± 7.8 | 165.8 ± 8.1 | -0.29 |

### SrMoO4, a competing phase

Within 0.02 Å its space group is I41/a, and its cell of 12 atoms has these vectors in Å, which fix x, y and z: a₁ = (5.3874, 0.0000, 0.0000); a₂ = (0.0000, 5.3874, 0.0000); a₃ = (-2.6937, -2.6937, 5.9488). Each atom's number in VASP's tables for this cell (a supercell has its own), its site and its fractional coordinates are:

```
  1 O1    0.09592 0.97252 0.66443
  2 O1    0.18149 0.55809 0.83557
  3 O1    0.30809 0.90408 0.33557
  4 O1    0.02748 0.43149 0.33557
  5 O1    0.72252 0.81851 0.16443
  6 O1    0.65408 0.27748 0.83557
  7 O1    0.56851 0.69190 0.66443
  8 O1    0.44190 0.34592 0.16443
  9 Sr1   0.00000 0.00000 0.00000
 10 Sr1   0.75000 0.25000 0.50000
 11 Mo1   0.50000 0.50000 0.00000
 12 Mo1   0.25000 0.75000 0.50000
```

| Site | Atoms in the cell | Neighbours (within 1.2 times either atom's nearest, as they are or scaled by covalent radii, with no atom but hydrogen between; a cation among anions lists only those) |
| --- | --- | --- |
| O1 | 8 | 1 Mo at 1.77 Å; 2 Sr at 2.56–2.59 Å |
| Sr1 | 2 | 8 O at 2.56–2.59 Å |
| Mo1 | 2 | 4 O at 1.77 Å |

The main mesh makes the crystal repeat after at least 32.3 Å, with 216 k-points. On it r²SCAN-L's least direct gap is 3.88 eV. VASP's susceptibility, in 10⁻⁶ cm³ per mole of cells, and its tensors, in ppm, are:

```
Approximate magnetic susceptibility, vGv (10^-6 cm^3/mole)
     1        -50.727828         -0.057032         -0.000000
     2          0.057032        -50.727828         -0.000000
     3         -0.000000         -0.000000        -54.385273

CSA tensor (J. Mason, Solid State Nucl. Magn. Reson. 2, 285 (1993))
  for chemical shielding  (including the isotropic core contribution)
  BDIR labels direction of applied magnetic field (i.e. B0)
  For BDIR==1, B0 along x-axis, etc.
  Induced field listed along cartesian directions for each BDIR
 ------------------------------------------------------------------------------------------
                 EXCLUDING G=0 CONTRIBUTION              INCLUDING G=0 CONTRIBUTION
 ------------------------------------------------------------------------------------------
  ion  BDIR            X           Y           Z                X           Y           Z
          (   iso_shield        span        skew ) (   iso_shield        span        skew )
 ------------------------------------------------------------------------------------------
    1     1    -248.7984   -107.7895   -116.8154        -242.9117   -107.7549   -116.8154
          2    -115.9795   -375.7312     76.6086        -116.0141   -369.8444     76.6086
          3    -124.0121     75.0313   -291.4732        -124.0121     75.0313   -285.2990
          (    -305.3343    355.7942      0.7082 ) (    -299.3517    355.8857      0.7072 )
    2     1    -248.7984   -107.7895    116.8154        -242.9117   -107.7549    116.8154
          2    -115.9795   -375.7312    -76.6086        -116.0141   -369.8444    -76.6086
          3     124.0121    -75.0313   -291.4732         124.0121    -75.0313   -285.2990
          (    -305.3343    355.7942      0.7082 ) (    -299.3517    355.8857      0.7072 )
    3     1    -375.7312    115.9795    -76.6086        -369.8444    116.0141    -76.6086
          2     107.7895   -248.7984   -116.8154         107.7549   -242.9117   -116.8154
          3     -75.0313   -124.0121   -291.4732         -75.0313   -124.0121   -285.2990
          (    -305.3343    355.7942      0.7082 ) (    -299.3517    355.8857      0.7072 )
    4     1    -375.7312    115.9795     76.6086        -369.8444    116.0141     76.6086
          2     107.7895   -248.7984    116.8154         107.7549   -242.9117    116.8154
          3      75.0313    124.0121   -291.4732          75.0313    124.0121   -285.2990
          (    -305.3343    355.7942      0.7082 ) (    -299.3517    355.8857      0.7072 )
    5     1    -375.7312    115.9795     76.6086        -369.8444    116.0141     76.6086
          2     107.7895   -248.7984    116.8154         107.7549   -242.9117    116.8154
          3      75.0313    124.0121   -291.4732          75.0313    124.0121   -285.2990
          (    -305.3343    355.7942      0.7082 ) (    -299.3517    355.8857      0.7072 )
    6     1    -248.7984   -107.7895   -116.8154        -242.9117   -107.7549   -116.8154
          2    -115.9795   -375.7312     76.6086        -116.0141   -369.8444     76.6086
          3    -124.0121     75.0313   -291.4732        -124.0121     75.0313   -285.2990
          (    -305.3343    355.7942      0.7082 ) (    -299.3517    355.8857      0.7072 )
    7     1    -248.7984   -107.7895    116.8154        -242.9117   -107.7549    116.8154
          2    -115.9795   -375.7312    -76.6086        -116.0141   -369.8444    -76.6086
          3     124.0121    -75.0313   -291.4732         124.0121    -75.0313   -285.2990
          (    -305.3343    355.7942      0.7082 ) (    -299.3517    355.8857      0.7072 )
    8     1    -375.7312    115.9795    -76.6086        -369.8444    116.0141    -76.6086
          2     107.7895   -248.7984   -116.8154         107.7549   -242.9117   -116.8154
          3     -75.0313   -124.0121   -291.4732         -75.0313   -124.0121   -285.2990
          (    -305.3343    355.7942      0.7082 ) (    -299.3517    355.8857      0.7072 )
    9     1    3048.3340      5.1522     -0.0000        3054.2207      5.1868     -0.0000
          2      -5.1522   3048.3340     -0.0000          -5.1868   3054.2207     -0.0000
          3      -0.0000     -0.0000   3073.4423          -0.0000     -0.0000   3079.6164
          (    3056.7034     25.1083      1.0000 ) (    3062.6859     25.3957      1.0000 )
   10     1    3048.3340      5.1522     -0.0000        3054.2207      5.1868     -0.0000
          2      -5.1522   3048.3340     -0.0000          -5.1868   3054.2207     -0.0000
          3      -0.0000     -0.0000   3073.4423          -0.0000     -0.0000   3079.6164
          (    3056.7034     25.1083      1.0000 ) (    3062.6859     25.3957      1.0000 )
   11     1    -771.3728    -33.9314     -0.0000        -765.4861    -33.8968     -0.0000
          2      33.9314   -771.3728     -0.0000          33.8968   -765.4861     -0.0000
          3      -0.0000     -0.0000   -821.8736          -0.0000     -0.0000   -815.6995
          (    -788.2064     50.5008     -1.0000 ) (    -782.2239     50.2134     -1.0000 )
   12     1    -771.3728    -33.9314     -0.0000        -765.4861    -33.8968     -0.0000
          2      33.9314   -771.3728     -0.0000          33.8968   -765.4861     -0.0000
          3      -0.0000     -0.0000   -821.8736          -0.0000     -0.0000   -815.6995
          (    -788.2064     50.5008     -1.0000 ) (    -782.2239     50.2134     -1.0000 )
```

The susceptibility's mean is -51.9. For a cell of 172.7 Å³ that is -0.500×10⁻⁶ by volume, so the sample's own field adds −(8π/3) × (-0.500) = 4.19 ppm. Atom 1's tensor without that term has the diagonal -248.80, -375.73, -291.47, whose mean is -305.33. With the term, and averaged over like atoms, O1 has -301.15 ppm. Like atoms differ by at most 0.00 ppm before they are averaged.

| Site | σ₁₁ | σ₂₂ | σ₃₃ | Isotropic |
| --- | --- | --- | --- | --- |
| O1 | -437.1 | -385.0 | -81.3 | -301.1 |
| Sr1 | 3052.4 | 3052.4 | 3077.8 | 3060.9 |
| Mo1 | -817.5 | -767.3 | -767.3 | -784.0 |

The coarser mesh makes the crystal repeat after at least 21.5 Å, with 64 k-points. On it r²SCAN-L's least direct gap is 3.94 eV. VASP's susceptibility, in 10⁻⁶ cm³ per mole of cells, and its tensors, in ppm, are:

```
Approximate magnetic susceptibility, vGv (10^-6 cm^3/mole)
     1        -49.597727         -0.077034          0.000000
     2          0.077034        -49.597727          0.000000
     3          0.000000          0.000000        -53.204042

CSA tensor (J. Mason, Solid State Nucl. Magn. Reson. 2, 285 (1993))
  for chemical shielding  (including the isotropic core contribution)
  BDIR labels direction of applied magnetic field (i.e. B0)
  For BDIR==1, B0 along x-axis, etc.
  Induced field listed along cartesian directions for each BDIR
 ------------------------------------------------------------------------------------------
                 EXCLUDING G=0 CONTRIBUTION              INCLUDING G=0 CONTRIBUTION
 ------------------------------------------------------------------------------------------
  ion  BDIR            X           Y           Z                X           Y           Z
          (   iso_shield        span        skew ) (   iso_shield        span        skew )
 ------------------------------------------------------------------------------------------
    1     1    -248.7938   -107.7960   -116.8261        -242.9716   -107.7629   -116.8261
          2    -115.9786   -375.7333     76.6132        -116.0116   -369.9111     76.6132
          3    -124.0134     75.0368   -291.4686        -124.0134     75.0368   -285.3620
          (    -305.3319    355.8097      0.7082 ) (    -299.4149    355.9002      0.7072 )
    2     1    -248.7938   -107.7960    116.8261        -242.9716   -107.7629    116.8261
          2    -115.9786   -375.7333    -76.6132        -116.0116   -369.9111    -76.6132
          3     124.0134    -75.0368   -291.4686         124.0134    -75.0368   -285.3620
          (    -305.3319    355.8097      0.7082 ) (    -299.4149    355.9002      0.7072 )
    3     1    -375.7333    115.9786    -76.6132        -369.9111    116.0116    -76.6132
          2     107.7960   -248.7938   -116.8261         107.7629   -242.9716   -116.8261
          3     -75.0368   -124.0134   -291.4686         -75.0368   -124.0134   -285.3620
          (    -305.3319    355.8097      0.7082 ) (    -299.4149    355.9002      0.7072 )
    4     1    -375.7333    115.9786     76.6132        -369.9111    116.0116     76.6132
          2     107.7960   -248.7938    116.8261         107.7629   -242.9716    116.8261
          3      75.0368    124.0134   -291.4686          75.0368    124.0134   -285.3620
          (    -305.3319    355.8097      0.7082 ) (    -299.4149    355.9002      0.7072 )
    5     1    -375.7333    115.9786     76.6132        -369.9111    116.0116     76.6132
          2     107.7960   -248.7938    116.8261         107.7629   -242.9716    116.8261
          3      75.0368    124.0134   -291.4686          75.0368    124.0134   -285.3620
          (    -305.3319    355.8097      0.7082 ) (    -299.4149    355.9002      0.7072 )
    6     1    -248.7938   -107.7960   -116.8261        -242.9716   -107.7629   -116.8261
          2    -115.9786   -375.7333     76.6132        -116.0116   -369.9111     76.6132
          3    -124.0134     75.0368   -291.4686        -124.0134     75.0368   -285.3620
          (    -305.3319    355.8097      0.7082 ) (    -299.4149    355.9002      0.7072 )
    7     1    -248.7938   -107.7960    116.8261        -242.9716   -107.7629    116.8261
          2    -115.9786   -375.7333    -76.6132        -116.0116   -369.9111    -76.6132
          3     124.0134    -75.0368   -291.4686         124.0134    -75.0368   -285.3620
          (    -305.3319    355.8097      0.7082 ) (    -299.4149    355.9002      0.7072 )
    8     1    -375.7333    115.9786    -76.6132        -369.9111    116.0116    -76.6132
          2     107.7960   -248.7938   -116.8261         107.7629   -242.9716   -116.8261
          3     -75.0368   -124.0134   -291.4686         -75.0368   -124.0134   -285.3620
          (    -305.3319    355.8097      0.7082 ) (    -299.4149    355.9002      0.7072 )
    9     1    3048.3460      5.1692     -0.0000        3054.1682      5.2023     -0.0000
          2      -5.1692   3048.3460      0.0000          -5.2023   3054.1682      0.0000
          3       0.0000      0.0000   3073.4364           0.0000      0.0000   3079.5430
          (    3056.7095     25.0904      1.0000 ) (    3062.6265     25.3747      1.0000 )
   10     1    3048.3460      5.1692     -0.0000        3054.1682      5.2023     -0.0000
          2      -5.1692   3048.3460      0.0000          -5.2023   3054.1682      0.0000
          3      -0.0000      0.0000   3073.4364          -0.0000      0.0000   3079.5430
          (    3056.7095     25.0904      1.0000 ) (    3062.6265     25.3747      1.0000 )
   11     1    -771.4019    -33.9401     -0.0000        -765.5796    -33.9071     -0.0000
          2      33.9401   -771.4019      0.0000          33.9071   -765.5796      0.0000
          3       0.0000      0.0000   -821.9132           0.0000      0.0000   -815.8066
          (    -788.2390     50.5114     -1.0000 ) (    -782.3220     50.2270     -1.0000 )
   12     1    -771.4019    -33.9401     -0.0000        -765.5796    -33.9071     -0.0000
          2      33.9401   -771.4019      0.0000          33.9071   -765.5796      0.0000
          3       0.0000      0.0000   -821.9132           0.0000      0.0000   -815.8066
          (    -788.2390     50.5114     -1.0000 ) (    -782.3220     50.2270     -1.0000 )
```

The susceptibility's mean is -50.8. For a cell of 172.7 Å³ that is -0.489×10⁻⁶ by volume, so the sample's own field adds −(8π/3) × (-0.489) = 4.09 ppm. Atom 1's tensor without that term has the diagonal -248.79, -375.73, -291.47, whose mean is -305.33. With the term, and averaged over like atoms, O1 has -301.24 ppm. Like atoms differ by at most 0.00 ppm before they are averaged.

| Site | σ₁₁ | σ₂₂ | σ₃₃ | Isotropic |
| --- | --- | --- | --- | --- |
| O1 | -437.2 | -385.1 | -81.3 | -301.2 |
| Sr1 | 3052.3 | 3052.3 | 3077.7 | 3060.8 |
| Mo1 | -817.6 | -767.4 | -767.4 | -784.1 |

| Site | Atoms | Isotropic shielding (ppm) | Span (ppm) | Skew |
| --- | --- | --- | --- | --- |
| O1 | 8 | -301.1 ± 0.1 | 355.9 ± <0.1 | +0.71 |
| Sr1 | 2 | 3060.9 ± 0.1 | 25.4 ± <0.1 | +1.00 |
| Mo1 | 2 | -784.0 ± 0.1 | 50.2 ± <0.1 | -1.00 |

### MoO3, a competing phase

Within 0.02 Å its space group is P21/c, and its cell of 16 atoms has these vectors in Å, which fix x, y and z: a₁ = (0.0000, -5.0075, 0.0000); a₂ = (-5.2425, 0.0000, 0.0000); a₃ = (0.3817, 0.0000, -7.6882). Each atom's number in VASP's tables for this cell (a supercell has its own), its site and its fractional coordinates are:

```
  1 O1    0.55173 0.55511 0.80048
  2 O2    0.64714 0.25381 0.50661
  3 O1    0.44827 0.44489 0.19952
  4 O3    0.54177 0.95624 0.20047
  5 O2    0.85286 0.25381 0.00661
  6 O3    0.45823 0.04376 0.79953
  7 O1    0.94827 0.55511 0.30048
  8 O3    0.04177 0.04376 0.29953
  9 O3    0.95823 0.95624 0.70047
 10 O1    0.05173 0.44489 0.69952
 11 O2    0.35286 0.74619 0.49339
 12 O2    0.14714 0.74619 0.99339
 13 Mo1   0.26778 0.74081 0.20259
 14 Mo1   0.76778 0.25919 0.29741
 15 Mo1   0.73222 0.25919 0.79741
 16 Mo1   0.23222 0.74081 0.70259
```

| Site | Atoms in the cell | Neighbours (within 1.2 times either atom's nearest, as they are or scaled by covalent radii, with no atom but hydrogen between; a cation among anions lists only those) |
| --- | --- | --- |
| O1 | 4 | 2 Mo at 1.79–2.04 Å |
| O2 | 4 | 1 Mo at 1.72 Å |
| O3 | 4 | 2 Mo at 1.78–2.06 Å |
| Mo1 | 4 | 5 O at 1.72–2.06 Å |

The main mesh makes the crystal repeat after at least 31.5 Å, with 210 k-points. On it r²SCAN-L's least direct gap is 2.09 eV. VASP's susceptibility, in 10⁻⁶ cm³ per mole of cells, and its tensors, in ppm, are:

```
Approximate magnetic susceptibility, vGv (10^-6 cm^3/mole)
     1         -6.477337          0.000000          3.197873
     2          0.000000        -10.775757          0.000000
     3          3.329946          0.000000          0.823753

CSA tensor (J. Mason, Solid State Nucl. Magn. Reson. 2, 285 (1993))
  for chemical shielding  (including the isotropic core contribution)
  BDIR labels direction of applied magnetic field (i.e. B0)
  For BDIR==1, B0 along x-axis, etc.
  Induced field listed along cartesian directions for each BDIR
 ------------------------------------------------------------------------------------------
                 EXCLUDING G=0 CONTRIBUTION              INCLUDING G=0 CONTRIBUTION
 ------------------------------------------------------------------------------------------
  ion  BDIR            X           Y           Z                X           Y           Z
          (   iso_shield        span        skew ) (   iso_shield        span        skew )
 ------------------------------------------------------------------------------------------
    1     1    -184.5048   -152.8672    -42.9669        -183.0586   -152.8672    -43.2642
          2    -100.5110   -372.8471    -61.2185        -100.5110   -371.1989    -61.2185
          3      18.2639   -146.2837   -538.9253          18.0526   -146.2837   -537.8204
          (    -365.4257    482.8604      0.0796 ) (    -364.0260    483.1404      0.0785 )
    2     1    -721.6860     67.0388    -35.6293        -720.2398     67.0388    -35.9266
          2      47.6543   -534.9859   -198.4356          47.6543   -533.3377   -198.4356
          3     -28.5351   -183.6611   -195.9105         -28.7464   -183.6611   -194.8056
          (    -484.1941    633.5995      0.5863 ) (    -482.7944    633.3476      0.5862 )
    3     1    -184.5048   -152.8672    -42.9669        -183.0586   -152.8672    -43.2642
          2    -100.5110   -372.8471    -61.2185        -100.5110   -371.1989    -61.2185
          3      18.2639   -146.2837   -538.9253          18.0526   -146.2837   -537.8204
          (    -365.4257    482.8604      0.0796 ) (    -364.0260    483.1404      0.0785 )
    4     1    -295.7080    160.5293     73.7472        -294.2618    160.5293     73.4499
          2     166.4641   -232.6304    -32.8605         166.4641   -230.9822    -32.8605
          3     -19.6263   -119.6575   -582.1090         -19.8376   -119.6575   -581.0041
          (    -370.1491    518.0311      0.1983 ) (    -368.7494    518.3514      0.1986 )
    5     1    -721.6860    -67.0388    -35.6293        -720.2398    -67.0388    -35.9266
          2     -47.6543   -534.9859    198.4356         -47.6543   -533.3377    198.4356
          3     -28.5351    183.6611   -195.9105         -28.7464    183.6611   -194.8056
          (    -484.1941    633.5995      0.5863 ) (    -482.7944    633.3476      0.5862 )
    6     1    -295.7080    160.5293     73.7472        -294.2618    160.5293     73.4499
          2     166.4641   -232.6304    -32.8605         166.4641   -230.9822    -32.8605
          3     -19.6263   -119.6575   -582.1090         -19.8376   -119.6575   -581.0041
          (    -370.1491    518.0311      0.1983 ) (    -368.7494    518.3514      0.1986 )
    7     1    -184.5048    152.8672    -42.9669        -183.0586    152.8672    -43.2642
          2     100.5110   -372.8471     61.2185         100.5110   -371.1989     61.2185
          3      18.2639    146.2837   -538.9253          18.0526    146.2837   -537.8204
          (    -365.4257    482.8604      0.0796 ) (    -364.0260    483.1404      0.0785 )
    8     1    -295.7080   -160.5293     73.7472        -294.2618   -160.5293     73.4499
          2    -166.4641   -232.6304     32.8605        -166.4641   -230.9822     32.8605
          3     -19.6263    119.6575   -582.1090         -19.8376    119.6575   -581.0041
          (    -370.1491    518.0311      0.1983 ) (    -368.7494    518.3514      0.1986 )
    9     1    -295.7080   -160.5293     73.7472        -294.2618   -160.5293     73.4499
          2    -166.4641   -232.6304     32.8605        -166.4641   -230.9822     32.8605
          3     -19.6263    119.6575   -582.1090         -19.8376    119.6575   -581.0041
          (    -370.1491    518.0311      0.1983 ) (    -368.7494    518.3514      0.1986 )
   10     1    -184.5048    152.8672    -42.9669        -183.0586    152.8672    -43.2642
          2     100.5110   -372.8471     61.2185         100.5110   -371.1989     61.2185
          3      18.2639    146.2837   -538.9253          18.0526    146.2837   -537.8204
          (    -365.4257    482.8604      0.0796 ) (    -364.0260    483.1404      0.0785 )
   11     1    -721.6860     67.0388    -35.6293        -720.2398     67.0388    -35.9266
          2      47.6543   -534.9859   -198.4356          47.6543   -533.3377   -198.4356
          3     -28.5351   -183.6611   -195.9105         -28.7464   -183.6611   -194.8056
          (    -484.1941    633.5995      0.5863 ) (    -482.7944    633.3476      0.5862 )
   12     1    -721.6860    -67.0388    -35.6293        -720.2398    -67.0388    -35.9266
          2     -47.6543   -534.9859    198.4356         -47.6543   -533.3377    198.4356
          3     -28.5351    183.6611   -195.9105         -28.7464    183.6611   -194.8056
          (    -484.1941    633.5995      0.5863 ) (    -482.7944    633.3476      0.5862 )
   13     1    -717.0041     78.2988    -38.8072        -715.5579     78.2988    -39.1045
          2       1.6721   -743.2404     96.0841           1.6721   -741.5922     96.0841
          3     -52.8619    124.6755   -665.1741         -53.0732    124.6755   -664.0692
          (    -708.4729    262.7301     -0.1887 ) (    -707.0731    262.7168     -0.1902 )
   14     1    -717.0041    -78.2988    -38.8072        -715.5579    -78.2988    -39.1045
          2      -1.6721   -743.2404    -96.0841          -1.6721   -741.5922    -96.0841
          3     -52.8619   -124.6755   -665.1741         -53.0732   -124.6755   -664.0692
          (    -708.4729    262.7301     -0.1887 ) (    -707.0731    262.7168     -0.1902 )
   15     1    -717.0041     78.2988    -38.8072        -715.5579     78.2988    -39.1045
          2       1.6721   -743.2404     96.0841           1.6721   -741.5922     96.0841
          3     -52.8619    124.6755   -665.1741         -53.0732    124.6755   -664.0692
          (    -708.4729    262.7301     -0.1887 ) (    -707.0731    262.7168     -0.1902 )
   16     1    -717.0041    -78.2988    -38.8072        -715.5579    -78.2988    -39.1045
          2      -1.6721   -743.2404    -96.0841          -1.6721   -741.5922    -96.0841
          3     -52.8619   -124.6755   -665.1741         -53.0732   -124.6755   -664.0692
          (    -708.4729    262.7301     -0.1887 ) (    -707.0731    262.7168     -0.1902 )
```

The susceptibility's mean is -5.5. For a cell of 201.8 Å³ that is -0.045×10⁻⁶ by volume, so the sample's own field adds −(8π/3) × (-0.045) = 0.38 ppm. Atom 1's tensor without that term has the diagonal -184.50, -372.85, -538.93, whose mean is -365.43. With the term, and averaged over like atoms, O1 has -365.05 ppm. Like atoms differ by at most 0.00 ppm before they are averaged.

| Site | σ₁₁ | σ₂₂ | σ₃₃ | Isotropic |
| --- | --- | --- | --- | --- |
| O1 | -600.4 | -377.7 | -117.1 | -365.0 |
| O2 | -738.6 | -607.5 | -105.4 | -483.8 |
| O3 | -611.9 | -404.0 | -93.4 | -369.8 |
| Mo1 | -847.7 | -691.4 | -585.1 | -708.1 |

The coarser mesh makes the crystal repeat after at least 23.1 Å, with 75 k-points. On it r²SCAN-L's least direct gap is 2.16 eV. VASP's susceptibility, in 10⁻⁶ cm³ per mole of cells, and its tensors, in ppm, are:

```
Approximate magnetic susceptibility, vGv (10^-6 cm^3/mole)
     1        -14.213790          0.000000          2.611860
     2          0.000000        -18.112250          0.000000
     3          2.738187          0.000000         -4.642113

CSA tensor (J. Mason, Solid State Nucl. Magn. Reson. 2, 285 (1993))
  for chemical shielding  (including the isotropic core contribution)
  BDIR labels direction of applied magnetic field (i.e. B0)
  For BDIR==1, B0 along x-axis, etc.
  Induced field listed along cartesian directions for each BDIR
 ------------------------------------------------------------------------------------------
                 EXCLUDING G=0 CONTRIBUTION              INCLUDING G=0 CONTRIBUTION
 ------------------------------------------------------------------------------------------
  ion  BDIR            X           Y           Z                X           Y           Z
          (   iso_shield        span        skew ) (   iso_shield        span        skew )
 ------------------------------------------------------------------------------------------
    1     1    -184.4922   -153.0701    -42.9983        -182.5525   -153.0701    -43.2623
          2    -100.5397   -372.9539    -61.1157        -100.5397   -370.8343    -61.1157
          3      18.0643   -146.3069   -539.6944          17.8865   -146.3069   -538.2549
          (    -365.7135    483.5239      0.0796 ) (    -363.8806    483.9157      0.0785 )
    2     1    -722.0071     67.2174    -35.7564        -720.0675     67.2174    -36.0204
          2      47.7126   -535.6673   -198.2745          47.7126   -533.5478   -198.2745
          3     -28.5946   -183.9381   -195.9151         -28.7724   -183.9381   -194.4756
          (    -484.5298    633.9634      0.5869 ) (    -482.6969    633.5779      0.5868 )
    3     1    -184.4922   -153.0701    -42.9983        -182.5525   -153.0701    -43.2623
          2    -100.5397   -372.9539    -61.1157        -100.5397   -370.8343    -61.1157
          3      18.0643   -146.3069   -539.6944          17.8865   -146.3069   -538.2549
          (    -365.7135    483.5239      0.0796 ) (    -363.8806    483.9157      0.0785 )
    4     1    -295.7866    160.6920     73.8097        -293.8470    160.6920     73.5457
          2     166.4746   -232.8412    -32.6006         166.4746   -230.7216    -32.6006
          3     -18.7905   -119.2276   -583.2894         -18.9683   -119.2276   -581.8499
          (    -370.6391    518.9164      0.1965 ) (    -368.8062    519.3724      0.1964 )
    5     1    -722.0071    -67.2174    -35.7564        -720.0675    -67.2174    -36.0204
          2     -47.7126   -535.6673    198.2745         -47.7126   -533.5478    198.2745
          3     -28.5946    183.9381   -195.9151         -28.7724    183.9381   -194.4756
          (    -484.5298    633.9634      0.5869 ) (    -482.6969    633.5779      0.5868 )
    6     1    -295.7866    160.6920     73.8097        -293.8470    160.6920     73.5457
          2     166.4746   -232.8412    -32.6006         166.4746   -230.7216    -32.6006
          3     -18.7905   -119.2276   -583.2894         -18.9683   -119.2276   -581.8499
          (    -370.6391    518.9164      0.1965 ) (    -368.8062    519.3724      0.1964 )
    7     1    -184.4922    153.0701    -42.9983        -182.5525    153.0701    -43.2623
          2     100.5397   -372.9539     61.1157         100.5397   -370.8343     61.1157
          3      18.0643    146.3069   -539.6944          17.8865    146.3069   -538.2549
          (    -365.7135    483.5239      0.0796 ) (    -363.8806    483.9157      0.0785 )
    8     1    -295.7866   -160.6920     73.8097        -293.8470   -160.6920     73.5457
          2    -166.4746   -232.8412     32.6006        -166.4746   -230.7216     32.6006
          3     -18.7905    119.2276   -583.2894         -18.9683    119.2276   -581.8499
          (    -370.6391    518.9164      0.1965 ) (    -368.8062    519.3724      0.1964 )
    9     1    -295.7866   -160.6920     73.8097        -293.8470   -160.6920     73.5457
          2    -166.4746   -232.8412     32.6006        -166.4746   -230.7216     32.6006
          3     -18.7905    119.2276   -583.2894         -18.9683    119.2276   -581.8499
          (    -370.6391    518.9164      0.1965 ) (    -368.8062    519.3724      0.1964 )
   10     1    -184.4922    153.0701    -42.9983        -182.5525    153.0701    -43.2623
          2     100.5397   -372.9539     61.1157         100.5397   -370.8343     61.1157
          3      18.0643    146.3069   -539.6944          17.8865    146.3069   -538.2549
          (    -365.7135    483.5239      0.0796 ) (    -363.8806    483.9157      0.0785 )
   11     1    -722.0071     67.2174    -35.7564        -720.0675     67.2174    -36.0204
          2      47.7126   -535.6673   -198.2745          47.7126   -533.5478   -198.2745
          3     -28.5946   -183.9381   -195.9151         -28.7724   -183.9381   -194.4756
          (    -484.5298    633.9634      0.5869 ) (    -482.6969    633.5779      0.5868 )
   12     1    -722.0071    -67.2174    -35.7564        -720.0675    -67.2174    -36.0204
          2     -47.7126   -535.6673    198.2745         -47.7126   -533.5478    198.2745
          3     -28.5946    183.9381   -195.9151         -28.7724    183.9381   -194.4756
          (    -484.5298    633.9634      0.5869 ) (    -482.6969    633.5779      0.5868 )
   13     1    -717.9411     78.3550    -38.9739        -716.0015     78.3550    -39.2379
          2       1.8247   -743.9831     96.8118           1.8247   -741.8636     96.8118
          3     -53.4425    123.4111   -667.5878         -53.6203    123.4111   -666.1483
          (    -709.8373    261.9507     -0.1965 ) (    -708.0044    261.8636     -0.1986 )
   14     1    -717.9411    -78.3550    -38.9739        -716.0015    -78.3550    -39.2379
          2      -1.8247   -743.9831    -96.8118          -1.8247   -741.8636    -96.8118
          3     -53.4425   -123.4111   -667.5878         -53.6203   -123.4111   -666.1483
          (    -709.8373    261.9507     -0.1965 ) (    -708.0044    261.8636     -0.1986 )
   15     1    -717.9411     78.3550    -38.9739        -716.0015     78.3550    -39.2379
          2       1.8247   -743.9831     96.8118           1.8247   -741.8636     96.8118
          3     -53.4425    123.4111   -667.5878         -53.6203    123.4111   -666.1483
          (    -709.8373    261.9507     -0.1965 ) (    -708.0044    261.8636     -0.1986 )
   16     1    -717.9411    -78.3550    -38.9739        -716.0015    -78.3550    -39.2379
          2      -1.8247   -743.9831    -96.8118          -1.8247   -741.8636    -96.8118
          3     -53.4425   -123.4111   -667.5878         -53.6203   -123.4111   -666.1483
          (    -709.8373    261.9507     -0.1965 ) (    -708.0044    261.8636     -0.1986 )
```

The susceptibility's mean is -12.3. For a cell of 201.8 Å³ that is -0.101×10⁻⁶ by volume, so the sample's own field adds −(8π/3) × (-0.101) = 0.85 ppm. Atom 1's tensor without that term has the diagonal -184.49, -372.95, -539.69, whose mean is -365.71. With the term, and averaged over like atoms, O1 has -364.86 ppm. Like atoms differ by at most 0.00 ppm before they are averaged.

| Site | σ₁₁ | σ₂₂ | σ₃₃ | Isotropic |
| --- | --- | --- | --- | --- |
| O1 | -600.6 | -377.5 | -116.5 | -364.9 |
| O2 | -738.5 | -607.5 | -105.0 | -483.7 |
| O3 | -612.6 | -403.7 | -93.0 | -369.8 |
| Mo1 | -848.5 | -691.6 | -586.8 | -709.0 |

| Site | Atoms | Isotropic shielding (ppm) | Span (ppm) | Skew |
| --- | --- | --- | --- | --- |
| O1 | 4 | -365.0 ± 0.2 | 483.3 ± 0.8 | +0.08 |
| O2 | 4 | -483.8 ± 0.1 | 633.2 ± 0.2 | +0.59 |
| O3 | 4 | -369.8 ± <0.1 | 518.5 ± 1.0 | +0.20 |
| Mo1 | 4 | -708.1 ± 0.9 | 262.6 ± 0.9 | -0.19 |

### SnO2, a competing phase

Within 0.02 Å its space group is P42/mnm, and its cell of 6 atoms has these vectors in Å, which fix x, y and z: a₁ = (0.0000, 0.0000, 3.2006); a₂ = (4.7473, 0.0000, 0.0000); a₃ = (0.0000, 4.7473, 0.0000). Each atom's number in VASP's tables for this cell (a supercell has its own), its site and its fractional coordinates are:

```
  1 O1    0.50000 0.69419 0.30580
  2 O1    0.50000 0.30580 0.69419
  3 O1    0.00000 0.80580 0.80580
  4 O1    0.00000 0.19419 0.19419
  5 Sn1   0.50000 0.00000 0.00000
  6 Sn1   0.00000 0.50000 0.50000
```

| Site | Atoms in the cell | Neighbours (within 1.2 times either atom's nearest, as they are or scaled by covalent radii, with no atom but hydrogen between; a cation among anions lists only those) |
| --- | --- | --- |
| O1 | 4 | 3 Sn at 2.05–2.06 Å |
| Sn1 | 2 | 6 O at 2.05–2.06 Å |

The main mesh makes the crystal repeat after at least 47.5 Å, with 1500 k-points. On it r²SCAN-L's least direct gap is 1.65 eV. VASP's susceptibility, in 10⁻⁶ cm³ per mole of cells, and its tensors, in ppm, are:

```
Approximate magnetic susceptibility, vGv (10^-6 cm^3/mole)
     1        -49.959637          0.000000          0.000000
     2          0.000000        -49.959637          0.000000
     3          0.000000          0.000000        -50.537454

CSA tensor (J. Mason, Solid State Nucl. Magn. Reson. 2, 285 (1993))
  for chemical shielding  (including the isotropic core contribution)
  BDIR labels direction of applied magnetic field (i.e. B0)
  For BDIR==1, B0 along x-axis, etc.
  Induced field listed along cartesian directions for each BDIR
 ------------------------------------------------------------------------------------------
                 EXCLUDING G=0 CONTRIBUTION              INCLUDING G=0 CONTRIBUTION
 ------------------------------------------------------------------------------------------
  ion  BDIR            X           Y           Z                X           Y           Z
          (   iso_shield        span        skew ) (   iso_shield        span        skew )
 ------------------------------------------------------------------------------------------
    1     1     128.9924    -44.5634     -0.0000         140.5181    -44.5634     -0.0000
          2     -44.5634    128.9924     -0.0000         -44.5634    140.5181     -0.0000
          3      -0.0000     -0.0000    144.8819          -0.0000     -0.0000    156.3948
          (     134.2889     89.1267     -0.3566 ) (     145.8103     89.1267     -0.3563 )
    2     1     128.9924    -44.5634     -0.0000         140.5181    -44.5634     -0.0000
          2     -44.5634    128.9924     -0.0000         -44.5634    140.5181     -0.0000
          3      -0.0000     -0.0000    144.8819          -0.0000     -0.0000    156.3948
          (     134.2889     89.1267     -0.3566 ) (     145.8103     89.1267     -0.3563 )
    3     1     128.9924     44.5634      0.0000         140.5181     44.5634      0.0000
          2      44.5634    128.9924     -0.0000          44.5634    140.5181     -0.0000
          3       0.0000      0.0000    144.8819           0.0000      0.0000    156.3948
          (     134.2889     89.1267     -0.3566 ) (     145.8103     89.1267     -0.3563 )
    4     1     128.9924     44.5634      0.0000         140.5181     44.5634      0.0000
          2      44.5634    128.9924     -0.0000          44.5634    140.5181     -0.0000
          3       0.0000      0.0000    144.8819           0.0000      0.0000    156.3948
          (     134.2889     89.1267     -0.3566 ) (     145.8103     89.1267     -0.3563 )
    5     1    3244.2657     -6.3334      0.0000        3255.7915     -6.3334      0.0000
          2      -6.3334   3244.2657      0.0000          -6.3334   3255.7915      0.0000
          3       0.0000      0.0000   3345.4763           0.0000      0.0000   3356.9891
          (    3278.0026    107.5439      0.7644 ) (    3289.5241    107.5310      0.7644 )
    6     1    3244.2657      6.3334      0.0000        3255.7915      6.3334      0.0000
          2       6.3334   3244.2657      0.0000           6.3334   3255.7915      0.0000
          3       0.0000      0.0000   3345.4763           0.0000      0.0000   3356.9891
          (    3278.0026    107.5439      0.7644 ) (    3289.5241    107.5310      0.7644 )
```

The susceptibility's mean is -50.2. For a cell of 72.1 Å³ that is -1.155×10⁻⁶ by volume, so the sample's own field adds −(8π/3) × (-1.155) = 9.67 ppm. Atom 1's tensor without that term has the diagonal 128.99, 128.99, 144.88, whose mean is 134.29. With the term, and averaged over like atoms, O1 has 143.96 ppm. Like atoms differ by at most 0.00 ppm before they are averaged.

| Site | σ₁₁ | σ₂₂ | σ₃₃ | Isotropic |
| --- | --- | --- | --- | --- |
| O1 | 94.1 | 154.6 | 183.2 | 144.0 |
| Sn1 | 3247.6 | 3260.2 | 3355.2 | 3287.7 |

The coarser mesh makes the crystal repeat after at least 33.2 Å, with 539 k-points. On it r²SCAN-L's least direct gap is 1.87 eV. VASP's susceptibility, in 10⁻⁶ cm³ per mole of cells, and its tensors, in ppm, are:

```
Approximate magnetic susceptibility, vGv (10^-6 cm^3/mole)
     1        -49.331817          0.000000          0.000000
     2          0.000000        -49.331817          0.000000
     3          0.000000          0.000000        -51.236107

CSA tensor (J. Mason, Solid State Nucl. Magn. Reson. 2, 285 (1993))
  for chemical shielding  (including the isotropic core contribution)
  BDIR labels direction of applied magnetic field (i.e. B0)
  For BDIR==1, B0 along x-axis, etc.
  Induced field listed along cartesian directions for each BDIR
 ------------------------------------------------------------------------------------------
                 EXCLUDING G=0 CONTRIBUTION              INCLUDING G=0 CONTRIBUTION
 ------------------------------------------------------------------------------------------
  ion  BDIR            X           Y           Z                X           Y           Z
          (   iso_shield        span        skew ) (   iso_shield        span        skew )
 ------------------------------------------------------------------------------------------
    1     1     129.5368    -44.5878      0.0000         140.8954    -44.5878      0.0000
          2     -44.5878    129.5368      0.0000         -44.5878    140.8954      0.0000
          3       0.0000      0.0000    145.6867           0.0000      0.0000    157.3090
          (     134.9201     89.1756     -0.3622 ) (     146.3666     89.1756     -0.3681 )
    2     1     129.5368    -44.5878      0.0000         140.8954    -44.5878      0.0000
          2     -44.5878    129.5368      0.0000         -44.5878    140.8954      0.0000
          3       0.0000      0.0000    145.6867           0.0000      0.0000    157.3090
          (     134.9201     89.1756     -0.3622 ) (     146.3666     89.1756     -0.3681 )
    3     1     129.5368     44.5878      0.0000         140.8954     44.5878      0.0000
          2      44.5878    129.5368      0.0000          44.5878    140.8954      0.0000
          3      -0.0000      0.0000    145.6867          -0.0000      0.0000    157.3090
          (     134.9201     89.1756     -0.3622 ) (     146.3666     89.1756     -0.3681 )
    4     1     129.5368     44.5878      0.0000         140.8954     44.5878      0.0000
          2      44.5878    129.5368      0.0000          44.5878    140.8954      0.0000
          3      -0.0000      0.0000    145.6867          -0.0000      0.0000    157.3090
          (     134.9201     89.1756     -0.3622 ) (     146.3666     89.1756     -0.3681 )
    5     1    3244.5328     -6.2575      0.0000        3255.8913     -6.2575      0.0000
          2      -6.2575   3244.5328      0.0000          -6.2575   3255.8913      0.0000
          3       0.0000      0.0000   3345.6454           0.0000      0.0000   3357.2677
          (    3278.2370    107.3701      0.7669 ) (    3289.6834    107.6339      0.7675 )
    6     1    3244.5328      6.2575      0.0000        3255.8913      6.2575      0.0000
          2       6.2575   3244.5328      0.0000           6.2575   3255.8913      0.0000
          3       0.0000      0.0000   3345.6454           0.0000      0.0000   3357.2677
          (    3278.2370    107.3701      0.7669 ) (    3289.6834    107.6339      0.7675 )
```

The susceptibility's mean is -50.0. For a cell of 72.1 Å³ that is -1.150×10⁻⁶ by volume, so the sample's own field adds −(8π/3) × (-1.150) = 9.64 ppm. Atom 1's tensor without that term has the diagonal 129.54, 129.54, 145.69, whose mean is 134.92. With the term, and averaged over like atoms, O1 has 144.56 ppm. Like atoms differ by at most 0.00 ppm before they are averaged.

| Site | σ₁₁ | σ₂₂ | σ₃₃ | Isotropic |
| --- | --- | --- | --- | --- |
| O1 | 94.5 | 155.6 | 183.6 | 144.6 |
| Sn1 | 3247.8 | 3260.3 | 3355.5 | 3287.9 |

| Site | Atoms | Isotropic shielding (ppm) | Span (ppm) | Skew |
| --- | --- | --- | --- | --- |
| O1 | 4 | 144.0 ± 0.6 | 89.1 ± <0.1 | -0.36 |
| Sn1 | 2 | 3287.7 ± 0.2 | 107.7 ± 0.1 | +0.76 |

### Shifts

O's mean shielding in SrMoO4 is -301.1 ppm, so O1 has a shift of -301.1 − (-381.0) = +79.9 ppm. The others follow in the same way.

| Element | Reference | Its mean shielding (ppm) |
| --- | --- | --- |
| O | SrMoO4 | -301.1 |
| Sr | SrMoO4 | 3060.9 |
| Mo | SrMoO4 | -784.0 |
| Sn | SnO2 | 3287.7 |

| Phase | Site | Reference | Shift (ppm) |
| --- | --- | --- | --- |
| F1-1 | O1 | SrMoO4 | +79.9 ± 4.3 |
| F1-1 | O2 | SrMoO4 | +195.5 ± 4.7 |
| F1-1 | O3 | SrMoO4 | -112.9 ± 9.6 |
| F1-1 | O4 | SrMoO4 | +70.2 ± 5.0 |
| F1-1 | O5 | SrMoO4 | -322.1 ± 4.9 |
| F1-1 | O6 | SrMoO4 | +8.6 ± 0.9 |
| F1-1 | O7 | SrMoO4 | +186.6 ± 3.0 |
| F1-1 | O8 | SrMoO4 | -57.5 ± 0.5 |
| F1-1 | O9 | SrMoO4 | +96.7 ± 1.7 |
| F1-1 | O10 | SrMoO4 | -146.6 ± 0.7 |
| F1-1 | O11 | SrMoO4 | -188.8 ± 0.7 |
| F1-1 | O12 | SrMoO4 | +38.3 ± 3.2 |
| F1-1 | O13 | SrMoO4 | -393.5 ± 2.2 |
| F1-1 | O14 | SrMoO4 | -97.0 ± 0.2 |
| F1-1 | O15 | SrMoO4 | +108.5 ± 1.5 |
| F1-1 | O16 | SrMoO4 | -77.1 ± 4.4 |
| F1-1 | O17 | SrMoO4 | +136.0 ± 0.6 |
| F1-1 | O18 | SrMoO4 | +118.9 ± 1.8 |
| F1-1 | O19 | SrMoO4 | +63.3 ± 6.8 |
| F1-1 | O20 | SrMoO4 | -268.8 ± 5.6 |
| F1-1 | O21 | SrMoO4 | +104.2 ± 5.1 |
| F1-1 | O22 | SrMoO4 | -278.2 ± 9.1 |
| F1-1 | O23 | SrMoO4 | +143.0 ± 11.5 |
| F1-1 | O24 | SrMoO4 | -8.0 ± 16.1 |
| F1-1 | O25 | SrMoO4 | -47.7 ± 3.5 |
| F1-1 | O26 | SrMoO4 | -125.0 ± 1.4 |
| F1-1 | O27 | SrMoO4 | -89.3 ± 0.5 |
| F1-1 | O28 | SrMoO4 | -164.2 ± 2.1 |
| MoO3 | O1 | SrMoO4 | +63.9 ± 0.3 |
| MoO3 | O2 | SrMoO4 | +182.7 ± 0.2 |
| MoO3 | O3 | SrMoO4 | +68.6 ± 0.1 |
| SnO2 | O1 | SrMoO4 | -445.1 ± 0.7 |
| F1-1 | Sr1 | SrMoO4 | -56.3 ± 2.3 |
| F1-1 | Sr2 | SrMoO4 | -72.7 ± 7.3 |
| F1-1 | Sr3 | SrMoO4 | -46.9 ± 23.7 |
| F1-1 | Mo1 | SrMoO4 | +75.9 ± 11.0 |
| F1-1 | Mo2 | SrMoO4 | +128.8 ± 5.0 |
| F1-1 | Mo3 | SrMoO4 | +35.4 ± 1.6 |
| F1-1 | Mo4 | SrMoO4 | -173.8 ± 14.8 |
| F1-1 | Mo5 | SrMoO4 | +7.9 ± 8.2 |
| F1-1 | Mo6 | SrMoO4 | +128.4 ± 20.5 |
| F1-1 | Mo7 | SrMoO4 | -41.9 ± 7.3 |
| MoO3 | Mo1 | SrMoO4 | -75.9 ± 0.8 |
| F1-1 | Sn1 | SnO2 | -146.0 ± 11.7 |
| F1-1 | Sn2 | SnO2 | -123.2 ± 8.0 |

### Pictures

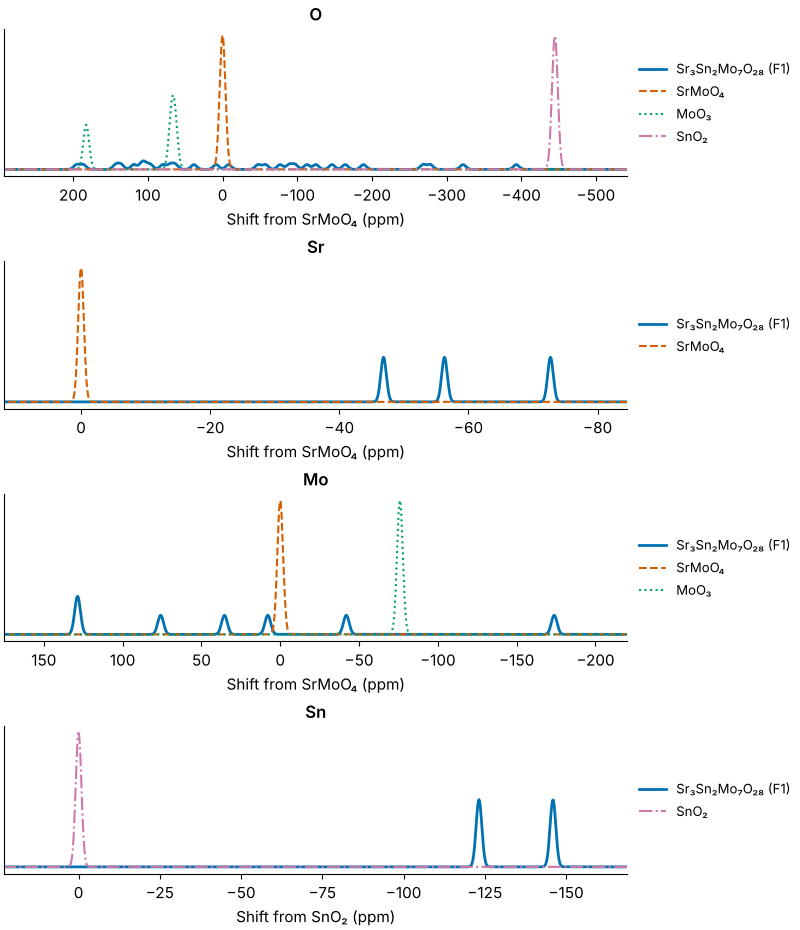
The isotropic NMR lines of Sr3Sn2Mo7O28 (F1) and of its competing phases, as fast spinning would leave them, in r²SCAN-L. Areas follow the numbers of atoms. The widths are only for drawing, and quadrupolar shifts and broadening are left out.

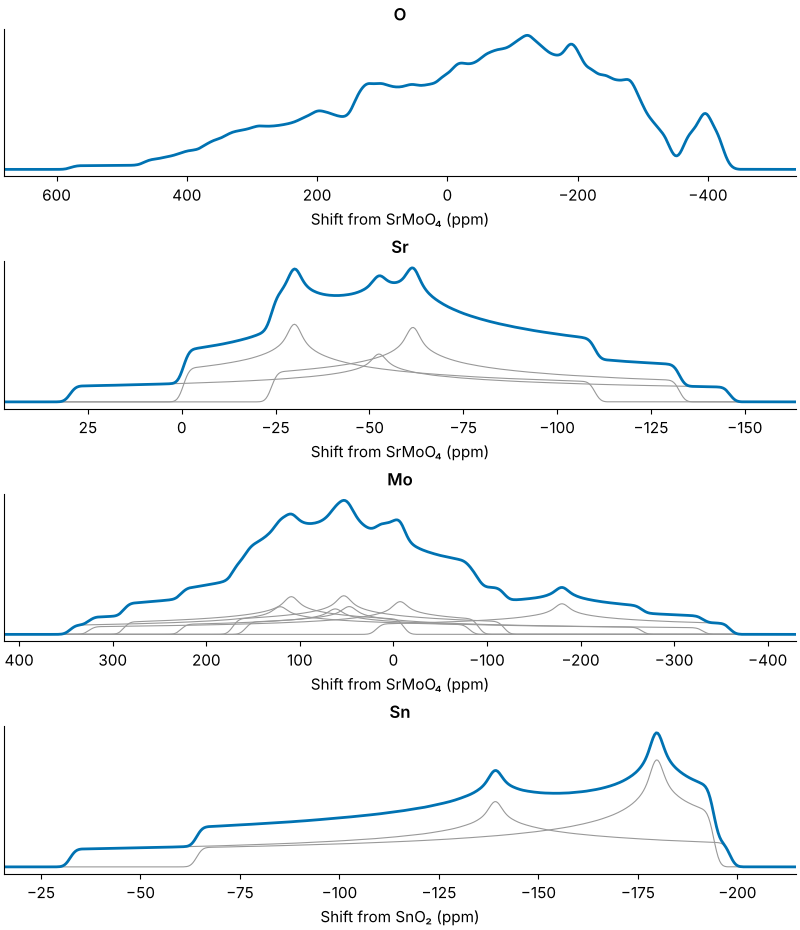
The lines of a powder of Sr3Sn2Mo7O28 (F1-1) at rest, from the shieldings' anisotropy alone. Thick lines are the sums, and thin ones single sites. Quadrupolar and dipolar broadening are left out.

### Wall times

Each is the whole time from the start to the converged result. Like runs can differ several times over from one machine to another.

```
VASP, r²SCAN-L, NMR shieldings, Sr3Sn2Mo7O28 (F1-1), 40 atoms, 600 eV, 8 k-points: 114.0 min on 16 virtual CPU cores (AMD EPYC)
VASP, r²SCAN-L, NMR shieldings, Sr3Sn2Mo7O28 (F1-1), 40 atoms, 600 eV, 4 k-points: 70.5 min on 16 virtual CPU cores (AMD EPYC)
VASP, r²SCAN-L, NMR shieldings, SrMoO4, 12 atoms, 600 eV, 216 k-points: 21.3 min on 16 virtual CPU cores (Intel(R) Xeon(R) Processor @ 2.80GHz)
VASP, r²SCAN-L, NMR shieldings, SrMoO4, 12 atoms, 600 eV, 64 k-points: 5.7 min on 16 virtual CPU cores (AMD EPYC)
VASP, r²SCAN-L, NMR shieldings, MoO3, 16 atoms, 600 eV, 210 k-points: 109.8 min on 16 virtual CPU cores (AMD EPYC)
VASP, r²SCAN-L, NMR shieldings, MoO3, 16 atoms, 600 eV, 75 k-points: 38.0 min on 16 virtual CPU cores (Intel(R) Xeon(R) Processor @ 2.80GHz)
VASP, r²SCAN-L, NMR shieldings, SnO2, 6 atoms, 600 eV, 1500 k-points: 18.4 min on 16 virtual CPU cores (AMD EPYC)
VASP, r²SCAN-L, NMR shieldings, SnO2, 6 atoms, 600 eV, 539 k-points: 7.9 min on 16 virtual CPU cores (AMD EPYC)
```

## Core-level photoemission of Sr3Sn2Mo7O28, polymorph F1

A core electron's binding energy is the cost of taking it out, and has two parts. The first is the depth of its level in the ground state, which follows the electrostatic potential at the atom. The second is the energy that the other electrons gain as they screen the hole. The second's change between crystals can outweigh the first's, so both are calculated. What the hole adds to the depth is E(hole) − E(ground) + the level in that supercell + the images' correction, or in a metal less the Fermi level in place of that correction. Softer PAW files move the zero of all levels, so a supercell's level differs from that in the crystal's own cell.

The depths come from the crystal's own cell, in r²SCAN at a cutoff of 500 eV, on the structure that r²SCAN+rVV10 relaxed. They are repeated in LAK, a meta-GGA of another design, for an error bar. A level includes exchange and correlation, and feels the potential over its own shell, so its shifts differ from shell to shell, and from those of the electrostatic potential at the core. The holes are made one at a time in supercells, in the same functional at 450 eV with the atoms held, and with softer PAW files for the atoms that only screen. They are made on sites that are picked to differ in depth and in neighbours, and each other site takes the screening of the one that is most like it in both.

Every energy with a hole holds a constant of that atom's PAW file, so the sums below aren't binding energies, and only their differences between crystals or sites have meaning. Each crystal's energies are counted from its own valence top, or from its Fermi level if it has no gap. A spectrometer counts from the Fermi level, whose place in a gap depends on the sample, so a measurement would shift all of one insulator's lines together, and their spacings are the safer test. Spin–orbit partners, multiplets and satellites aren't calculated.

Ordering of polymorph F1: F1-1, P1, 40 atoms, standing for orderings with 83% of the polymorph's weight at 300 K.

For reference, SrMoO4, MoO3 and SnO2 are relaxed in the same way and put through the same calculation. They made up the lowest mixture of competing phases at 0 K in the learned potential of the structure search. DFT may favour another mixture, so a sample that split could hold other phases, with other spectra.

### Sr3Sn2Mo7O28, polymorph F1, ordering F1-1

Within 0.02 Å its space group is P1, and its cell of 40 atoms has these vectors in Å, which fix x, y and z: a₁ = (7.4191, -0.0010, 0.0013); a₂ = (-1.3095, 7.3250, -0.0003); a₃ = (-0.0167, -3.5132, 9.4619). Each atom's number in VASP's tables for this cell (a supercell has its own), its site and its fractional coordinates are:

```
  1 O1    0.51393 0.93476 0.18980
  2 O2    0.55374 0.64607 0.38008
  3 O3    0.72506 0.02813 0.44358
  4 O4    0.70521 0.60732 0.15187
  5 O5    0.41635 0.23452 0.42445
  6 O6    0.31880 0.48461 0.65701
  7 O7    0.99440 0.03496 0.94756
  8 O8    0.14012 0.10636 0.58593
  9 O9    0.42009 0.54792 0.91876
 10 O10   0.68945 0.21465 0.98671
 11 O11   0.44423 0.90754 0.59068
 12 O12   0.24642 0.86194 0.35021
 13 O13   0.61231 0.32499 0.70778
 14 O14   0.49949 0.84577 0.83152
 15 O15   0.38070 0.23819 0.14767
 16 O16   0.10451 0.16010 0.32600
 17 O17   0.21051 0.55280 0.43173
 18 O18   0.01852 0.45031 0.13835
 19 O19   0.92185 0.74251 0.43449
 20 O20   0.79168 0.99621 0.70011
 21 O21   0.78287 0.68522 0.90168
 22 O22   0.67328 0.60635 0.60891
 23 O23   0.01715 0.33392 0.84094
 24 O24   0.15959 0.86206 0.09940
 25 O25   0.95777 0.38849 0.56676
 26 O26   0.75340 0.31116 0.29793
 27 O27   0.09909 0.83440 0.67736
 28 O28   0.31377 0.15987 0.84762
 29 Sr1   0.11415 0.66415 0.84444
 30 Sr2   0.34986 0.57437 0.16497
 31 Sr3   0.84356 0.94363 0.16162
 32 Mo1   0.20854 0.79999 0.50338
 33 Mo2   0.16993 0.30213 0.51780
 34 Mo3   0.57247 0.61602 0.80398
 35 Mo4   0.78583 0.40069 0.15016
 36 Mo5   0.32641 0.05579 0.21933
 37 Mo6   0.71599 0.81617 0.50098
 38 Mo7   0.06656 0.10345 0.80657
 39 Sn1   0.56309 0.10206 0.78650
 40 Sn2   0.68027 0.31499 0.50407
```

(This table is printed above, under “NMR shieldings of Sr3Sn2Mo7O28, polymorph F1”.)

The ground state in r²SCAN, on a 3×4×3 mesh, where the highest filled level is at 3.4272 and the lowest empty one at 6.2365 eV. Its core levels, by atom, are:

```
       N       E                     dE             d eps       ncg     rms          rms(c)
DAV:   9    -0.557531118570E+03    0.55621E-05   -0.88301E-06  5928   0.355E-02
   1 F= -.55753112E+03 E0= -.55753112E+03  d E =-.120466E-51

the core state eigenenergies are
   1-  1s   -513.6070
   2-  1s   -513.8107
   3-  1s   -513.8710
   4-  1s   -514.0929
   5-  1s   -513.5973
   6-  1s   -513.7129
   7-  1s   -513.9925
   8-  1s   -514.1275
   9-  1s   -513.8032
  10-  1s   -514.2927
  11-  1s   -514.0295
  12-  1s   -513.8397
  13-  1s   -513.7178
  14-  1s   -513.8957
  15-  1s   -513.7759
  16-  1s   -513.4926
  17-  1s   -514.3779
  18-  1s   -514.1593
  19-  1s   -514.2931
  20-  1s   -513.6795
  21-  1s   -513.9703
  22-  1s   -513.4446
  23-  1s   -513.6497
  24-  1s   -513.4410
  25-  1s   -514.1254
  26-  1s   -514.0987
  27-  1s   -513.6604
  28-  1s   -513.8381
  29-  1s -16008.0680  2s  -2174.9524  2p  -1936.1496  3s   -334.4185  3p   -256.0699
       3d   -126.3267
  30-  1s -16007.9086  2s  -2174.7974  2p  -1935.9942  3s   -334.2685  3p   -255.9200
       3d   -126.1771
  31-  1s -16008.2806  2s  -2175.1625  2p  -1936.3603  3s   -334.6191  3p   -256.2704
       3d   -126.5275
  32-  1s -19910.1539  2s  -2828.3941  2p  -2533.4148  3s   -486.5124  3p   -388.5626
       3d   -228.9864
  33-  1s -19910.1938  2s  -2828.4475  2p  -2533.4680  3s   -486.5511  3p   -388.6014
       3d   -229.0271
  34-  1s -19910.0739  2s  -2828.3167  2p  -2533.3378  3s   -486.4236  3p   -388.4738
       3d   -228.8986
  35-  1s -19909.8146  2s  -2828.0314  2p  -2533.0514  3s   -486.1988  3p   -388.2488
       3d   -228.6672
  36-  1s -19909.6925  2s  -2827.9342  2p  -2532.9545  3s   -486.0603  3p   -388.1105
       3d   -228.5337
  37-  1s -19910.1121  2s  -2828.3401  2p  -2533.3619  3s   -486.4498  3p   -388.4999
       3d   -228.9236
  38-  1s -19909.8278  2s  -2828.0581  2p  -2533.0790  3s   -486.1848  3p   -388.2348
       3d   -228.6574
  39-  1s -29116.0830  2s  -4412.6692  2p  -3966.4790  3s   -854.9477  3p   -707.9227
       3d   -481.6415  4s   -132.3377  4p    -87.4326
  40-  1s -29116.0760  2s  -4412.6595  2p  -3966.4702  3s   -854.9262  3p   -707.9013
       3d   -481.6212  4s   -132.2941  4p    -87.3861
```

The ground state in LAK, on a 3×4×3 mesh, where the highest filled level is at 3.5741 and the lowest empty one at 6.4588 eV. Its core levels, by atom, are:

```
       N       E                     dE             d eps       ncg     rms          rms(c)
DAV:  11    -0.224595315279E+02   -0.52085E-05   -0.10611E-05  6512   0.339E-02
   1 F= -.22459532E+02 E0= -.22459532E+02  d E =-.346335E-53

the core state eigenenergies are
   1-  1s   -514.1783
   2-  1s   -514.3724
   3-  1s   -514.3920
   4-  1s   -514.6701
   5-  1s   -514.0348
   6-  1s   -514.2167
   7-  1s   -514.5928
   8-  1s   -514.6262
   9-  1s   -514.3812
  10-  1s   -514.8436
  11-  1s   -514.4980
  12-  1s   -514.3593
  13-  1s   -514.1722
  14-  1s   -514.4376
  15-  1s   -514.3701
  16-  1s   -513.9950
  17-  1s   -514.9255
  18-  1s   -514.7680
  19-  1s   -514.8264
  20-  1s   -514.1278
  21-  1s   -514.5671
  22-  1s   -513.8808
  23-  1s   -514.2464
  24-  1s   -514.0058
  25-  1s   -514.6408
  26-  1s   -514.6303
  27-  1s   -514.1518
  28-  1s   -514.3741
  29-  1s -16024.4482  2s  -2183.4615  2p  -1945.5690  3s   -338.3186  3p   -259.7565
       3d   -129.5256
  30-  1s -16024.3037  2s  -2183.3200  2p  -1945.4272  3s   -338.1796  3p   -259.6176
       3d   -129.3869
  31-  1s -16024.6378  2s  -2183.6493  2p  -1945.7572  3s   -338.4983  3p   -259.9362
       3d   -129.7055
  32-  1s -19929.0093  2s  -2838.5633  2p  -2544.5775  3s   -490.9854  3p   -392.9077
       3d   -233.1358
  33-  1s -19929.0477  2s  -2838.6149  2p  -2544.6294  3s   -491.0244  3p   -392.9469
       3d   -233.1765
  34-  1s -19928.9566  2s  -2838.5130  2p  -2544.5278  3s   -490.9241  3p   -392.8465
       3d   -233.0753
  35-  1s -19928.6663  2s  -2838.1981  2p  -2544.2107  3s   -490.6599  3p   -392.5817
       3d   -232.8054
  36-  1s -19928.5671  2s  -2838.1222  2p  -2544.1360  3s   -490.5511  3p   -392.4734
       3d   -232.7009
  37-  1s -19928.9763  2s  -2838.5182  2p  -2544.5334  3s   -490.9302  3p   -392.8523
       3d   -233.0805
  38-  1s -19928.7106  2s  -2838.2537  2p  -2544.2680  3s   -490.6798  3p   -392.6019
       3d   -232.8291
  39-  1s -29138.0327  2s  -4424.7539  2p  -3979.5961  3s   -859.5331  3p   -712.5946
       3d   -486.8039  4s   -134.3034  4p    -89.2846
  40-  1s -29138.0193  2s  -4424.7381  2p  -3979.5812  3s   -859.5070  3p   -712.5685
       3d   -486.7787  4s   -134.2558  4p    -89.2346
```

A level's depth is the highest filled level less its own energy:

| Site | Shell | Depth in r²SCAN (eV) | Depth in LAK (eV) |
| --- | --- | --- | --- |
| O1 | 1s | 517.034 | 517.752 |
| O2 | 1s | 517.238 | 517.947 |
| O3 | 1s | 517.298 | 517.966 |
| O4 | 1s | 517.520 | 518.244 |
| O5 | 1s | 517.024 | 517.609 |
| O6 | 1s | 517.140 | 517.791 |
| O7 | 1s | 517.420 | 518.167 |
| O8 | 1s | 517.555 | 518.200 |
| O9 | 1s | 517.230 | 517.955 |
| O10 | 1s | 517.720 | 518.418 |
| O11 | 1s | 517.457 | 518.072 |
| O12 | 1s | 517.267 | 517.933 |
| O13 | 1s | 517.145 | 517.746 |
| O14 | 1s | 517.323 | 518.012 |
| O15 | 1s | 517.203 | 517.944 |
| O16 | 1s | 516.920 | 517.569 |
| O17 | 1s | 517.805 | 518.500 |
| O18 | 1s | 517.587 | 518.342 |
| O19 | 1s | 517.720 | 518.401 |
| O20 | 1s | 517.107 | 517.702 |
| O21 | 1s | 517.397 | 518.141 |
| O22 | 1s | 516.872 | 517.455 |
| O23 | 1s | 517.077 | 517.821 |
| O24 | 1s | 516.868 | 517.580 |
| O25 | 1s | 517.553 | 518.215 |
| O26 | 1s | 517.526 | 518.204 |
| O27 | 1s | 517.088 | 517.726 |
| O28 | 1s | 517.265 | 517.948 |
| Sr1 | 3d | 129.754 | 133.100 |
| Sr2 | 3d | 129.604 | 132.961 |
| Sr3 | 3d | 129.955 | 133.280 |
| Mo1 | 3d | 232.414 | 236.710 |
| Mo2 | 3d | 232.454 | 236.751 |
| Mo3 | 3d | 232.326 | 236.649 |
| Mo4 | 3d | 232.094 | 236.379 |
| Mo5 | 3d | 231.961 | 236.275 |
| Mo6 | 3d | 232.351 | 236.655 |
| Mo7 | 3d | 232.085 | 236.403 |
| Sn1 | 3d | 485.069 | 490.378 |
| Sn2 | 3d | 485.048 | 490.353 |

Its holes are made in a supercell of 80 atoms, in which a hole's images lie at least 9.5 Å away. The electron leaves the cell, whose charge a uniform background cancels.

The charge's images are screened by the electrons' permittivity, which r²SCAN gives, for independent particles and at zero frequency, as:

```
  frequency dependent      REAL DIELECTRIC FUNCTION (independent particle, no local field effects) density-density
     E(ev)        X           Y           Z
  ------------------------------------------------
    0.000000    5.398614    5.510611    5.150982
```

Only the diagonal is shown and used.

With it, Ewald's sum for a point charge in this supercell gives 0.379 eV, which the images have taken off the hole's energy and is added back.

A hole in O4's 1s shell, on a 2×2×2 mesh. The settings with the hole are below, and then the last cycles without it and with it.

```
ENCUT = 450
LREAL = Auto
NBANDS = 302
ISMEAR = 0
SIGMA = 0.03
METAGGA = R2SCAN
ICORELEVEL = 2
CLNT = 1
CLN = 1
CLL = 0
CLZ = 1
NELECT = 580.0

       N       E                     dE             d eps       ncg     rms          rms(c)
DAV:   8    -0.107499151509E+04    0.19971E-04   -0.19562E-03  5912   0.113E-01    0.961E-02
DAV:   9    -0.107499157536E+04   -0.60272E-04   -0.37167E-04  4072   0.521E-02
   1 F= -.10749916E+04 E0= -.10749916E+04  d E =-.145567E-15
the core state eigenenergies are
   1-  1s   -515.2149

       N       E                     dE             d eps       ncg     rms          rms(c)
DAV:  14    -0.120550327619E+04    0.14721E-03   -0.45134E-04  4024   0.665E-02    0.678E-02
DAV:  15    -0.120550331110E+04   -0.34903E-04   -0.17252E-04  3128   0.369E-02
   1 F= -.12055033E+04 E0= -.12055033E+04  d E =-.571598E-12
```

VASP's list of core levels for the supercell without the hole has it at -515.2149 eV. So the hole adds (-1205.503) − (-1074.992) + (-515.215) + 0.379 = -645.348 eV to the level's depth.

A hole in O8's 1s shell, on a 2×2×2 mesh. The settings with the hole are below, and then the last cycles without it and with it.

```
ENCUT = 450
LREAL = Auto
NBANDS = 302
ISMEAR = 0
SIGMA = 0.03
METAGGA = R2SCAN
ICORELEVEL = 2
CLNT = 1
CLN = 1
CLL = 0
CLZ = 1
NELECT = 580.0

       N       E                     dE             d eps       ncg     rms          rms(c)
DAV:   8    -0.107498041461E+04    0.22196E-04   -0.17774E-03  5984   0.109E-01    0.858E-02
DAV:   9    -0.107498048080E+04   -0.66193E-04   -0.45191E-04  4488   0.540E-02
   1 F= -.10749805E+04 E0= -.10749805E+04  d E =-.782186E-25
the core state eigenenergies are
   1-  1s   -515.2541

       N       E                     dE             d eps       ncg     rms          rms(c)
DAV:  15    -0.120563044660E+04    0.84031E-04   -0.47023E-04  4600   0.574E-02    0.598E-02
DAV:  16    -0.120563045734E+04   -0.10742E-04   -0.37290E-04  4256   0.521E-02
   1 F= -.12056305E+04 E0= -.12056305E+04  d E =-.195061E-31
```

VASP's list of core levels for the supercell without the hole has it at -515.2541 eV. So the hole adds (-1205.630) − (-1074.980) + (-515.254) + 0.379 = -645.525 eV to the level's depth.

A hole in O14's 1s shell, on a 2×2×2 mesh. The settings with the hole are below, and then the last cycles without it and with it.

```
ENCUT = 450
LREAL = Auto
NBANDS = 302
ISMEAR = 0
SIGMA = 0.03
METAGGA = R2SCAN
ICORELEVEL = 2
CLNT = 1
CLN = 1
CLL = 0
CLZ = 1
NELECT = 580.0

       N       E                     dE             d eps       ncg     rms          rms(c)
DAV:   8    -0.107498147731E+04    0.12413E-04   -0.19564E-03  6112   0.114E-01    0.932E-02
DAV:   9    -0.107498153942E+04   -0.62114E-04   -0.42425E-04  4392   0.532E-02
   1 F= -.10749815E+04 E0= -.10749815E+04  d E =-.791836E-26
the core state eigenenergies are
   1-  1s   -515.0124

       N       E                     dE             d eps       ncg     rms          rms(c)
DAV:  12    -0.120583326567E+04   -0.11634E-03   -0.13368E-03  6256   0.995E-02    0.921E-02
DAV:  13    -0.120583323963E+04    0.26038E-04   -0.38865E-04  4184   0.567E-02
   1 F= -.12058332E+04 E0= -.12058332E+04  d E =-.376564E-26
```

VASP's list of core levels for the supercell without the hole has it at -515.0124 eV. So the hole adds (-1205.833) − (-1074.982) + (-515.012) + 0.379 = -645.485 eV to the level's depth.

A hole in O17's 1s shell, on a 2×2×2 mesh. The settings with the hole are below, and then the last cycles without it and with it.

```
ENCUT = 450
LREAL = Auto
NBANDS = 302
ISMEAR = 0
SIGMA = 0.03
METAGGA = R2SCAN
ICORELEVEL = 2
CLNT = 1
CLN = 1
CLL = 0
CLZ = 1
NELECT = 580.0

       N       E                     dE             d eps       ncg     rms          rms(c)
DAV:   8    -0.107499121405E+04    0.24385E-04   -0.16742E-03  5992   0.107E-01    0.100E-01
DAV:   9    -0.107499127883E+04   -0.64782E-04   -0.40264E-04  4376   0.535E-02
   1 F= -.10749913E+04 E0= -.10749913E+04  d E =-.877328E-20
the core state eigenenergies are
   1-  1s   -515.5022

       N       E                     dE             d eps       ncg     rms          rms(c)
DAV:  15    -0.120553741116E+04   -0.10053E-03   -0.77594E-04  5216   0.702E-02    0.120E-01
DAV:  16    -0.120553734418E+04    0.66979E-04   -0.30320E-04  3768   0.622E-02
   1 F= -.12055373E+04 E0= -.12055373E+04  d E =-.138583E-15
```

VASP's list of core levels for the supercell without the hole has it at -515.5022 eV. So the hole adds (-1205.537) − (-1074.991) + (-515.502) + 0.379 = -645.669 eV to the level's depth.

A hole in O22's 1s shell, on a 2×2×2 mesh. The settings with the hole are below, and then the last cycles without it and with it.

```
ENCUT = 450
LREAL = Auto
NBANDS = 302
ISMEAR = 0
SIGMA = 0.03
METAGGA = R2SCAN
ICORELEVEL = 2
CLNT = 1
CLN = 1
CLL = 0
CLZ = 1
NELECT = 580.0

       N       E                     dE             d eps       ncg     rms          rms(c)
DAV:   8    -0.107497371331E+04    0.90858E-05   -0.19437E-03  5880   0.111E-01    0.836E-02
DAV:   9    -0.107497376994E+04   -0.56622E-04   -0.43889E-04  4480   0.539E-02
   1 F= -.10749738E+04 E0= -.10749738E+04  d E =-.329609E-22
the core state eigenenergies are
   1-  1s   -514.5699

       N       E                     dE             d eps       ncg     rms          rms(c)
DAV:  14    -0.120626417379E+04    0.25444E-04   -0.10797E-03  5712   0.101E-01    0.659E-02
DAV:  15    -0.120626417166E+04    0.21279E-05   -0.54822E-04  4568   0.635E-02
   1 F= -.12062642E+04 E0= -.12062642E+04  d E =-.234565E-26
```

VASP's list of core levels for the supercell without the hole has it at -514.5699 eV. So the hole adds (-1206.264) − (-1074.974) + (-514.570) + 0.379 = -645.481 eV to the level's depth.

A hole in O24's 1s shell, on a 2×2×2 mesh. The settings with the hole are below, and then the last cycles without it and with it.

```
ENCUT = 450
LREAL = Auto
NBANDS = 302
ISMEAR = 0
SIGMA = 0.03
METAGGA = R2SCAN
ICORELEVEL = 2
CLNT = 1
CLN = 1
CLL = 0
CLZ = 1
NELECT = 580.0

       N       E                     dE             d eps       ncg     rms          rms(c)
DAV:   8    -0.107498587468E+04    0.13304E-04   -0.19186E-03  6184   0.113E-01    0.909E-02
DAV:   9    -0.107498594349E+04   -0.68817E-04   -0.43792E-04  4440   0.533E-02
   1 F= -.10749859E+04 E0= -.10749859E+04  d E =-.108279E-17
the core state eigenenergies are
   1-  1s   -514.5478

       N       E                     dE             d eps       ncg     rms          rms(c)
DAV:  13    -0.120624806203E+04    0.13009E-03   -0.10084E-03  5704   0.855E-02    0.816E-02
DAV:  14    -0.120624803898E+04    0.23056E-04   -0.36987E-04  4344   0.455E-02
   1 F= -.12062480E+04 E0= -.12062480E+04  d E =-.140071E-25
```

VASP's list of core levels for the supercell without the hole has it at -514.5478 eV. So the hole adds (-1206.248) − (-1074.986) + (-514.548) + 0.379 = -645.431 eV to the level's depth.

A hole in O26's 1s shell, on a 2×2×2 mesh. The settings with the hole are below, and then the last cycles without it and with it.

```
ENCUT = 450
LREAL = Auto
NBANDS = 302
ISMEAR = 0
SIGMA = 0.03
METAGGA = R2SCAN
ICORELEVEL = 2
CLNT = 1
CLN = 1
CLL = 0
CLZ = 1
NELECT = 580.0

       N       E                     dE             d eps       ncg     rms          rms(c)
DAV:   8    -0.107497787211E+04    0.97605E-06   -0.18783E-03  5992   0.111E-01    0.918E-02
DAV:   9    -0.107497793467E+04   -0.62562E-04   -0.38841E-04  4208   0.517E-02
   1 F= -.10749779E+04 E0= -.10749779E+04  d E =-.103554E-17
the core state eigenenergies are
   1-  1s   -515.2278

       N       E                     dE             d eps       ncg     rms          rms(c)
DAV:  14    -0.120549947500E+04   -0.10401E-04   -0.93582E-04  5616   0.723E-02    0.594E-02
DAV:  15    -0.120549941663E+04    0.58375E-04   -0.17281E-04  3136   0.546E-02
   1 F= -.12054994E+04 E0= -.12054994E+04  d E =-.280268E-19
```

VASP's list of core levels for the supercell without the hole has it at -515.2278 eV. So the hole adds (-1205.499) − (-1074.978) + (-515.228) + 0.379 = -645.370 eV to the level's depth.

A hole in O27's 1s shell, on a 2×2×2 mesh. The settings with the hole are below, and then the last cycles without it and with it.

```
ENCUT = 450
LREAL = Auto
NBANDS = 302
ISMEAR = 0
SIGMA = 0.03
METAGGA = R2SCAN
ICORELEVEL = 2
CLNT = 1
CLN = 1
CLL = 0
CLZ = 1
NELECT = 580.0

       N       E                     dE             d eps       ncg     rms          rms(c)
DAV:   8    -0.107498028399E+04    0.17419E-04   -0.19147E-03  6320   0.117E-01    0.872E-02
DAV:   9    -0.107498035690E+04   -0.72909E-04   -0.48041E-04  4488   0.543E-02
   1 F= -.10749804E+04 E0= -.10749804E+04  d E =-.839940E-15
the core state eigenenergies are
   1-  1s   -514.7768

       N       E                     dE             d eps       ncg     rms          rms(c)
DAV:  13    -0.120609739918E+04    0.60644E-04   -0.10298E-03  5616   0.874E-02    0.107E-01
DAV:  14    -0.120609739426E+04    0.49200E-05   -0.34195E-04  3632   0.535E-02
   1 F= -.12060974E+04 E0= -.12060974E+04  d E =-.198176E-13
```

VASP's list of core levels for the supercell without the hole has it at -514.7768 eV. So the hole adds (-1206.097) − (-1074.980) + (-514.777) + 0.379 = -645.515 eV to the level's depth.

A hole in Sr1's 3d shell, on a 2×2×2 mesh. The settings with the hole are below, and then the last cycles without it and with it.

```
ENCUT = 450
LREAL = Auto
NBANDS = 302
ISMEAR = 0
SIGMA = 0.03
METAGGA = R2SCAN
ICORELEVEL = 2
CLNT = 2
CLN = 3
CLL = 2
CLZ = 1
NELECT = 580.0

       N       E                     dE             d eps       ncg     rms          rms(c)
DAV:   9    -0.107972817763E+04    0.97534E-05   -0.10198E-03  5184   0.672E-02    0.369E-02
DAV:  10    -0.107972817118E+04    0.64458E-05   -0.96429E-05  2760   0.300E-02
   1 F= -.10797282E+04 E0= -.10797282E+04  d E =-.393294E-13
the core state eigenenergies are
  57-  1s -16009.0032  2s  -2175.8866  2p  -1937.0840  3s   -335.3511  3p   -257.0025
       3d   -127.2593

       N       E                     dE             d eps       ncg     rms          rms(c)
DAV:  13    -0.120661680065E+04    0.99642E-04   -0.52345E-04  5032   0.551E-02    0.800E-02
DAV:  14    -0.120661679998E+04    0.66926E-06   -0.32028E-04  3928   0.485E-02
   1 F= -.12066168E+04 E0= -.12066168E+04  d E =-.187435E-12
```

VASP's list of core levels for the supercell without the hole has it at -127.2593 eV. So the hole adds (-1206.617) − (-1079.728) + (-127.259) + 0.379 = -253.769 eV to the level's depth.

A hole in Sr2's 3d shell, on a 2×2×2 mesh. The settings with the hole are below, and then the last cycles without it and with it.

```
ENCUT = 450
LREAL = Auto
NBANDS = 302
ISMEAR = 0
SIGMA = 0.03
METAGGA = R2SCAN
ICORELEVEL = 2
CLNT = 2
CLN = 3
CLL = 2
CLZ = 1
NELECT = 580.0

       N       E                     dE             d eps       ncg     rms          rms(c)
DAV:   9    -0.107972879735E+04    0.30801E-04   -0.12339E-03  5184   0.735E-02    0.388E-02
DAV:  10    -0.107972879084E+04    0.65077E-05   -0.11173E-04  2768   0.320E-02
   1 F= -.10797288E+04 E0= -.10797288E+04  d E =-.961842E-12
the core state eigenenergies are
  57-  1s -16008.8427  2s  -2175.7302  2p  -1936.9272  3s   -335.1991  3p   -256.8506
       3d   -127.1076

       N       E                     dE             d eps       ncg     rms          rms(c)
DAV:  13    -0.120674796235E+04    0.56582E-04   -0.87629E-04  4928   0.662E-02    0.179E-01
DAV:  14    -0.120674790629E+04    0.56061E-04   -0.26775E-04  3664   0.412E-02
   1 F= -.12067479E+04 E0= -.12067479E+04  d E =-.358210E-38
```

VASP's list of core levels for the supercell without the hole has it at -127.1076 eV. So the hole adds (-1206.748) − (-1079.729) + (-127.108) + 0.379 = -253.748 eV to the level's depth.

A hole in Sr3's 3d shell, on a 2×2×2 mesh. The settings with the hole are below, and then the last cycles without it and with it.

```
ENCUT = 450
LREAL = Auto
NBANDS = 302
ISMEAR = 0
SIGMA = 0.03
METAGGA = R2SCAN
ICORELEVEL = 2
CLNT = 2
CLN = 3
CLL = 2
CLZ = 1
NELECT = 580.0

       N       E                     dE             d eps       ncg     rms          rms(c)
DAV:   9    -0.107972498018E+04    0.23761E-04   -0.12916E-03  5192   0.755E-02    0.398E-02
DAV:  10    -0.107972496965E+04    0.10527E-04   -0.12111E-04  2768   0.336E-02
   1 F= -.10797250E+04 E0= -.10797250E+04  d E =-.147956E-13
the core state eigenenergies are
  57-  1s -16009.2174  2s  -2176.0980  2p  -1937.2959  3s   -335.5525  3p   -257.2038
       3d   -127.4608

       N       E                     dE             d eps       ncg     rms          rms(c)
DAV:  13    -0.120637572524E+04   -0.21866E-04   -0.15460E-03  5472   0.926E-02    0.142E-01
DAV:  14    -0.120637564877E+04    0.76469E-04   -0.30327E-04  3712   0.483E-02
   1 F= -.12063756E+04 E0= -.12063756E+04  d E =-.555434E-32
```

VASP's list of core levels for the supercell without the hole has it at -127.4608 eV. So the hole adds (-1206.376) − (-1079.725) + (-127.461) + 0.379 = -253.733 eV to the level's depth.

A hole in Mo1's 3d shell, on a 2×2×2 mesh. The settings with the hole are below, and then the last cycles without it and with it.

```
ENCUT = 450
LREAL = Auto
NBANDS = 303
ISMEAR = 0
SIGMA = 0.03
NELECT = 582.0
METAGGA = R2SCAN
ICORELEVEL = 2
CLNT = 3
CLN = 3
CLL = 2
CLZ = 1

       N       E                     dE             d eps       ncg     rms          rms(c)
DAV:   8    -0.107579664545E+04   -0.63343E-04   -0.18484E-03  5944   0.970E-02    0.667E-02
DAV:   9    -0.107579663280E+04    0.12656E-04   -0.18875E-04  2936   0.464E-02
   1 F= -.10757966E+04 E0= -.10757966E+04  d E =-.464405E-12
the core state eigenenergies are
  63-  1s -19911.1137  2s  -2829.3604  2p  -2534.3799  3s   -487.4942  3p   -389.5444
       3d   -229.9673

       N       E                     dE             d eps       ncg     rms          rms(c)
DAV:  13    -0.131037292895E+04    0.12427E-03   -0.10561E-03  5680   0.843E-02    0.617E-02
DAV:  14    -0.131037293492E+04   -0.59767E-05   -0.56855E-04  5168   0.561E-02
   1 F= -.13103729E+04 E0= -.13103729E+04  d E =-.120243E-42
```

VASP's list of core levels for the supercell without the hole has it at -229.9673 eV. So the hole adds (-1310.373) − (-1075.797) + (-229.967) + 0.379 = -464.165 eV to the level's depth.

A hole in Mo2's 3d shell, on a 2×2×2 mesh. The settings with the hole are below, and then the last cycles without it and with it.

```
ENCUT = 450
LREAL = Auto
NBANDS = 303
ISMEAR = 0
SIGMA = 0.03
NELECT = 582.0
METAGGA = R2SCAN
ICORELEVEL = 2
CLNT = 3
CLN = 3
CLL = 2
CLZ = 1

       N       E                     dE             d eps       ncg     rms          rms(c)
DAV:   8    -0.107580617416E+04   -0.71900E-04   -0.13687E-03  5992   0.827E-02    0.619E-02
DAV:   9    -0.107580615850E+04    0.15663E-04   -0.14968E-04  2794   0.423E-02
   1 F= -.10758062E+04 E0= -.10758062E+04  d E =-.316350E-18
the core state eigenenergies are
  63-  1s -19911.1554  2s  -2829.4155  2p  -2534.4349  3s   -487.5339  3p   -389.5843
       3d   -230.0092

       N       E                     dE             d eps       ncg     rms          rms(c)
DAV:  13    -0.131036249536E+04   -0.44997E-05   -0.10438E-03  5016   0.770E-02    0.642E-02
DAV:  14    -0.131036247606E+04    0.19303E-04   -0.38664E-04  4072   0.544E-02
   1 F= -.13103625E+04 E0= -.13103625E+04  d E =-.150996E-11
```

VASP's list of core levels for the supercell without the hole has it at -230.0092 eV. So the hole adds (-1310.362) − (-1075.806) + (-230.009) + 0.379 = -464.187 eV to the level's depth.

A hole in Mo3's 3d shell, on a 2×2×2 mesh. The settings with the hole are below, and then the last cycles without it and with it.

```
ENCUT = 450
LREAL = Auto
NBANDS = 303
ISMEAR = 0
SIGMA = 0.03
NELECT = 582.0
METAGGA = R2SCAN
ICORELEVEL = 2
CLNT = 3
CLN = 3
CLL = 2
CLZ = 1

       N       E                     dE             d eps       ncg     rms          rms(c)
DAV:   8    -0.107578641508E+04   -0.69457E-04   -0.15869E-03  6128   0.914E-02    0.646E-02
DAV:   9    -0.107578640252E+04    0.12562E-04   -0.17576E-04  2944   0.432E-02
   1 F= -.10757864E+04 E0= -.10757864E+04  d E =-.106341E-17
the core state eigenenergies are
  63-  1s -19911.0313  2s  -2829.2808  2p  -2534.3007  3s   -487.4030  3p   -389.4533
       3d   -229.8772

       N       E                     dE             d eps       ncg     rms          rms(c)
DAV:  13    -0.131030229877E+04    0.12163E-03   -0.15807E-03  5960   0.979E-02    0.817E-02
DAV:  14    -0.131030228278E+04    0.15995E-04   -0.23928E-04  3584   0.457E-02
   1 F= -.13103023E+04 E0= -.13103023E+04  d E =-.288270E-33
```

VASP's list of core levels for the supercell without the hole has it at -229.8772 eV. So the hole adds (-1310.302) − (-1075.786) + (-229.877) + 0.379 = -464.014 eV to the level's depth.

A hole in Mo4's 3d shell, on a 2×2×2 mesh. The settings with the hole are below, and then the last cycles without it and with it.

```
ENCUT = 450
LREAL = Auto
NBANDS = 303
ISMEAR = 0
SIGMA = 0.03
NELECT = 582.0
METAGGA = R2SCAN
ICORELEVEL = 2
CLNT = 3
CLN = 3
CLL = 2
CLZ = 1

       N       E                     dE             d eps       ncg     rms          rms(c)
DAV:   8    -0.107575922213E+04   -0.72660E-04   -0.17374E-03  6272   0.940E-02    0.622E-02
DAV:   9    -0.107575919565E+04    0.26479E-04   -0.21281E-04  3096   0.463E-02
   1 F= -.10757592E+04 E0= -.10757592E+04  d E =-.263315E-17
the core state eigenenergies are
  63-  1s -19910.7854  2s  -2829.0089  2p  -2534.0277  3s   -487.1921  3p   -389.2422
       3d   -229.6597

       N       E                     dE             d eps       ncg     rms          rms(c)
DAV:  14    -0.131026094305E+04    0.85693E-04   -0.80681E-04  5137   0.776E-02    0.549E-02
DAV:  15    -0.131026096093E+04   -0.17882E-04   -0.21564E-04  3248   0.440E-02
   1 F= -.13102610E+04 E0= -.13102610E+04  d E =-.128643E-13
```

VASP's list of core levels for the supercell without the hole has it at -229.6597 eV. So the hole adds (-1310.261) − (-1075.759) + (-229.660) + 0.379 = -463.783 eV to the level's depth.

A hole in Mo5's 3d shell, on a 2×2×2 mesh. The settings with the hole are below, and then the last cycles without it and with it.

```
ENCUT = 450
LREAL = Auto
NBANDS = 303
ISMEAR = 0
SIGMA = 0.03
NELECT = 582.0
METAGGA = R2SCAN
ICORELEVEL = 2
CLNT = 3
CLN = 3
CLL = 2
CLZ = 1

       N       E                     dE             d eps       ncg     rms          rms(c)
DAV:   8    -0.107578541746E+04   -0.82007E-04   -0.15959E-03  6064   0.913E-02    0.675E-02
DAV:   9    -0.107578540134E+04    0.16126E-04   -0.19112E-04  3002   0.436E-02
   1 F= -.10757854E+04 E0= -.10757854E+04  d E =-.678281E-19
the core state eigenenergies are
  63-  1s -19910.6454  2s  -2828.8937  2p  -2533.9128  3s   -487.0356  3p   -389.0859
       3d   -229.5083

       N       E                     dE             d eps       ncg     rms          rms(c)
DAV:  13    -0.131056734747E+04   -0.23653E-04   -0.14451E-03  6016   0.879E-02    0.814E-02
DAV:  14    -0.131056733748E+04    0.99951E-05   -0.19459E-04  3177   0.475E-02
   1 F= -.13105673E+04 E0= -.13105673E+04  d E =-.201137E-28
```

VASP's list of core levels for the supercell without the hole has it at -229.5083 eV. So the hole adds (-1310.567) − (-1075.785) + (-229.508) + 0.379 = -463.911 eV to the level's depth.

A hole in Sn2's 3d shell, on a 2×2×2 mesh. The settings with the hole are below, and then the last cycles without it and with it.

```
ENCUT = 450
LREAL = Auto
NBANDS = 307
ISMEAR = 0
SIGMA = 0.03
NELECT = 590.0
METAGGA = R2SCAN
ICORELEVEL = 2
CLNT = 4
CLN = 3
CLL = 2
CLZ = 1

       N       E                     dE             d eps       ncg     rms          rms(c)
DAV:   8    -0.107488795716E+04   -0.75163E-05   -0.29602E-03  7192   0.143E-01    0.712E-02
DAV:   9    -0.107488798138E+04   -0.24224E-04   -0.54075E-04  5408   0.649E-02
   1 F= -.10748880E+04 E0= -.10748880E+04  d E =-.413660E-24
the core state eigenenergies are
  77-  1s -29117.0721  2s  -4413.6560  2p  -3967.4666  3s   -855.9238  3p   -708.8989
       3d   -482.6187  4s   -133.2932  4p    -88.3853

       N       E                     dE             d eps       ncg     rms          rms(c)
DAV:  12    -0.132605678663E+04    0.12743E-03   -0.97100E-04  6272   0.171E-01    0.822E-02
DAV:  13    -0.132605677866E+04    0.79612E-05   -0.22255E-04  3160   0.582E-02
   1 F= -.13260568E+04 E0= -.13260568E+04  d E =-.100567E-13
```

VASP's list of core levels for the supercell without the hole has it at -482.6187 eV. So the hole adds (-1326.057) − (-1074.888) + (-482.619) + 0.379 = -733.409 eV to the level's depth.

| Site | Depth (eV) | Hole taken from | What it adds (eV) | Sum (eV) |
| --- | --- | --- | --- | --- |
| O1 | 517.034 | O24 | -645.431 | -128.397 |
| O2 | 517.238 | O27 | -645.515 | -128.277 |
| O3 | 517.298 | O26 | -645.370 | -128.072 |
| O4 | 517.520 | O4 | -645.348 | -127.828 |
| O5 | 517.024 | O22 | -645.481 | -128.457 |
| O6 | 517.140 | O27 | -645.515 | -128.375 |
| O7 | 517.420 | O4 | -645.348 | -127.928 |
| O8 | 517.555 | O8 | -645.525 | -127.971 |
| O9 | 517.230 | O4 | -645.348 | -128.117 |
| O10 | 517.720 | O14 | -645.485 | -127.765 |
| O11 | 517.457 | O14 | -645.485 | -128.029 |
| O12 | 517.267 | O27 | -645.515 | -128.248 |
| O13 | 517.145 | O14 | -645.485 | -128.340 |
| O14 | 517.323 | O14 | -645.485 | -128.162 |
| O15 | 517.203 | O27 | -645.515 | -128.312 |
| O16 | 516.920 | O27 | -645.515 | -128.595 |
| O17 | 517.805 | O17 | -645.669 | -127.864 |
| O18 | 517.587 | O17 | -645.669 | -128.083 |
| O19 | 517.720 | O8 | -645.525 | -127.805 |
| O20 | 517.107 | O22 | -645.481 | -128.375 |
| O21 | 517.397 | O4 | -645.348 | -127.950 |
| O22 | 516.872 | O22 | -645.481 | -128.610 |
| O23 | 517.077 | O27 | -645.515 | -128.438 |
| O24 | 516.868 | O24 | -645.431 | -128.563 |
| O25 | 517.553 | O14 | -645.485 | -127.933 |
| O26 | 517.526 | O26 | -645.370 | -127.845 |
| O27 | 517.088 | O27 | -645.515 | -128.427 |
| O28 | 517.265 | O14 | -645.485 | -128.220 |
| Sr1 | 129.754 | Sr1 | -253.769 | -124.015 |
| Sr2 | 129.604 | Sr2 | -253.748 | -124.144 |
| Sr3 | 129.955 | Sr3 | -253.733 | -123.778 |
| Mo1 | 232.414 | Mo1 | -464.165 | -231.751 |
| Mo2 | 232.454 | Mo2 | -464.187 | -231.732 |
| Mo3 | 232.326 | Mo3 | -464.014 | -231.688 |
| Mo4 | 232.094 | Mo4 | -463.783 | -231.688 |
| Mo5 | 231.961 | Mo5 | -463.911 | -231.951 |
| Mo6 | 232.351 | Mo3 | -464.014 | -231.663 |
| Mo7 | 232.085 | Mo5 | -463.911 | -231.827 |
| Sn1 | 485.069 | Sn2 | -733.409 | -248.340 |
| Sn2 | 485.048 | Sn2 | -733.409 | -248.360 |

### SrMoO4, a competing phase

Within 0.02 Å its space group is I41/a, and its cell of 12 atoms has these vectors in Å, which fix x, y and z: a₁ = (-5.3874, 0.0000, 0.0000); a₂ = (0.0000, 5.3874, 0.0000); a₃ = (2.6937, -2.6937, -5.9488). Each atom's number in VASP's tables for this cell (a supercell has its own), its site and its fractional coordinates are:

(This output is printed above, under “NMR shieldings of Sr3Sn2Mo7O28, polymorph F1”.)

(This table is printed above, under “NMR shieldings of Sr3Sn2Mo7O28, polymorph F1”.)

The ground state in r²SCAN, on a 5×5×4 mesh, where the highest filled level is at 2.4168 and the lowest empty one at 6.5473 eV. Its core levels, by atom, are:

```
       N       E                     dE             d eps       ncg     rms          rms(c)
DAV:   8    -0.174867117395E+03    0.21001E-06   -0.25684E-06  3772   0.150E-02
   1 F= -.17486712E+03 E0= -.17486712E+03  d E =-.515412E-30

the core state eigenenergies are
   1-  1s   -514.3509
   2-  1s   -514.3509
   3-  1s   -514.3509
   4-  1s   -514.3509
   5-  1s   -514.3509
   6-  1s   -514.3509
   7-  1s   -514.3509
   8-  1s   -514.3509
   9-  1s -16008.5763  2s  -2175.4652  2p  -1936.6621  3s   -334.9336  3p   -256.5851
       3d   -126.8423
  10-  1s -16008.5763  2s  -2175.4652  2p  -1936.6621  3s   -334.9336  3p   -256.5851
       3d   -126.8423
  11-  1s -19910.1083  2s  -2828.3260  2p  -2533.3463  3s   -486.4863  3p   -388.5363
       3d   -228.9553
  12-  1s -19910.1083  2s  -2828.3260  2p  -2533.3463  3s   -486.4863  3p   -388.5363
       3d   -228.9553
```

The ground state in LAK, on a 5×5×4 mesh, where the highest filled level is at 2.5317 and the lowest empty one at 6.7398 eV. Its core levels, by atom, are:

```
       N       E                     dE             d eps       ncg     rms          rms(c)
DAV:  17    -0.124909716396E+02    0.18697E-07   -0.26941E-06  3780   0.194E-02
   1 F= -.12490972E+02 E0= -.12490972E+02  d E =-.207476E-18

the core state eigenenergies are
   1-  1s   -514.9270
   2-  1s   -514.9304
   3-  1s   -514.9303
   4-  1s   -514.9271
   5-  1s   -514.9271
   6-  1s   -514.9270
   7-  1s   -514.9304
   8-  1s   -514.9303
   9-  1s -16024.9717  2s  -2183.9869  2p  -1946.0944  3s   -338.8426  3p   -260.2805
       3d   -130.0500
  10-  1s -16024.9717  2s  -2183.9869  2p  -1946.0944  3s   -338.8426  3p   -260.2805
       3d   -130.0500
  11-  1s -19928.9704  2s  -2838.5018  2p  -2544.5148  3s   -490.9573  3p   -392.8791
       3d   -233.1030
  12-  1s -19928.9704  2s  -2838.5018  2p  -2544.5148  3s   -490.9573  3p   -392.8791
       3d   -233.1030
```

A level's depth is the highest filled level less its own energy:

| Site | Shell | Depth in r²SCAN (eV) | Depth in LAK (eV) |
| --- | --- | --- | --- |
| O1 | 1s | 516.768 | 517.460 |
| Sr1 | 3d | 129.259 | 132.582 |
| Mo1 | 3d | 231.372 | 235.635 |

Its holes are made in a supercell of 60 atoms, in which a hole's images lie at least 10.4 Å away. The electron leaves the cell, whose charge a uniform background cancels.

The charge's images are screened by the electrons' permittivity, which r²SCAN gives, for independent particles and at zero frequency, as:

```
  frequency dependent      REAL DIELECTRIC FUNCTION (independent particle, no local field effects) density-density
     E(ev)        X           Y           Z          XY          YZ          ZX
  --------------------------------------------------------------------------------------------------------------
    0.000000    4.411286    4.411286    4.206413   -0.008976   -0.000000    0.000000
```

With it, Ewald's sum for a point charge in this supercell gives 0.503 eV, which the images have taken off the hole's energy and is added back.

A hole in O1's 1s shell, on a 2×2×2 mesh. The settings with the hole are below, and then the last cycles without it and with it.

```
ENCUT = 450
LREAL = Auto
NBANDS = 239
ISMEAR = 0
SIGMA = 0.03
METAGGA = R2SCAN
ICORELEVEL = 2
CLNT = 1
CLN = 1
CLL = 0
CLZ = 1
NELECT = 460.0

       N       E                     dE             d eps       ncg     rms          rms(c)
DAV:   6    -0.818329325932E+03   -0.15660E-04   -0.68983E-04  5136   0.824E-02    0.481E-02
DAV:   7    -0.818329307516E+03    0.18416E-04   -0.86119E-05  2272   0.493E-02
   1 F= -.81832931E+03 E0= -.81832931E+03  d E =-.421592E-12
the core state eigenenergies are
   1-  1s   -515.6388

       N       E                     dE             d eps       ncg     rms          rms(c)
DAV:  13    -0.948417108223E+03    0.55008E-04   -0.78911E-04  3744   0.728E-02    0.743E-02
DAV:  14    -0.948417150223E+03   -0.42000E-04   -0.47108E-04  3744   0.668E-02
   1 F= -.94841715E+03 E0= -.94841715E+03  d E =-.164224E-35
```

VASP's list of core levels for the supercell without the hole has it at -515.6388 eV. So the hole adds (-948.417) − (-818.329) + (-515.639) + 0.503 = -645.224 eV to the level's depth.

A hole in Sr1's 3d shell, on a 2×2×2 mesh. The settings with the hole are below, and then the last cycles without it and with it.

```
ENCUT = 450
LREAL = Auto
NBANDS = 239
ISMEAR = 0
SIGMA = 0.03
METAGGA = R2SCAN
ICORELEVEL = 2
CLNT = 2
CLN = 3
CLL = 2
CLZ = 1
NELECT = 460.0

       N       E                     dE             d eps       ncg     rms          rms(c)
DAV:   6    -0.823074643737E+03    0.55772E-04   -0.10182E-03  2480   0.104E-01    0.835E-02
DAV:   7    -0.823074702314E+03   -0.58577E-04   -0.34714E-04  1792   0.505E-02
   1 F= -.82307470E+03 E0= -.82307470E+03  d E =-.107203E-13
the core state eigenenergies are
  41-  1s -16009.6825  2s  -2176.5699  2p  -1937.7670  3s   -336.0358  3p   -257.6872
       3d   -127.9444

       N       E                     dE             d eps       ncg     rms          rms(c)
DAV:  13    -0.949283129848E+03    0.39660E-04   -0.16549E-03  2128   0.964E-02    0.133E-01
DAV:  14    -0.949283120269E+03    0.95787E-05   -0.21923E-04  1648   0.370E-02
   1 F= -.94928312E+03 E0= -.94928312E+03  d E =-.521503E-37
```

VASP's list of core levels for the supercell without the hole has it at -127.9444 eV. So the hole adds (-949.283) − (-823.075) + (-127.944) + 0.503 = -253.650 eV to the level's depth.

A hole in Mo1's 3d shell, on a 2×2×2 mesh. The settings with the hole are below, and then the last cycles without it and with it.

```
ENCUT = 450
LREAL = Auto
NBANDS = 240
ISMEAR = 0
SIGMA = 0.03
NELECT = 462.0
METAGGA = R2SCAN
ICORELEVEL = 2
CLNT = 3
CLN = 3
CLL = 2
CLZ = 1

       N       E                     dE             d eps       ncg     rms          rms(c)
DAV:   6    -0.819120836180E+03   -0.51366E-03   -0.46807E-03  2624   0.172E-01    0.131E-01
DAV:   7    -0.819120860300E+03   -0.24120E-04   -0.56821E-04  2264   0.883E-02
   1 F= -.81912086E+03 E0= -.81912086E+03  d E =-.513403E-19
the core state eigenenergies are
  51-  1s -19911.2489  2s  -2829.4719  2p  -2534.4911  3s   -487.6471  3p   -389.6971
       3d   -230.1152

       N       E                     dE             d eps       ncg     rms          rms(c)
DAV:  11    -0.105313317189E+04   -0.44486E-04   -0.12523E-03  2152   0.948E-02    0.107E-01
DAV:  12    -0.105313322858E+04   -0.56685E-04   -0.31102E-04  1688   0.503E-02
   1 F= -.10531332E+04 E0= -.10531332E+04  d E =-.385705E-11
```

VASP's list of core levels for the supercell without the hole has it at -230.1152 eV. So the hole adds (-1053.133) − (-819.121) + (-230.115) + 0.503 = -463.625 eV to the level's depth.

| Site | Depth (eV) | Hole taken from | What it adds (eV) | Sum (eV) |
| --- | --- | --- | --- | --- |
| O1 | 516.768 | O1 | -645.224 | -128.456 |
| Sr1 | 129.259 | Sr1 | -253.650 | -124.391 |
| Mo1 | 231.372 | Mo1 | -463.625 | -232.252 |

### MoO3, a competing phase

Within 0.02 Å its space group is P21/c, and its cell of 16 atoms has these vectors in Å, which fix x, y and z: a₁ = (0.0000, -5.0075, 0.0000); a₂ = (-5.2425, 0.0000, 0.0266); a₃ = (0.3426, 0.0000, -7.6900). Each atom's number in VASP's tables for this cell (a supercell has its own), its site and its fractional coordinates are:

(This output is printed above, under “NMR shieldings of Sr3Sn2Mo7O28, polymorph F1”.)

(This table is printed above, under “NMR shieldings of Sr3Sn2Mo7O28, polymorph F1”.)

The ground state in r²SCAN, on a 5×5×3 mesh, where the highest filled level is at 2.5670 and the lowest empty one at 4.8480 eV. Its core levels, by atom, are:

```
       N       E                     dE             d eps       ncg     rms          rms(c)
DAV:  10    -0.212913561675E+03   -0.31821E-06   -0.11512E-06  2496   0.695E-03
   1 F= -.21291356E+03 E0= -.21291356E+03  d E =-.347556E-46

the core state eigenenergies are
   1-  1s   -514.6858
   2-  1s   -514.9452
   3-  1s   -514.6858
   4-  1s   -514.7657
   5-  1s   -514.9452
   6-  1s   -514.7657
   7-  1s   -514.6858
   8-  1s   -514.7657
   9-  1s   -514.7657
  10-  1s   -514.6858
  11-  1s   -514.9452
  12-  1s   -514.9452
  13-  1s -19910.9162  2s  -2829.1586  2p  -2534.1799  3s   -487.2616  3p   -389.3118
       3d   -229.7369
  14-  1s -19910.9162  2s  -2829.1586  2p  -2534.1799  3s   -487.2616  3p   -389.3118
       3d   -229.7369
  15-  1s -19910.9162  2s  -2829.1586  2p  -2534.1799  3s   -487.2616  3p   -389.3118
       3d   -229.7369
  16-  1s -19910.9162  2s  -2829.1586  2p  -2534.1799  3s   -487.2616  3p   -389.3118
       3d   -229.7369
```

The ground state in LAK, on a 5×5×3 mesh, where the highest filled level is at 2.6806 and the lowest empty one at 5.0454 eV. Its core levels, by atom, are:

```
       N       E                     dE             d eps       ncg     rms          rms(c)
DAV:   8    -0.321570867383E+02    0.10313E-05   -0.80054E-06  3176   0.288E-02
   1 F= -.32157087E+02 E0= -.32157087E+02  d E =-.795095E-57

the core state eigenenergies are
   1-  1s   -515.2376
   2-  1s   -515.5445
   3-  1s   -515.2376
   4-  1s   -515.3251
   5-  1s   -515.5445
   6-  1s   -515.3251
   7-  1s   -515.2376
   8-  1s   -515.3251
   9-  1s   -515.3251
  10-  1s   -515.2376
  11-  1s   -515.5445
  12-  1s   -515.5445
  13-  1s -19929.8110  2s  -2839.3667  2p  -2545.3819  3s   -491.7731  3p   -393.6954
       3d   -233.9246
  14-  1s -19929.8110  2s  -2839.3667  2p  -2545.3819  3s   -491.7731  3p   -393.6954
       3d   -233.9246
  15-  1s -19929.8110  2s  -2839.3667  2p  -2545.3819  3s   -491.7731  3p   -393.6954
       3d   -233.9246
  16-  1s -19929.8110  2s  -2839.3667  2p  -2545.3819  3s   -491.7731  3p   -393.6954
       3d   -233.9246
```

A level's depth is the highest filled level less its own energy:

| Site | Shell | Depth in r²SCAN (eV) | Depth in LAK (eV) |
| --- | --- | --- | --- |
| O1 | 1s | 517.253 | 517.918 |
| O2 | 1s | 517.512 | 518.225 |
| O3 | 1s | 517.333 | 518.006 |
| Mo1 | 3d | 232.304 | 236.605 |

Its holes are made in a supercell of 64 atoms, in which a hole's images lie at least 10.0 Å away. The electron leaves the cell, whose charge a uniform background cancels.

The charge's images are screened by the electrons' permittivity, which r²SCAN gives, for independent particles and at zero frequency, as:

```
  frequency dependent      REAL DIELECTRIC FUNCTION (independent particle, no local field effects) density-density
     E(ev)        X           Y           Z          XY          YZ          ZX
  --------------------------------------------------------------------------------------------------------------
    0.000000    7.392467    6.628217    5.921331    0.000000    0.000000   -0.236781
```

With it, Ewald's sum for a point charge in this supercell gives 0.337 eV, which the images have taken off the hole's energy and is added back.

A hole in O1's 1s shell, on a 2×2×2 mesh. The settings with the hole are below, and then the last cycles without it and with it.

```
ENCUT = 450
LREAL = Auto
NBANDS = 250
ISMEAR = 0
SIGMA = 0.03
METAGGA = R2SCAN
ICORELEVEL = 2
CLNT = 1
CLN = 1
CLL = 0
CLZ = 1
NELECT = 480.0

       N       E                     dE             d eps       ncg     rms          rms(c)
DAV:   8    -0.838080133772E+03   -0.11753E-04   -0.73164E-04  4574   0.697E-02    0.371E-02
DAV:   9    -0.838080142487E+03   -0.87152E-05   -0.10720E-04  2240   0.339E-02
   1 F= -.83808014E+03 E0= -.83808014E+03  d E =-.117551E-20
the core state eigenenergies are
   1-  1s   -515.5577

       N       E                     dE             d eps       ncg     rms          rms(c)
DAV:  12    -0.968609583240E+03   -0.34459E-03   -0.10411E-03  4736   0.897E-02    0.656E-02
DAV:  13    -0.968609624905E+03   -0.41666E-04   -0.15022E-04  2480   0.495E-02
   1 F= -.96860962E+03 E0= -.96860962E+03  d E =-.593849E-26
```

VASP's list of core levels for the supercell without the hole has it at -515.5577 eV. So the hole adds (-968.610) − (-838.080) + (-515.558) + 0.337 = -645.750 eV to the level's depth.

A hole in O2's 1s shell, on a 2×2×2 mesh. The settings with the hole are below, and then the last cycles without it and with it.

```
ENCUT = 450
LREAL = Auto
NBANDS = 250
ISMEAR = 0
SIGMA = 0.03
METAGGA = R2SCAN
ICORELEVEL = 2
CLNT = 1
CLN = 1
CLL = 0
CLZ = 1
NELECT = 480.0

       N       E                     dE             d eps       ncg     rms          rms(c)
DAV:   8    -0.838089627823E+03   -0.23279E-05   -0.75205E-04  4160   0.675E-02    0.377E-02
DAV:   9    -0.838089635754E+03   -0.79315E-05   -0.11409E-04  2240   0.347E-02
   1 F= -.83808964E+03 E0= -.83808964E+03  d E =-.118141E-20
the core state eigenenergies are
   1-  1s   -515.8003

       N       E                     dE             d eps       ncg     rms          rms(c)
DAV:  13    -0.968407837392E+03    0.41349E-04   -0.18738E-03  4928   0.106E-01    0.813E-02
DAV:  14    -0.968407798247E+03    0.39145E-04   -0.55418E-04  4288   0.694E-02
   1 F= -.96840780E+03 E0= -.96840780E+03  d E =-.267415E-24
```

VASP's list of core levels for the supercell without the hole has it at -515.8003 eV. So the hole adds (-968.408) − (-838.090) + (-515.800) + 0.337 = -645.781 eV to the level's depth.

A hole in Mo1's 3d shell, on a 2×2×2 mesh. The settings with the hole are below, and then the last cycles without it and with it.

```
ENCUT = 450
LREAL = Auto
NBANDS = 251
ISMEAR = 0
SIGMA = 0.03
NELECT = 482.0
METAGGA = R2SCAN
ICORELEVEL = 2
CLNT = 2
CLN = 3
CLL = 2
CLZ = 1

       N       E                     dE             d eps       ncg     rms          rms(c)
DAV:   7    -0.838886173555E+03   -0.45543E-05   -0.14565E-03  5472   0.117E-01    0.668E-02
DAV:   8    -0.838886172052E+03    0.15030E-05   -0.24610E-04  3304   0.651E-02
   1 F= -.83888617E+03 E0= -.83888617E+03  d E =-.534262E-17
the core state eigenenergies are
  49-  1s -19911.6285  2s  -2829.8776  2p  -2534.8978  3s   -487.9945  3p   -390.0447
       3d   -230.4691

       N       E                     dE             d eps       ncg     rms          rms(c)
DAV:  15    -0.107294076669E+04    0.13193E-03   -0.52898E-04  4184   0.728E-02    0.674E-02
DAV:  16    -0.107294075117E+04    0.15513E-04   -0.53624E-04  4152   0.596E-02
   1 F= -.10729408E+04 E0= -.10729408E+04  d E =-.739934E-58
```

VASP's list of core levels for the supercell without the hole has it at -230.4691 eV. So the hole adds (-1072.941) − (-838.886) + (-230.469) + 0.337 = -464.186 eV to the level's depth.

| Site | Depth (eV) | Hole taken from | What it adds (eV) | Sum (eV) |
| --- | --- | --- | --- | --- |
| O1 | 517.253 | O1 | -645.750 | -128.497 |
| O2 | 517.512 | O2 | -645.781 | -128.269 |
| O3 | 517.333 | O1 | -645.750 | -128.417 |
| Mo1 | 232.304 | Mo1 | -464.186 | -231.883 |

### SnO2, a competing phase

Within 0.02 Å its space group is P42/mnm, and its cell of 6 atoms has these vectors in Å, which fix x, y and z: a₁ = (0.0000, 0.0000, 3.2006); a₂ = (4.7473, 0.0000, 0.0000); a₃ = (0.0000, 4.7473, 0.0000). Each atom's number in VASP's tables for this cell (a supercell has its own), its site and its fractional coordinates are:

```
  1 O1    0.50000 0.69419 0.30580
  2 O1    0.50000 0.30580 0.69419
  3 O1    0.00000 0.80580 0.80580
  4 O1    0.00000 0.19419 0.19419
  5 Sn1   0.50000 0.00000 0.00000
  6 Sn1   0.00000 0.50000 0.50000
```

| Site | Atoms in the cell | Neighbours (within 1.2 times either atom's nearest, as they are or scaled by covalent radii, with no atom but hydrogen between; a cation among anions lists only those) |
| --- | --- | --- |
| O1 | 4 | 3 Sn at 2.05–2.06 Å |
| Sn1 | 2 | 6 O at 2.05–2.06 Å |

The ground state in r²SCAN, on a 7×5×5 mesh, where the highest filled level is at 4.4780 and the lowest empty one at 6.2812 eV. Its core levels, by atom, are:

```
       N       E                     dE             d eps       ncg     rms          rms(c)
DAV:   8    -0.847729735297E+02   -0.12550E-06   -0.64000E-06  2200   0.437E-02
   1 F= -.84772974E+02 E0= -.84772974E+02  d E =-.277222E-34

the core state eigenenergies are
   1-  1s   -512.6755
   2-  1s   -512.6755
   3-  1s   -512.6755
   4-  1s   -512.6755
   5-  1s -29114.7577  2s  -4411.3540  2p  -3965.1627  3s   -853.6451  3p   -706.6200
       3d   -480.3378  4s   -131.0581  4p    -86.1565
   6-  1s -29114.7577  2s  -4411.3540  2p  -3965.1627  3s   -853.6451  3p   -706.6200
       3d   -480.3378  4s   -131.0581  4p    -86.1565
```

The ground state in LAK, on a 7×5×5 mesh, where the highest filled level is at 4.6723 and the lowest empty one at 6.7359 eV. Its core levels, by atom, are:

```
       N       E                     dE             d eps       ncg     rms          rms(c)
DAV:  11     0.255728966566E+02   -0.28711E-07   -0.31108E-07  1336   0.142E-02
   1 F= 0.25572897E+02 E0= 0.25572897E+02  d E =-.430534E-15

the core state eigenenergies are
   1-  1s   -513.0755
   2-  1s   -513.0755
   3-  1s   -513.0755
   4-  1s   -513.0755
   5-  1s -29136.6320  2s  -4423.3648  2p  -3978.2056  3s   -858.1597  3p   -711.2211
       3d   -485.4291  4s   -132.9595  4p    -87.9448
   6-  1s -29136.6320  2s  -4423.3648  2p  -3978.2056  3s   -858.1597  3p   -711.2211
       3d   -485.4291  4s   -132.9595  4p    -87.9448
```

A level's depth is the highest filled level less its own energy:

| Site | Shell | Depth in r²SCAN (eV) | Depth in LAK (eV) |
| --- | --- | --- | --- |
| O1 | 1s | 517.154 | 517.748 |
| Sn1 | 3d | 484.816 | 490.101 |

Its holes are made in a supercell of 48 atoms, in which a hole's images lie at least 9.3 Å away. The electron leaves the cell, whose charge a uniform background cancels.

The charge's images are screened by the electrons' permittivity, which r²SCAN gives, for independent particles and at zero frequency, as:

```
  frequency dependent      REAL DIELECTRIC FUNCTION (independent particle, no local field effects) density-density
     E(ev)        X           Y           Z          XY          YZ          ZX
  --------------------------------------------------------------------------------------------------------------
    0.000000    3.744798    3.744798    4.075972   -0.000000    0.000000    0.000000
```

With it, Ewald's sum for a point charge in this supercell gives 0.648 eV, which the images have taken off the hole's energy and is added back.

A hole in O1's 1s shell, on a 3×3×3 mesh. The settings with the hole are below, and then the last cycles without it and with it.

```
ENCUT = 450
LREAL = Auto
NBANDS = 136
ISMEAR = 0
SIGMA = 0.03
METAGGA = R2SCAN
ICORELEVEL = 2
CLNT = 1
CLN = 1
CLL = 0
CLZ = 1
NELECT = 256.0

       N       E                     dE             d eps       ncg     rms          rms(c)
DAV:  11    -0.679902450367E+03    0.21249E-03   -0.13137E-03  3080   0.194E-01    0.108E-02
DAV:  12    -0.679902452783E+03   -0.24163E-05   -0.53820E-05  1400   0.286E-02
   1 F= -.67990245E+03 E0= -.67990245E+03  d E =-.173007E-11
the core state eigenenergies are
   1-  1s   -513.5954

       N       E                     dE             d eps       ncg     rms          rms(c)
DAV:  12    -0.811839360725E+03    0.80077E-04   -0.75419E-04  2192   0.108E-01    0.377E-02
DAV:  13    -0.811839379749E+03   -0.19024E-04   -0.17438E-04  1648   0.486E-02
   1 F= -.81183938E+03 E0= -.81183938E+03  d E =-.466606E-18
```

VASP's list of core levels for the supercell without the hole has it at -513.5954 eV. So the hole adds (-811.839) − (-679.902) + (-513.595) + 0.648 = -644.884 eV to the level's depth.

A hole in Sn1's 3d shell, on a 3×3×3 mesh. The settings with the hole are below, and then the last cycles without it and with it.

```
ENCUT = 450
LREAL = Auto
NBANDS = 141
ISMEAR = 0
SIGMA = 0.03
NELECT = 266.0
METAGGA = R2SCAN
ICORELEVEL = 2
CLNT = 2
CLN = 3
CLL = 2
CLZ = 1

       N       E                     dE             d eps       ncg     rms          rms(c)
DAV:   7    -0.679794692508E+03    0.93705E-03   -0.43972E-03  3628   0.328E-01    0.866E-02
DAV:   8    -0.679794701599E+03   -0.90912E-05   -0.25701E-04  2520   0.817E-02
   1 F= -.67979470E+03 E0= -.67979470E+03  d E =-.750879E-12
the core state eigenenergies are
  33-  1s -29115.5546  2s  -4412.1509  2p  -3965.9596  3s   -854.4423  3p   -707.4172
       3d   -481.1350  4s   -131.8557  4p    -86.9540

       N       E                     dE             d eps       ncg     rms          rms(c)
DAV:  14    -0.932374911853E+03    0.73269E-04   -0.24631E-04  2516   0.587E-02    0.880E-02
DAV:  15    -0.932374882720E+03    0.29132E-04   -0.37459E-05  1446   0.506E-02
   1 F= -.93237488E+03 E0= -.93237488E+03  d E =-.861486E-15
```

VASP's list of core levels for the supercell without the hole has it at -481.1350 eV. So the hole adds (-932.375) − (-679.795) + (-481.135) + 0.648 = -733.067 eV to the level's depth.

| Site | Depth (eV) | Hole taken from | What it adds (eV) | Sum (eV) |
| --- | --- | --- | --- | --- |
| O1 | 517.154 | O1 | -644.884 | -127.730 |
| Sn1 | 484.816 | Sn1 | -733.067 | -248.251 |

### Shifts

The mean of O's sums in SrMoO4, weighted by atoms, is -128.456 eV. So O1's line lies at -128.397 − (-128.456) = +0.06 eV from it. The column without the hole is the same difference of the depths alone, and the error bar is how much that changes in LAK.

| Element | Reference | Mean of its sums (eV) |
| --- | --- | --- |
| O | SrMoO4 | -128.456 |
| Sr | SrMoO4 | -124.391 |
| Mo | SrMoO4 | -232.252 |
| Sn | SnO2 | -248.251 |

| Line | Phase | Site | Atoms | Reference | Shift (eV) | That shell's level, without the hole (eV) | Own hole |
| --- | --- | --- | --- | --- | --- | --- | --- |
| O 1s | F1-1 | O1 | 1 | SrMoO4 | +0.06 ± 0.03 | +0.27 | no |
| O 1s | F1-1 | O2 | 1 | SrMoO4 | +0.18 ± 0.02 | +0.47 | no |
| O 1s | F1-1 | O3 | 1 | SrMoO4 | +0.38 ± 0.02 | +0.53 | no |
| O 1s | F1-1 | O4 | 1 | SrMoO4 | +0.63 ± 0.03 | +0.75 | yes |
| O 1s | F1-1 | O5 | 1 | SrMoO4 | +0.00 ± 0.11 | +0.26 | no |
| O 1s | F1-1 | O6 | 1 | SrMoO4 | +0.08 ± 0.04 | +0.37 | no |
| O 1s | F1-1 | O7 | 1 | SrMoO4 | +0.53 ± 0.05 | +0.65 | no |
| O 1s | F1-1 | O8 | 1 | SrMoO4 | +0.49 ± 0.05 | +0.79 | yes |
| O 1s | F1-1 | O9 | 1 | SrMoO4 | +0.34 ± 0.03 | +0.46 | no |
| O 1s | F1-1 | O10 | 1 | SrMoO4 | +0.69 ± 0.01 | +0.95 | no |
| O 1s | F1-1 | O11 | 1 | SrMoO4 | +0.43 ± 0.08 | +0.69 | no |
| O 1s | F1-1 | O12 | 1 | SrMoO4 | +0.21 ± 0.03 | +0.50 | no |
| O 1s | F1-1 | O13 | 1 | SrMoO4 | +0.12 ± 0.09 | +0.38 | no |
| O 1s | F1-1 | O14 | 1 | SrMoO4 | +0.29 ± <0.01 | +0.56 | yes |
| O 1s | F1-1 | O15 | 1 | SrMoO4 | +0.14 ± 0.05 | +0.44 | no |
| O 1s | F1-1 | O16 | 1 | SrMoO4 | -0.14 ± 0.04 | +0.15 | no |
| O 1s | F1-1 | O17 | 1 | SrMoO4 | +0.59 ± <0.01 | +1.04 | yes |
| O 1s | F1-1 | O18 | 1 | SrMoO4 | +0.37 ± 0.06 | +0.82 | no |
| O 1s | F1-1 | O19 | 1 | SrMoO4 | +0.65 ± 0.01 | +0.95 | no |
| O 1s | F1-1 | O20 | 1 | SrMoO4 | +0.08 ± 0.10 | +0.34 | no |
| O 1s | F1-1 | O21 | 1 | SrMoO4 | +0.51 ± 0.05 | +0.63 | no |
| O 1s | F1-1 | O22 | 1 | SrMoO4 | -0.15 ± 0.11 | +0.10 | yes |
| O 1s | F1-1 | O23 | 1 | SrMoO4 | +0.02 ± 0.05 | +0.31 | no |
| O 1s | F1-1 | O24 | 1 | SrMoO4 | -0.11 ± 0.02 | +0.10 | yes |
| O 1s | F1-1 | O25 | 1 | SrMoO4 | +0.52 ± 0.03 | +0.78 | no |
| O 1s | F1-1 | O26 | 1 | SrMoO4 | +0.61 ± 0.01 | +0.76 | yes |
| O 1s | F1-1 | O27 | 1 | SrMoO4 | +0.03 ± 0.05 | +0.32 | yes |
| O 1s | F1-1 | O28 | 1 | SrMoO4 | +0.24 ± 0.01 | +0.50 | no |
| O 1s | MoO3 | O1 | 4 | SrMoO4 | -0.04 ± 0.03 | +0.49 | yes |
| O 1s | MoO3 | O2 | 4 | SrMoO4 | +0.19 ± 0.02 | +0.74 | yes |
| O 1s | MoO3 | O3 | 4 | SrMoO4 | +0.04 ± 0.02 | +0.57 | no |
| O 1s | SnO2 | O1 | 4 | SrMoO4 | +0.73 ± 0.10 | +0.39 | yes |
| Sr 3d | F1-1 | Sr1 | 1 | SrMoO4 | +0.38 ± 0.02 | +0.49 | yes |
| Sr 3d | F1-1 | Sr2 | 1 | SrMoO4 | +0.25 ± 0.03 | +0.35 | yes |
| Sr 3d | F1-1 | Sr3 | 1 | SrMoO4 | +0.61 ± <0.01 | +0.70 | yes |
| Mo 3d | F1-1 | Mo1 | 1 | SrMoO4 | +0.50 ± 0.03 | +1.04 | yes |
| Mo 3d | F1-1 | Mo2 | 1 | SrMoO4 | +0.52 ± 0.03 | +1.08 | yes |
| Mo 3d | F1-1 | Mo3 | 1 | SrMoO4 | +0.56 ± 0.06 | +0.95 | yes |
| Mo 3d | F1-1 | Mo4 | 1 | SrMoO4 | +0.56 ± 0.02 | +0.72 | yes |
| Mo 3d | F1-1 | Mo5 | 1 | SrMoO4 | +0.30 ± 0.05 | +0.59 | yes |
| Mo 3d | F1-1 | Mo6 | 1 | SrMoO4 | +0.59 ± 0.04 | +0.98 | no |
| Mo 3d | F1-1 | Mo7 | 1 | SrMoO4 | +0.43 ± 0.06 | +0.71 | no |
| Mo 3d | MoO3 | Mo1 | 4 | SrMoO4 | +0.37 ± 0.04 | +0.93 | yes |
| Sn 3d | F1-1 | Sn1 | 1 | SnO2 | -0.09 ± 0.02 | +0.25 | no |
| Sn 3d | F1-1 | Sn2 | 1 | SnO2 | -0.11 ± 0.02 | +0.23 | yes |

The spacing of two elements' lines needs no valence top, and no correction for images while both holes stay compact, so its change from a competing phase is the surer mark. Its error bar is how much the same change, taken from the depths alone, differs in LAK.

| Lines | Phase | Competing phase | Difference of the mean sums (eV) | The same in the competing phase (eV) | Change (eV) |
| --- | --- | --- | --- | --- | --- |
| Sr 3d − O 1s | F1-1 | SrMoO4 | 4.199 | 4.065 | +0.13 ± 0.03 |
| Mo 3d − O 1s | F1-1 | SrMoO4 | -103.579 | -103.797 | +0.22 ± 0.06 |
| Mo 3d − O 1s | F1-1 | MoO3 | -103.579 | -103.488 | -0.09 ± 0.01 |
| Sn 3d − O 1s | F1-1 | SnO2 | -120.172 | -120.521 | +0.35 ± 0.06 |
| Mo 3d − Sr 3d | F1-1 | SrMoO4 | -107.778 | -107.862 | +0.08 ± 0.02 |

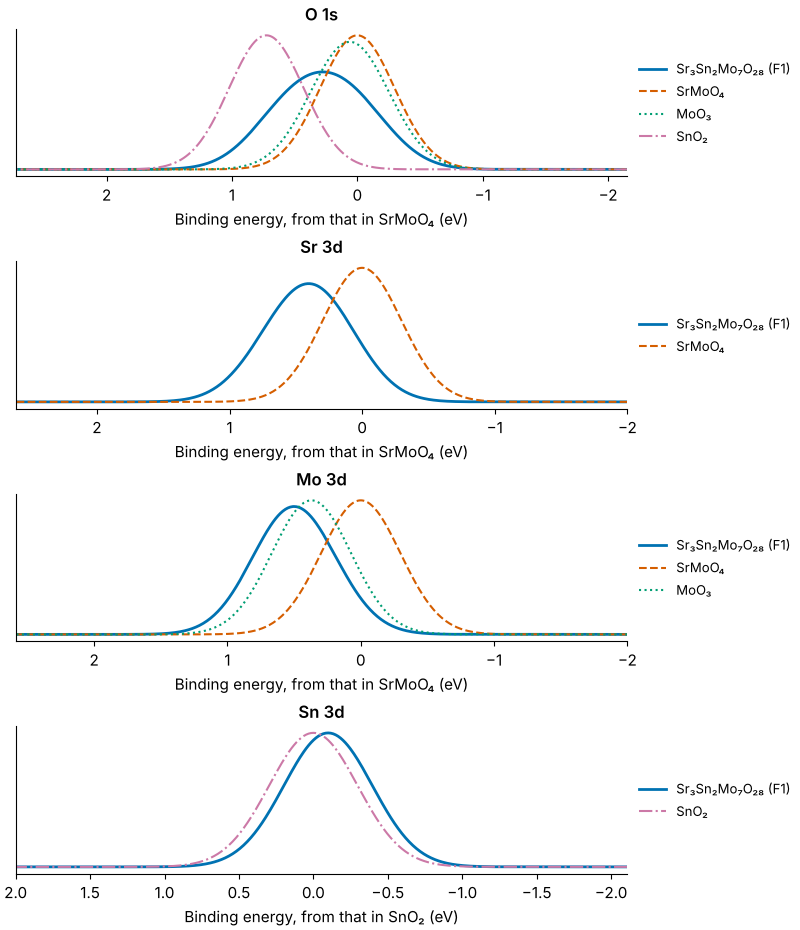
The core-level photoemission lines of Sr3Sn2Mo7O28 (F1) and of its competing phases, with a core hole, in r²SCAN. Each crystal's energies are counted from its own valence top, or Fermi level if it has no gap, so unless both are metals, an offset between two crystals' lines includes the difference between those zeros. Each panel's zero is the mean line of the phase that its axis names. Lines are drawn 0.7 eV wide, without spin–orbit partners or satellites.

### Wall times

Each is the whole time from the start to the converged result. Like runs can differ several times over from one machine to another.

```
VASP, r²SCAN, core levels, Sr3Sn2Mo7O28 (F1-1), 40 atoms, 500 eV, 3×4×3 k-points: 11.2 min on 16 virtual CPU cores (AMD EPYC)
VASP, LAK, core levels, Sr3Sn2Mo7O28 (F1-1), 40 atoms, 500 eV, 3×4×3 k-points: 10.3 min on 16 virtual CPU cores (AMD EPYC)
VASP, r²SCAN, permittivity, Sr3Sn2Mo7O28 (F1-1), 40 atoms, 450 eV, 4×4×3 k-points: 14.9 min on 16 virtual CPU cores (AMD EPYC)
VASP, r²SCAN, ground state, a hole in O4's 1s and its K edge, Sr3Sn2Mo7O28 (F1-1), 80 atoms, 450 eV, 2×2×2 k-points, then 880 bands on 3×3×3: 34.7 min on 16 virtual CPU cores (AMD EPYC)
VASP, r²SCAN, ground state, a hole in O8's 1s and its K edge, Sr3Sn2Mo7O28 (F1-1), 80 atoms, 450 eV, 2×2×2 k-points, then 880 bands on 3×3×3: 34.4 min on 16 virtual CPU cores (AMD EPYC)
VASP, r²SCAN, ground state, a hole in O14's 1s and its K edge, Sr3Sn2Mo7O28 (F1-1), 80 atoms, 450 eV, 2×2×2 k-points, then 880 bands on 3×3×3: 30.4 min on 16 virtual CPU cores (AMD EPYC)
VASP, r²SCAN, ground state, a hole in O17's 1s and its K edge, Sr3Sn2Mo7O28 (F1-1), 80 atoms, 450 eV, 2×2×2 k-points, then 880 bands on 3×3×3: 34.9 min on 16 virtual CPU cores (AMD EPYC)
VASP, r²SCAN, ground state, a hole in O22's 1s and its K edge, Sr3Sn2Mo7O28 (F1-1), 80 atoms, 450 eV, 2×2×2 k-points, then 880 bands on 3×3×3: 28.0 min on 16 virtual CPU cores (Intel(R) Xeon(R) Processor)
VASP, r²SCAN, ground state, a hole in O24's 1s and its K edge, Sr3Sn2Mo7O28 (F1-1), 80 atoms, 450 eV, 2×2×2 k-points, then 880 bands on 3×3×3: 28.4 min on 16 virtual CPU cores (AMD EPYC)
VASP, r²SCAN, ground state, a hole in O26's 1s and its K edge, Sr3Sn2Mo7O28 (F1-1), 80 atoms, 450 eV, 2×2×2 k-points, then 880 bands on 3×3×3: 31.7 min on 16 virtual CPU cores (Intel(R) Xeon(R) Processor @ 2.80GHz)
VASP, r²SCAN, ground state, a hole in O27's 1s and its K edge, Sr3Sn2Mo7O28 (F1-1), 80 atoms, 450 eV, 2×2×2 k-points, then 880 bands on 3×3×3: 36.3 min on 16 virtual CPU cores (Intel(R) Xeon(R) Processor @ 2.80GHz)
VASP, r²SCAN, ground state and a hole in Sr1's 3d, Sr3Sn2Mo7O28 (F1-1), 80 atoms, 450 eV, 2×2×2 k-points: 10.9 min on 16 virtual CPU cores (Intel(R) Xeon(R) Processor)
VASP, r²SCAN, ground state and a hole in Sr2's 3d, Sr3Sn2Mo7O28 (F1-1), 80 atoms, 450 eV, 2×2×2 k-points: 12.6 min on 16 virtual CPU cores (AMD EPYC)
VASP, r²SCAN, ground state and a hole in Sr3's 3d, Sr3Sn2Mo7O28 (F1-1), 80 atoms, 450 eV, 2×2×2 k-points: 12.7 min on 16 virtual CPU cores (AMD EPYC)
VASP, r²SCAN, ground state and a hole in Mo1's 3d, Sr3Sn2Mo7O28 (F1-1), 80 atoms, 450 eV, 2×2×2 k-points: 12.1 min on 16 virtual CPU cores (AMD EPYC)
VASP, r²SCAN, ground state and a hole in Mo2's 3d, Sr3Sn2Mo7O28 (F1-1), 80 atoms, 450 eV, 2×2×2 k-points: 15.3 min on 16 virtual CPU cores (AMD EPYC)
VASP, r²SCAN, ground state and a hole in Mo3's 3d, Sr3Sn2Mo7O28 (F1-1), 80 atoms, 450 eV, 2×2×2 k-points: 12.9 min on 16 virtual CPU cores (AMD EPYC)
VASP, r²SCAN, ground state and a hole in Mo4's 3d, Sr3Sn2Mo7O28 (F1-1), 80 atoms, 450 eV, 2×2×2 k-points: 13.9 min on 16 virtual CPU cores (AMD EPYC)
VASP, r²SCAN, ground state and a hole in Mo5's 3d, Sr3Sn2Mo7O28 (F1-1), 80 atoms, 450 eV, 2×2×2 k-points: 17.1 min on 16 virtual CPU cores (AMD EPYC)
VASP, r²SCAN, ground state and a hole in Sn2's 3d, Sr3Sn2Mo7O28 (F1-1), 80 atoms, 450 eV, 2×2×2 k-points: 11.2 min on 16 virtual CPU cores (Intel(R) Xeon(R) Processor)
VASP, r²SCAN, core levels, SrMoO4, 12 atoms, 500 eV, 5×5×4 k-points: 1.2 min on 16 virtual CPU cores (Intel(R) Xeon(R) Processor)
VASP, LAK, core levels, SrMoO4, 12 atoms, 500 eV, 5×5×4 k-points: 1.8 min on 16 virtual CPU cores (AMD EPYC)
VASP, r²SCAN, permittivity, SrMoO4, 12 atoms, 450 eV, 4×4×4 k-points: 1.3 min on 16 virtual CPU cores (Intel(R) Xeon(R) Processor)
VASP, r²SCAN, ground state, a hole in O1's 1s and its K edge, SrMoO4, 60 atoms, 450 eV, 2×2×2 k-points, then 720 bands on 3×3×3: 22.2 min on 16 virtual CPU cores (Intel(R) Xeon(R) Processor @ 2.80GHz)
VASP, r²SCAN, ground state and a hole in Sr1's 3d, SrMoO4, 60 atoms, 450 eV, 2×2×2 k-points: 5.4 min on 16 virtual CPU cores (AMD EPYC)
VASP, r²SCAN, ground state and a hole in Mo1's 3d, SrMoO4, 60 atoms, 450 eV, 2×2×2 k-points: 5.3 min on 16 virtual CPU cores (AMD EPYC)
VASP, r²SCAN, core levels, MoO3, 16 atoms, 500 eV, 5×5×3 k-points: 2.0 min on 16 virtual CPU cores (AMD EPYC)
VASP, LAK, core levels, MoO3, 16 atoms, 500 eV, 5×5×3 k-points: 2.0 min on 16 virtual CPU cores (Intel(R) Xeon(R) Processor @ 2.80GHz)
VASP, r²SCAN, permittivity, MoO3, 16 atoms, 450 eV, 6×5×4 k-points: 3.0 min on 16 virtual CPU cores (Intel(R) Xeon(R) Processor)
VASP, r²SCAN, ground state, a hole in O1's 1s and its K edge, MoO3, 64 atoms, 450 eV, 2×2×2 k-points, then 704 bands on 3×4×3: 44.8 min on 16 virtual CPU cores (Intel(R) Xeon(R) Processor)
VASP, r²SCAN, ground state, a hole in O2's 1s and its K edge, MoO3, 64 atoms, 450 eV, 2×2×2 k-points, then 704 bands on 3×4×3: 46.9 min on 16 virtual CPU cores (Intel(R) Xeon(R) Processor)
VASP, r²SCAN, ground state and a hole in Mo1's 3d, MoO3, 64 atoms, 450 eV, 2×2×2 k-points: 10.6 min on 16 virtual CPU cores (AMD EPYC)
VASP, r²SCAN, core levels, SnO2, 6 atoms, 500 eV, 7×5×5 k-points: 0.70 min on 16 virtual CPU cores (Intel(R) Xeon(R) Processor)
VASP, LAK, core levels, SnO2, 6 atoms, 500 eV, 7×5×5 k-points: 0.50 min on 16 virtual CPU cores (AMD EPYC)
VASP, r²SCAN, permittivity, SnO2, 6 atoms, 450 eV, 9×6×6 k-points: 0.53 min on 16 virtual CPU cores (AMD EPYC)
VASP, r²SCAN, ground state, a hole in O1's 1s and its K edge, SnO2, 48 atoms, 450 eV, 3×3×3 k-points, then 464 bands on 4×4×4: 14.3 min on 16 virtual CPU cores (Intel(R) Xeon(R) Processor @ 2.80GHz)
VASP, r²SCAN, ground state and a hole in Sn1's 3d, SnO2, 48 atoms, 450 eV, 3×3×3 k-points: 7.0 min on 16 virtual CPU cores (AMD EPYC)
```

## Valence photoemission of Sr3Sn2Mo7O28, polymorph F1

An X-ray ejects a valence electron from close to a nucleus, where its orbital is much as in the free atom. So the spectrum is the density of filled states, with each element's s, p, d and f parts weighted by that atomic shell's cross-section: I(E) = Σ (σ/s) × D(E), with s the share that is explained below. The weights fall at different rates as the photons harden, so two photon energies tell the orbitals apart.

The states are from r²SCAN, at a cutoff of 500 eV, on the structure that r²SCAN+rVV10 relaxed, and are repeated in LAK, a meta-GGA of another design, for an error bar. Their energies are Kohn–Sham levels, which put localised bands at too small a binding energy. Spin–orbit splitting, satellites, lifetimes and the angle of emission are left out. Spectra are broadened to 0.6 eV at half height.

A cross-section is for a whole electron, while D(E) counts only the part of each state that lies inside the atoms' spheres. So each cross-section is divided by the share of the free atom's orbital that lies inside the same sphere. That is rough where the share is small, as for a cation's empty outer shells.

Nothing bound by more than 34 eV is shown.

Ordering of polymorph F1: F1-1, P1, 40 atoms, standing for orderings with 83% of the polymorph's weight at 300 K.

For reference, SrMoO4, MoO3 and SnO2 are relaxed in the same way and put through the same calculation. They made up the lowest mixture of competing phases at 0 K in the learned potential of the structure search. DFT may favour another mixture, so a sample that split could hold other phases, with other spectra.

The cross-sections are calculated for free atoms in their ground configurations, in the Hartree–Fock–Slater model, without relativity. For each electron of a shell l they are σ = (4π²αω/3)[l R(l − 1)² + (l + 1) R(l + 1)²]/(2l + 1), with R the radial dipole integral to the continuum. Each orbital is given the cross-section of the element's outermost shell of that kind. Where the filled s or p shell beneath is in the valence too, states within 6 eV of that deep band's peak are given the deep shell's cross-section instead. A d or f part with no such shell in the valence is mostly the neighbours' tails, and gets no weight.

| Shell | Level in the free atom (eV) | Barns per electron at 1.5 keV | Barns per electron at 6 keV | Radius set for the sphere (Å) | Share inside it |
| --- | --- | --- | --- | --- | --- |
| O 2s | -29.2 | 934 | 18.3 | 0.85 | 0.85 |
| O 2p | -14.2 | 63.5 | 0.31 | 0.85 | 0.778 |
| Sr 5s | -5.0 | 171 | 10.7 | 1.45 | 0.14 |
| Sr 4s | -45.0 | 1970 | 124 | 1.45 | 0.99 |
| Sr 5p | -2.9 | 72.1 | 2.2 | 1.45 | 0.0359 |
| Sr 4p | -27.7 | 1700 | 52.2 | 1.45 | 0.968 |
| Sr 4d | -4.0 | 280 | 2.1 | 1.45 | 0.616 |
| Mo 5s | -5.7 | 219 | 14.3 | 1.45 | 0.252 |
| Mo 5p | -3.1 | 79.4 | 2.8 | 1.45 | 0.0633 |
| Mo 4d | -7.2 | 862 | 7.92 | 1.45 | 0.874 |
| Sn 5s | -12.5 | 621 | 42.6 | 1.39 | 0.665 |
| Sn 5p | -6.0 | 393 | 17.3 | 1.39 | 0.398 |
| Sn 4d | -34.4 | 3640 | 48 | 1.39 | 0.995 |

### Sr3Sn2Mo7O28, polymorph F1, ordering F1-1

In r²SCAN, on a 4×4×3 mesh, the highest filled level is at 3.4277 eV. The settings and the last cycles are below, and then, as a sample of VASP's projections, those of the highest filled band at the first k-point. The atoms are 28 O, 3 Sr, 7 Mo, 2 Sn, in that order.

```
ENCUT = 500
ISMEAR = 0
SIGMA = 0.03
METAGGA = R2SCAN
LORBIT = 1
RWIGS = 0.85 1.45 1.45 1.39

       N       E                     dE             d eps       ncg     rms          rms(c)
DAV:   6    -0.557530046082E+03   -0.98441E-04   -0.23159E-03 19880   0.266E-01    0.269E-01
DAV:   7    -0.557530049209E+03   -0.31274E-05   -0.33193E-04 13440   0.141E-01
   1 F= -.55753005E+03 E0= -.55753005E+03  d E =-.393155E-13

band   162 # energy    3.42511365 # occ.  2.00000000
ion      s     py     pz     px    dxy    dyz    dz2    dxz  x2-y2  fy3x2   fxyz   fyz2    fz3   fxz2   fzx2    fx3    tot
    1  0.000  0.000  0.009  0.001  0.000  0.000  0.000  0.000  0.000  0.000  0.000  0.000  0.000  0.000  0.000  0.000  0.010
    2  0.000  0.029  0.014  0.001  0.000  0.000  0.000  0.000  0.000  0.000  0.000  0.000  0.000  0.000  0.000  0.000  0.045
    3  0.000  0.005  0.024  0.034  0.000  0.000  0.000  0.000  0.000  0.000  0.000  0.000  0.000  0.000  0.000  0.000  0.063
    4  0.000  0.000  0.006  0.001  0.000  0.000  0.000  0.000  0.000  0.000  0.000  0.000  0.000  0.000  0.000  0.000  0.008
    5  0.000  0.013  0.000  0.003  0.000  0.000  0.000  0.000  0.000  0.000  0.000  0.000  0.000  0.000  0.000  0.000  0.016
    6  0.000  0.032  0.002  0.001  0.000  0.000  0.000  0.000  0.000  0.000  0.000  0.000  0.000  0.000  0.000  0.000  0.035
    7  0.000  0.001  0.004  0.016  0.000  0.000  0.000  0.000  0.000  0.000  0.000  0.000  0.000  0.000  0.000  0.000  0.021
    8  0.000  0.001  0.002  0.019  0.000  0.000  0.000  0.000  0.000  0.000  0.000  0.000  0.000  0.000  0.000  0.000  0.023
    9  0.000  0.000  0.001  0.003  0.000  0.000  0.000  0.000  0.000  0.000  0.000  0.000  0.000  0.000  0.000  0.000  0.004
   10  0.000  0.001  0.000  0.001  0.000  0.000  0.000  0.000  0.000  0.000  0.000  0.000  0.000  0.000  0.000  0.000  0.002
   11  0.000  0.026  0.005  0.000  0.000  0.000  0.000  0.000  0.000  0.000  0.000  0.000  0.000  0.000  0.000  0.000  0.031
   12  0.000  0.001  0.001  0.010  0.000  0.000  0.000  0.000  0.000  0.000  0.000  0.000  0.000  0.000  0.000  0.000  0.012
   13  0.000  0.001  0.007  0.031  0.000  0.000  0.000  0.000  0.000  0.000  0.000  0.000  0.000  0.000  0.000  0.000  0.039
   14  0.000  0.000  0.001  0.011  0.000  0.000  0.000  0.000  0.000  0.000  0.000  0.000  0.000  0.000  0.000  0.000  0.013
   15  0.000  0.000  0.000  0.004  0.000  0.000  0.000  0.000  0.000  0.000  0.000  0.000  0.000  0.000  0.000  0.000  0.004
   16  0.000  0.003  0.010  0.000  0.000  0.000  0.000  0.000  0.000  0.000  0.000  0.000  0.000  0.000  0.000  0.000  0.013
   17  0.000  0.000  0.001  0.012  0.000  0.000  0.000  0.000  0.000  0.000  0.000  0.000  0.000  0.000  0.000  0.000  0.013
   18  0.000  0.001  0.000  0.000  0.000  0.000  0.000  0.000  0.000  0.000  0.000  0.000  0.000  0.000  0.000  0.000  0.001
   19  0.000  0.014  0.005  0.000  0.000  0.000  0.000  0.000  0.000  0.000  0.000  0.000  0.000  0.000  0.000  0.000  0.019
   20  0.000  0.063  0.016  0.000  0.000  0.000  0.000  0.000  0.000  0.000  0.000  0.000  0.000  0.000  0.000  0.000  0.079
   21  0.000  0.025  0.008  0.002  0.000  0.000  0.000  0.000  0.000  0.000  0.000  0.000  0.000  0.000  0.000  0.000  0.036
   22  0.000  0.003  0.039  0.142  0.000  0.000  0.000  0.000  0.000  0.000  0.000  0.000  0.000  0.000  0.000  0.000  0.184
   23  0.000  0.001  0.000  0.003  0.000  0.000  0.000  0.000  0.000  0.000  0.000  0.000  0.000  0.000  0.000  0.000  0.004
   24  0.000  0.004  0.000  0.003  0.000  0.000  0.000  0.000  0.000  0.000  0.000  0.000  0.000  0.000  0.000  0.000  0.008
   25  0.000  0.019  0.000  0.000  0.000  0.000  0.000  0.000  0.000  0.000  0.000  0.000  0.000  0.000  0.000  0.000  0.019
   26  0.000  0.000  0.000  0.002  0.000  0.000  0.000  0.000  0.000  0.000  0.000  0.000  0.000  0.000  0.000  0.000  0.002
   27  0.000  0.000  0.001  0.005  0.000  0.000  0.000  0.000  0.000  0.000  0.000  0.000  0.000  0.000  0.000  0.000  0.007
   28  0.000  0.013  0.006  0.000  0.000  0.000  0.000  0.000  0.000  0.000  0.000  0.000  0.000  0.000  0.000  0.000  0.019
   29  0.000  0.000  0.000  0.000  0.000  0.000  0.000  0.000  0.000  0.000  0.000  0.000  0.000  0.000  0.000  0.000  0.001
   30  0.000  0.000  0.000  0.000  0.000  0.000  0.000  0.000  0.000  0.000  0.000  0.000  0.000  0.000  0.000  0.000  0.000
   31  0.000  0.000  0.000  0.000  0.000  0.000  0.000  0.000  0.000  0.000  0.000  0.000  0.000  0.000  0.000  0.000  0.000
   32  0.000  0.000  0.000  0.000  0.002  0.000  0.000  0.000  0.000  0.000  0.001  0.000  0.000  0.000  0.000  0.000  0.003
   33  0.000  0.000  0.001  0.000  0.001  0.000  0.001  0.000  0.000  0.000  0.000  0.001  0.001  0.000  0.000  0.002  0.008
   34  0.000  0.000  0.000  0.000  0.000  0.000  0.001  0.000  0.000  0.000  0.001  0.000  0.000  0.001  0.000  0.000  0.005
   35  0.000  0.000  0.000  0.000  0.000  0.000  0.001  0.000  0.000  0.000  0.000  0.000  0.000  0.000  0.000  0.000  0.003
   36  0.000  0.000  0.000  0.000  0.000  0.000  0.000  0.000  0.000  0.000  0.000  0.000  0.000  0.000  0.000  0.000  0.002
   37  0.000  0.000  0.000  0.000  0.000  0.000  0.001  0.000  0.000  0.000  0.000  0.001  0.000  0.001  0.000  0.000  0.005
   38  0.000  0.000  0.000  0.000  0.000  0.000  0.000  0.000  0.000  0.000  0.000  0.000  0.000  0.000  0.000  0.000  0.002
   39  0.000  0.000  0.000  0.000  0.000  0.000  0.000  0.000  0.000  0.000  0.000  0.000  0.000  0.000  0.000  0.000  0.001
   40  0.000  0.000  0.000  0.000  0.001  0.000  0.000  0.000  0.000  0.000  0.000  0.000  0.000  0.000  0.000  0.000  0.003
tot    0.002  0.258  0.167  0.308  0.005  0.001  0.004  0.001  0.001  0.001  0.004  0.002  0.002  0.003  0.001  0.003  0.764
```

In LAK, on a 4×4×3 mesh, the highest filled level is at 3.5741 eV. The settings and the last cycles are below, and then, as a sample of VASP's projections, those of the highest filled band at the first k-point. The atoms are 28 O, 3 Sr, 7 Mo, 2 Sn, in that order.

```
ENCUT = 500
ISMEAR = 0
SIGMA = 0.03
METAGGA = LAK
LORBIT = 1
RWIGS = 0.85 1.45 1.45 1.39

       N       E                     dE             d eps       ncg     rms          rms(c)
DAV:   9    -0.224586073613E+02    0.91091E-04   -0.59614E-04 17256   0.171E-01    0.161E-01
DAV:  10    -0.224586071030E+02    0.25838E-06   -0.72663E-05  8720   0.636E-02
   1 F= -.22458607E+02 E0= -.22458607E+02  d E =-.330626E-44

band   162 # energy    3.57163890 # occ.  2.00000000
ion      s     py     pz     px    dxy    dyz    dz2    dxz  x2-y2  fy3x2   fxyz   fyz2    fz3   fxz2   fzx2    fx3    tot
    1  0.000  0.000  0.008  0.001  0.000  0.000  0.000  0.000  0.000  0.000  0.000  0.000  0.000  0.000  0.000  0.000  0.009
    2  0.000  0.028  0.014  0.001  0.000  0.000  0.000  0.000  0.000  0.000  0.000  0.000  0.000  0.000  0.000  0.000  0.043
    3  0.000  0.004  0.023  0.033  0.000  0.000  0.000  0.000  0.000  0.000  0.000  0.000  0.000  0.000  0.000  0.000  0.060
    4  0.000  0.000  0.006  0.001  0.000  0.000  0.000  0.000  0.000  0.000  0.000  0.000  0.000  0.000  0.000  0.000  0.007
    5  0.000  0.014  0.000  0.004  0.000  0.000  0.000  0.000  0.000  0.000  0.000  0.000  0.000  0.000  0.000  0.000  0.018
    6  0.000  0.032  0.002  0.001  0.000  0.000  0.000  0.000  0.000  0.000  0.000  0.000  0.000  0.000  0.000  0.000  0.035
    7  0.000  0.001  0.004  0.013  0.000  0.000  0.000  0.000  0.000  0.000  0.000  0.000  0.000  0.000  0.000  0.000  0.019
    8  0.000  0.001  0.002  0.019  0.000  0.000  0.000  0.000  0.000  0.000  0.000  0.000  0.000  0.000  0.000  0.000  0.022
    9  0.000  0.000  0.001  0.003  0.000  0.000  0.000  0.000  0.000  0.000  0.000  0.000  0.000  0.000  0.000  0.000  0.004
   10  0.000  0.000  0.000  0.001  0.000  0.000  0.000  0.000  0.000  0.000  0.000  0.000  0.000  0.000  0.000  0.000  0.001
   11  0.000  0.025  0.005  0.000  0.000  0.000  0.000  0.000  0.000  0.000  0.000  0.000  0.000  0.000  0.000  0.000  0.030
   12  0.000  0.001  0.001  0.010  0.000  0.000  0.000  0.000  0.000  0.000  0.000  0.000  0.000  0.000  0.000  0.000  0.012
   13  0.000  0.001  0.007  0.032  0.000  0.000  0.000  0.000  0.000  0.000  0.000  0.000  0.000  0.000  0.000  0.000  0.039
   14  0.000  0.000  0.001  0.010  0.000  0.000  0.000  0.000  0.000  0.000  0.000  0.000  0.000  0.000  0.000  0.000  0.011
   15  0.000  0.000  0.000  0.004  0.000  0.000  0.000  0.000  0.000  0.000  0.000  0.000  0.000  0.000  0.000  0.000  0.004
   16  0.000  0.003  0.010  0.001  0.000  0.000  0.000  0.000  0.000  0.000  0.000  0.000  0.000  0.000  0.000  0.000  0.013
   17  0.000  0.000  0.001  0.012  0.000  0.000  0.000  0.000  0.000  0.000  0.000  0.000  0.000  0.000  0.000  0.000  0.013
   18  0.000  0.001  0.000  0.000  0.000  0.000  0.000  0.000  0.000  0.000  0.000  0.000  0.000  0.000  0.000  0.000  0.001
   19  0.000  0.014  0.005  0.000  0.000  0.000  0.000  0.000  0.000  0.000  0.000  0.000  0.000  0.000  0.000  0.000  0.020
   20  0.000  0.065  0.015  0.000  0.000  0.000  0.000  0.000  0.000  0.000  0.000  0.000  0.000  0.000  0.000  0.000  0.081
   21  0.000  0.024  0.008  0.002  0.000  0.000  0.000  0.000  0.000  0.000  0.000  0.000  0.000  0.000  0.000  0.000  0.034
   22  0.000  0.004  0.041  0.152  0.000  0.000  0.000  0.000  0.000  0.000  0.000  0.000  0.000  0.000  0.000  0.000  0.197
   23  0.000  0.001  0.000  0.003  0.000  0.000  0.000  0.000  0.000  0.000  0.000  0.000  0.000  0.000  0.000  0.000  0.004
   24  0.000  0.004  0.000  0.002  0.000  0.000  0.000  0.000  0.000  0.000  0.000  0.000  0.000  0.000  0.000  0.000  0.007
   25  0.000  0.018  0.000  0.000  0.000  0.000  0.000  0.000  0.000  0.000  0.000  0.000  0.000  0.000  0.000  0.000  0.019
   26  0.000  0.000  0.000  0.002  0.000  0.000  0.000  0.000  0.000  0.000  0.000  0.000  0.000  0.000  0.000  0.000  0.002
   27  0.000  0.000  0.001  0.005  0.000  0.000  0.000  0.000  0.000  0.000  0.000  0.000  0.000  0.000  0.000  0.000  0.006
   28  0.000  0.011  0.005  0.000  0.000  0.000  0.000  0.000  0.000  0.000  0.000  0.000  0.000  0.000  0.000  0.000  0.016
   29  0.000  0.000  0.000  0.000  0.000  0.000  0.000  0.000  0.000  0.000  0.000  0.000  0.000  0.000  0.000  0.000  0.000
   30  0.000  0.000  0.000  0.000  0.000  0.000  0.000  0.000  0.000  0.000  0.000  0.000  0.000  0.000  0.000  0.000  0.000
   31  0.000  0.000  0.000  0.000  0.000  0.000  0.000  0.000  0.000  0.000  0.000  0.000  0.000  0.000  0.000  0.000  0.000
   32  0.000  0.000  0.000  0.000  0.001  0.000  0.000  0.000  0.000  0.000  0.001  0.000  0.000  0.000  0.000  0.000  0.003
   33  0.000  0.000  0.001  0.000  0.001  0.000  0.001  0.000  0.000  0.000  0.000  0.001  0.001  0.000  0.000  0.002  0.008
   34  0.000  0.000  0.000  0.000  0.000  0.000  0.001  0.000  0.000  0.000  0.001  0.000  0.000  0.001  0.000  0.000  0.005
   35  0.000  0.000  0.000  0.000  0.000  0.000  0.001  0.000  0.000  0.000  0.000  0.000  0.000  0.000  0.000  0.000  0.002
   36  0.000  0.000  0.000  0.000  0.000  0.000  0.000  0.000  0.000  0.000  0.000  0.000  0.000  0.000  0.000  0.000  0.002
   37  0.000  0.000  0.000  0.000  0.000  0.000  0.001  0.000  0.000  0.000  0.000  0.001  0.000  0.001  0.000  0.000  0.005
   38  0.000  0.000  0.000  0.000  0.000  0.000  0.000  0.000  0.000  0.000  0.000  0.000  0.000  0.000  0.000  0.000  0.001
   39  0.000  0.000  0.000  0.000  0.000  0.000  0.000  0.000  0.000  0.000  0.000  0.000  0.000  0.000  0.000  0.000  0.001
   40  0.000  0.000  0.000  0.000  0.001  0.000  0.000  0.000  0.000  0.000  0.000  0.000  0.000  0.000  0.000  0.000  0.003
tot    0.002  0.256  0.162  0.312  0.005  0.001  0.004  0.001  0.001  0.001  0.004  0.002  0.002  0.003  0.001  0.003  0.760
```

The filled states of r²SCAN, per eV and atom, summed from VASP's projections with a Gaussian of standard deviation 0.15 eV, and the two spectra in barns per eV and atom, are below. Rows with next to no filled states are left out.

| Binding energy (eV) | O s | O p | Sr s | Sr p | Sr d | Mo s | Mo p | Mo d | Mo f | Sn s | Sn p | Sn d | At 1.5 keV | At 6 keV |
| --- | --- | --- | --- | --- | --- | --- | --- | --- | --- | --- | --- | --- | --- | --- |
| -0.4 | 0.000 | 0.001 | 0.000 | 0.000 | 0.000 | 0.000 | 0.000 | 0.000 | 0.000 | 0.000 | 0.000 | 0.000 | 1.47 | 0.0144 |
| -0.2 | 0.000 | 0.018 | 0.000 | 0.000 | 0.000 | 0.000 | 0.000 | 0.000 | 0.000 | 0.000 | 0.000 | 0.000 | 6.22 | 0.0637 |
| 0.0 | 0.000 | 0.103 | 0.000 | 0.000 | 0.000 | 0.000 | 0.001 | 0.001 | 0.003 | 0.000 | 0.000 | 0.000 | 18 | 0.195 |
| 0.2 | 0.001 | 0.262 | 0.000 | 0.000 | 0.001 | 0.000 | 0.002 | 0.004 | 0.008 | 0.000 | 0.000 | 0.001 | 39.1 | 0.452 |
| 0.4 | 0.001 | 0.486 | 0.000 | 0.001 | 0.001 | 0.001 | 0.006 | 0.009 | 0.018 | 0.000 | 0.001 | 0.002 | 66.9 | 0.828 |
| 0.6 | 0.002 | 0.644 | 0.000 | 0.001 | 0.002 | 0.001 | 0.010 | 0.013 | 0.026 | 0.000 | 0.001 | 0.003 | 94.5 | 1.26 |
| 0.8 | 0.002 | 0.712 | 0.000 | 0.002 | 0.003 | 0.002 | 0.015 | 0.017 | 0.031 | 0.001 | 0.002 | 0.004 | 116 | 1.67 |
| 1.0 | 0.002 | 0.725 | 0.000 | 0.002 | 0.004 | 0.002 | 0.020 | 0.020 | 0.032 | 0.001 | 0.002 | 0.004 | 130 | 2.02 |
| 1.2 | 0.003 | 0.663 | 0.000 | 0.003 | 0.004 | 0.003 | 0.023 | 0.023 | 0.029 | 0.001 | 0.003 | 0.004 | 139 | 2.32 |
| 1.4 | 0.003 | 0.610 | 0.001 | 0.003 | 0.004 | 0.004 | 0.028 | 0.026 | 0.026 | 0.001 | 0.003 | 0.004 | 147 | 2.66 |
| 1.6 | 0.004 | 0.590 | 0.001 | 0.003 | 0.004 | 0.007 | 0.034 | 0.031 | 0.024 | 0.001 | 0.003 | 0.004 | 158 | 3.05 |
| 1.8 | 0.005 | 0.551 | 0.001 | 0.003 | 0.004 | 0.010 | 0.036 | 0.036 | 0.020 | 0.001 | 0.003 | 0.005 | 166 | 3.39 |
| 2.0 | 0.005 | 0.499 | 0.001 | 0.003 | 0.004 | 0.012 | 0.036 | 0.039 | 0.016 | 0.001 | 0.004 | 0.005 | 168 | 3.57 |
| 2.2 | 0.005 | 0.440 | 0.001 | 0.003 | 0.004 | 0.015 | 0.034 | 0.041 | 0.013 | 0.001 | 0.004 | 0.005 | 163 | 3.53 |
| 2.4 | 0.005 | 0.349 | 0.000 | 0.002 | 0.003 | 0.014 | 0.025 | 0.044 | 0.010 | 0.001 | 0.005 | 0.004 | 156 | 3.32 |
| 2.6 | 0.005 | 0.292 | 0.000 | 0.002 | 0.002 | 0.015 | 0.018 | 0.059 | 0.009 | 0.001 | 0.005 | 0.003 | 157 | 3.16 |
| 2.8 | 0.005 | 0.299 | 0.000 | 0.002 | 0.002 | 0.016 | 0.015 | 0.088 | 0.010 | 0.001 | 0.005 | 0.003 | 170 | 3.18 |
| 3.0 | 0.005 | 0.305 | 0.000 | 0.002 | 0.002 | 0.016 | 0.013 | 0.109 | 0.010 | 0.001 | 0.005 | 0.002 | 189 | 3.3 |
| 3.2 | 0.005 | 0.316 | 0.000 | 0.002 | 0.002 | 0.016 | 0.013 | 0.126 | 0.009 | 0.001 | 0.006 | 0.002 | 209 | 3.47 |
| 3.4 | 0.006 | 0.334 | 0.000 | 0.002 | 0.002 | 0.015 | 0.012 | 0.146 | 0.008 | 0.002 | 0.006 | 0.002 | 232 | 3.67 |
| 3.6 | 0.007 | 0.360 | 0.000 | 0.003 | 0.003 | 0.014 | 0.012 | 0.175 | 0.008 | 0.002 | 0.006 | 0.002 | 255 | 3.85 |
| 3.8 | 0.007 | 0.370 | 0.001 | 0.003 | 0.003 | 0.013 | 0.011 | 0.192 | 0.008 | 0.002 | 0.006 | 0.002 | 272 | 3.96 |
| 4.0 | 0.007 | 0.369 | 0.001 | 0.004 | 0.003 | 0.012 | 0.011 | 0.199 | 0.007 | 0.001 | 0.006 | 0.002 | 280 | 3.97 |
| 4.2 | 0.007 | 0.364 | 0.001 | 0.003 | 0.003 | 0.011 | 0.010 | 0.204 | 0.007 | 0.002 | 0.006 | 0.003 | 278 | 3.87 |
| 4.4 | 0.006 | 0.331 | 0.001 | 0.003 | 0.002 | 0.009 | 0.008 | 0.193 | 0.005 | 0.002 | 0.006 | 0.003 | 266 | 3.67 |
| 4.6 | 0.006 | 0.306 | 0.001 | 0.003 | 0.002 | 0.009 | 0.007 | 0.181 | 0.005 | 0.002 | 0.007 | 0.003 | 248 | 3.44 |
| 4.8 | 0.005 | 0.276 | 0.001 | 0.002 | 0.001 | 0.008 | 0.006 | 0.162 | 0.004 | 0.002 | 0.009 | 0.002 | 224 | 3.17 |
| 5.0 | 0.004 | 0.232 | 0.001 | 0.002 | 0.001 | 0.007 | 0.005 | 0.137 | 0.003 | 0.001 | 0.011 | 0.002 | 199 | 2.86 |
| 5.2 | 0.003 | 0.204 | 0.000 | 0.001 | 0.001 | 0.005 | 0.004 | 0.124 | 0.003 | 0.001 | 0.013 | 0.001 | 180 | 2.6 |
| 5.4 | 0.003 | 0.200 | 0.000 | 0.001 | 0.001 | 0.004 | 0.004 | 0.128 | 0.002 | 0.001 | 0.013 | 0.001 | 163 | 2.33 |
| 5.6 | 0.002 | 0.157 | 0.000 | 0.001 | 0.000 | 0.003 | 0.003 | 0.104 | 0.002 | 0.001 | 0.011 | 0.000 | 137 | 1.93 |
| 5.8 | 0.001 | 0.114 | 0.000 | 0.000 | 0.000 | 0.003 | 0.002 | 0.082 | 0.002 | 0.001 | 0.007 | 0.000 | 101 | 1.4 |
| 6.0 | 0.001 | 0.061 | 0.000 | 0.000 | 0.000 | 0.002 | 0.001 | 0.046 | 0.001 | 0.000 | 0.003 | 0.000 | 61.2 | 0.847 |
| 6.2 | 0.000 | 0.014 | 0.000 | 0.000 | 0.000 | 0.000 | 0.000 | 0.011 | 0.000 | 0.000 | 0.000 | 0.000 | 29.6 | 0.483 |
| 6.4 | 0.000 | 0.006 | 0.000 | 0.000 | 0.000 | 0.000 | 0.000 | 0.002 | 0.000 | 0.003 | 0.000 | 0.000 | 18.7 | 0.549 |
| 6.6 | 0.002 | 0.020 | 0.000 | 0.000 | 0.000 | 0.001 | 0.001 | 0.007 | 0.001 | 0.012 | 0.001 | 0.000 | 26.2 | 1.02 |
| 6.8 | 0.003 | 0.037 | 0.000 | 0.000 | 0.000 | 0.002 | 0.002 | 0.014 | 0.001 | 0.021 | 0.001 | 0.000 | 39.1 | 1.58 |
| 7.0 | 0.003 | 0.041 | 0.000 | 0.000 | 0.000 | 0.002 | 0.002 | 0.015 | 0.001 | 0.025 | 0.001 | 0.000 | 47.2 | 1.96 |
| 7.2 | 0.003 | 0.045 | 0.000 | 0.000 | 0.000 | 0.002 | 0.002 | 0.015 | 0.001 | 0.031 | 0.000 | 0.000 | 46.1 | 1.96 |
| 7.4 | 0.002 | 0.031 | 0.000 | 0.000 | 0.000 | 0.001 | 0.001 | 0.011 | 0.001 | 0.022 | 0.000 | 0.000 | 33.6 | 1.45 |
| 7.6 | 0.000 | 0.007 | 0.000 | 0.000 | 0.000 | 0.000 | 0.000 | 0.002 | 0.000 | 0.005 | 0.000 | 0.000 | 16.2 | 0.701 |
| 7.8 | 0.000 | 0.000 | 0.000 | 0.000 | 0.000 | 0.000 | 0.000 | 0.000 | 0.000 | 0.000 | 0.000 | 0.000 | 4.74 | 0.206 |
| 13.6 | 0.000 | 0.000 | 0.000 | 0.001 | 0.000 | 0.000 | 0.000 | 0.000 | 0.000 | 0.000 | 0.000 | 0.000 | 54.1 | 1.63 |
| 13.8 | 0.003 | 0.000 | 0.000 | 0.033 | 0.000 | 0.000 | 0.000 | 0.000 | 0.000 | 0.000 | 0.000 | 0.000 | 231 | 6.96 |
| 14.0 | 0.021 | 0.003 | 0.000 | 0.290 | 0.000 | 0.001 | 0.002 | 0.004 | 0.001 | 0.000 | 0.000 | 0.000 | 578 | 17.4 |
| 14.2 | 0.042 | 0.007 | 0.000 | 0.648 | 0.000 | 0.002 | 0.004 | 0.007 | 0.002 | 0.000 | 0.000 | 0.000 | 876 | 26.5 |
| 14.4 | 0.027 | 0.005 | 0.000 | 0.553 | 0.000 | 0.001 | 0.002 | 0.005 | 0.001 | 0.000 | 0.000 | 0.000 | 853 | 25.8 |
| 14.6 | 0.010 | 0.002 | 0.000 | 0.295 | 0.000 | 0.000 | 0.001 | 0.002 | 0.000 | 0.000 | 0.000 | 0.000 | 566 | 17.1 |
| 14.8 | 0.003 | 0.001 | 0.000 | 0.091 | 0.000 | 0.000 | 0.000 | 0.001 | 0.000 | 0.000 | 0.000 | 0.000 | 262 | 7.96 |
| 15.0 | 0.000 | 0.000 | 0.000 | 0.008 | 0.000 | 0.000 | 0.000 | 0.000 | 0.000 | 0.000 | 0.000 | 0.000 | 82.6 | 2.51 |
| 16.2 | 0.007 | 0.000 | 0.000 | 0.000 | 0.000 | 0.000 | 0.000 | 0.000 | 0.000 | 0.000 | 0.000 | 0.001 | 48.5 | 0.871 |
| 16.4 | 0.055 | 0.000 | 0.000 | 0.000 | 0.000 | 0.000 | 0.003 | 0.001 | 0.001 | 0.000 | 0.000 | 0.011 | 136 | 2.48 |
| 16.6 | 0.143 | 0.001 | 0.000 | 0.001 | 0.000 | 0.001 | 0.007 | 0.004 | 0.003 | 0.000 | 0.001 | 0.025 | 272 | 5.09 |
| 16.8 | 0.242 | 0.001 | 0.000 | 0.004 | 0.000 | 0.002 | 0.016 | 0.011 | 0.006 | 0.000 | 0.001 | 0.027 | 446 | 8.64 |
| 17.0 | 0.444 | 0.002 | 0.000 | 0.011 | 0.001 | 0.006 | 0.033 | 0.028 | 0.012 | 0.001 | 0.001 | 0.024 | 634 | 12.6 |
| 17.2 | 0.582 | 0.003 | 0.000 | 0.017 | 0.001 | 0.010 | 0.040 | 0.047 | 0.016 | 0.001 | 0.002 | 0.020 | 770 | 15.6 |
| 17.4 | 0.571 | 0.003 | 0.000 | 0.018 | 0.001 | 0.011 | 0.036 | 0.052 | 0.014 | 0.001 | 0.003 | 0.013 | 820 | 16.8 |
| 17.6 | 0.602 | 0.003 | 0.000 | 0.019 | 0.000 | 0.011 | 0.035 | 0.056 | 0.014 | 0.001 | 0.004 | 0.006 | 823 | 17 |
| 17.8 | 0.620 | 0.003 | 0.000 | 0.016 | 0.000 | 0.013 | 0.031 | 0.058 | 0.013 | 0.001 | 0.006 | 0.005 | 784 | 16.2 |
| 18.0 | 0.518 | 0.002 | 0.000 | 0.011 | 0.000 | 0.014 | 0.020 | 0.051 | 0.009 | 0.002 | 0.005 | 0.004 | 681 | 14.1 |
| 18.2 | 0.397 | 0.002 | 0.000 | 0.008 | 0.000 | 0.016 | 0.012 | 0.036 | 0.007 | 0.003 | 0.004 | 0.004 | 533 | 11.2 |
| 18.4 | 0.269 | 0.001 | 0.000 | 0.005 | 0.000 | 0.015 | 0.006 | 0.017 | 0.005 | 0.005 | 0.002 | 0.003 | 382 | 8.27 |
| 18.6 | 0.184 | 0.001 | 0.000 | 0.003 | 0.000 | 0.013 | 0.004 | 0.009 | 0.003 | 0.006 | 0.001 | 0.002 | 256 | 5.73 |
| 18.8 | 0.108 | 0.000 | 0.000 | 0.001 | 0.000 | 0.008 | 0.002 | 0.003 | 0.002 | 0.005 | 0.000 | 0.001 | 159 | 3.67 |
| 19.0 | 0.062 | 0.000 | 0.000 | 0.000 | 0.000 | 0.005 | 0.001 | 0.001 | 0.001 | 0.004 | 0.000 | 0.000 | 86.4 | 2.04 |
| 19.2 | 0.014 | 0.000 | 0.000 | 0.000 | 0.000 | 0.001 | 0.000 | 0.000 | 0.000 | 0.001 | 0.000 | 0.000 | 36.4 | 0.874 |
| 19.4 | 0.001 | 0.000 | 0.000 | 0.000 | 0.000 | 0.000 | 0.000 | 0.000 | 0.000 | 0.000 | 0.000 | 0.000 | 10.3 | 0.249 |
| 20.0 | 0.000 | 0.000 | 0.000 | 0.000 | 0.000 | 0.000 | 0.000 | 0.000 | 0.000 | 0.000 | 0.000 | 0.001 | 140 | 1.85 |
| 20.2 | 0.000 | 0.000 | 0.000 | 0.000 | 0.000 | 0.000 | 0.000 | 0.000 | 0.000 | 0.000 | 0.000 | 0.044 | 576 | 7.59 |
| 20.4 | 0.001 | 0.000 | 0.000 | 0.000 | 0.000 | 0.000 | 0.000 | 0.000 | 0.000 | 0.000 | 0.000 | 0.396 | 1320 | 17.4 |
| 20.6 | 0.004 | 0.001 | 0.000 | 0.000 | 0.000 | 0.000 | 0.000 | 0.000 | 0.000 | 0.000 | 0.000 | 0.724 | 1730 | 22.8 |
| 20.8 | 0.006 | 0.001 | 0.000 | 0.000 | 0.000 | 0.000 | 0.000 | 0.000 | 0.000 | 0.000 | 0.000 | 0.322 | 1470 | 19.5 |
| 21.0 | 0.019 | 0.002 | 0.000 | 0.000 | 0.000 | 0.000 | 0.000 | 0.000 | 0.000 | 0.000 | 0.000 | 0.223 | 1140 | 15.2 |
| 21.2 | 0.040 | 0.003 | 0.000 | 0.000 | 0.000 | 0.000 | 0.001 | 0.001 | 0.000 | 0.000 | 0.000 | 0.344 | 1010 | 13.5 |
| 21.4 | 0.028 | 0.002 | 0.000 | 0.000 | 0.000 | 0.000 | 0.000 | 0.001 | 0.000 | 0.000 | 0.000 | 0.222 | 732 | 9.82 |
| 21.6 | 0.004 | 0.000 | 0.000 | 0.000 | 0.000 | 0.000 | 0.000 | 0.000 | 0.000 | 0.000 | 0.000 | 0.034 | 337 | 4.52 |
| 21.8 | 0.000 | 0.000 | 0.000 | 0.000 | 0.000 | 0.000 | 0.000 | 0.000 | 0.000 | 0.000 | 0.000 | 0.001 | 89.8 | 1.21 |
| 32.6 | 0.000 | 0.000 | 0.014 | 0.000 | 0.000 | 0.000 | 0.000 | 0.000 | 0.000 | 0.000 | 0.000 | 0.000 | 103 | 6.45 |
| 32.8 | 0.000 | 0.000 | 0.121 | 0.000 | 0.000 | 0.000 | 0.000 | 0.000 | 0.000 | 0.000 | 0.000 | 0.000 | 255 | 16 |
| 33.0 | 0.000 | 0.000 | 0.265 | 0.000 | 0.000 | 0.000 | 0.000 | 0.000 | 0.000 | 0.000 | 0.000 | 0.000 | 381 | 23.9 |
| 33.2 | 0.000 | 0.000 | 0.224 | 0.000 | 0.000 | 0.000 | 0.000 | 0.000 | 0.000 | 0.000 | 0.000 | 0.000 | 351 | 22 |
| 33.4 | 0.000 | 0.000 | 0.073 | 0.000 | 0.000 | 0.000 | 0.000 | 0.000 | 0.000 | 0.000 | 0.000 | 0.000 | 200 | 12.5 |
| 33.6 | 0.000 | 0.000 | 0.006 | 0.000 | 0.000 | 0.000 | 0.000 | 0.000 | 0.000 | 0.000 | 0.000 | 0.000 | 68.9 | 4.32 |

The peaks at 1.5 keV are below. A peak's place in LAK is the energy that has the same share of the electrons above it.

| Phase | Binding energy (eV) | In LAK (eV) | Height (b/eV per atom) | Made of |
| --- | --- | --- | --- | --- |
| F1-1 | 4.1 ± <0.1 | 4.1 | 280 | Mo d 70%, O p 10% |
| F1-1 | 7.1 ± <0.1 | 7.1 | 48.1 | Sn s 49%, Mo d 29% |
| F1-1 | 14.3 ± 0.2 | 14.5 | 911 | Sr p 96% |
| F1-1 | 17.5 ± 0.5 | 18.0 | 825 | O s 78% |
| F1-1 | 20.6 ± 0.2 | 20.8 | 1730 | Sn d 100% |
| F1-1 | 33.1 ± 0.4 | 33.5 | 388 | Sr s 100% |

### SrMoO4, a competing phase

In r²SCAN, on a 6×6×5 mesh, the highest filled level is at 2.4168 eV. The settings and the last cycles are below, and then, as a sample of VASP's projections, those of the highest filled band at the first k-point. The atoms are 8 O, 2 Sr, 2 Mo, in that order.

```
ENCUT = 500
ISMEAR = 0
SIGMA = 0.03
METAGGA = R2SCAN
LORBIT = 1
RWIGS = 0.85 1.45 1.45

       N       E                     dE             d eps       ncg     rms          rms(c)
DAV:   6    -0.174868047850E+03   -0.15204E-04   -0.10077E-04 11948   0.102E-01    0.594E-02
DAV:   7    -0.174868040988E+03    0.68614E-05   -0.92952E-06  6932   0.477E-02
   1 F= -.17486804E+03 E0= -.17486804E+03  d E =-.189539E-33

band    48 # energy    2.41678660 # occ.  2.00000000
ion      s     py     pz     px    dxy    dyz    dz2    dxz  x2-y2  fy3x2   fxyz   fyz2    fz3   fxz2   fzx2    fx3    tot
    1  0.000  0.011  0.000  0.006  0.000  0.000  0.000  0.000  0.000  0.000  0.000  0.000  0.000  0.000  0.000  0.000  0.018
    2  0.000  0.011  0.000  0.006  0.000  0.000  0.000  0.000  0.000  0.000  0.000  0.000  0.000  0.000  0.000  0.000  0.018
    3  0.000  0.052  0.010  0.099  0.000  0.000  0.000  0.000  0.000  0.000  0.000  0.000  0.000  0.000  0.000  0.000  0.162
    4  0.000  0.052  0.010  0.099  0.000  0.000  0.000  0.000  0.000  0.000  0.000  0.000  0.000  0.000  0.000  0.000  0.162
    5  0.000  0.052  0.010  0.099  0.000  0.000  0.000  0.000  0.000  0.000  0.000  0.000  0.000  0.000  0.000  0.000  0.162
    6  0.000  0.011  0.000  0.006  0.000  0.000  0.000  0.000  0.000  0.000  0.000  0.000  0.000  0.000  0.000  0.000  0.018
    7  0.000  0.011  0.000  0.006  0.000  0.000  0.000  0.000  0.000  0.000  0.000  0.000  0.000  0.000  0.000  0.000  0.018
    8  0.000  0.052  0.010  0.099  0.000  0.000  0.000  0.000  0.000  0.000  0.000  0.000  0.000  0.000  0.000  0.000  0.162
    9  0.000  0.001  0.000  0.000  0.000  0.000  0.000  0.001  0.000  0.000  0.000  0.000  0.000  0.000  0.000  0.000  0.002
   10  0.000  0.001  0.000  0.000  0.000  0.000  0.000  0.001  0.000  0.000  0.000  0.000  0.000  0.000  0.000  0.000  0.002
   11  0.000  0.004  0.000  0.008  0.000  0.000  0.000  0.000  0.000  0.007  0.000  0.000  0.000  0.002  0.000  0.001  0.023
   12  0.000  0.004  0.000  0.008  0.000  0.000  0.000  0.000  0.000  0.007  0.000  0.000  0.000  0.002  0.000  0.001  0.023
tot    0.000  0.261  0.042  0.438  0.000  0.002  0.000  0.001  0.000  0.013  0.000  0.001  0.000  0.005  0.000  0.002  0.766
```

In LAK, on a 6×6×5 mesh, the highest filled level is at 2.5313 eV. The settings and the last cycles are below, and then, as a sample of VASP's projections, those of the highest filled band at the first k-point. The atoms are 8 O, 2 Sr, 2 Mo, in that order.

```
ENCUT = 500
ISMEAR = 0
SIGMA = 0.03
METAGGA = LAK
LORBIT = 1
RWIGS = 0.85 1.45 1.45

       N       E                     dE             d eps       ncg     rms          rms(c)
DAV:  11    -0.124917701445E+02    0.19283E-04   -0.46801E-05  8596   0.557E-02    0.204E-01
DAV:  12    -0.124917713526E+02   -0.12081E-05   -0.43998E-05  8508   0.400E-02
   1 F= -.12491771E+02 E0= -.12491771E+02  d E =-.378827E-30

band    48 # energy    2.53133323 # occ.  2.00000000
ion      s     py     pz     px    dxy    dyz    dz2    dxz  x2-y2  fy3x2   fxyz   fyz2    fz3   fxz2   fzx2    fx3    tot
    1  0.000  0.018  0.000  0.003  0.000  0.000  0.000  0.000  0.000  0.000  0.000  0.000  0.000  0.000  0.000  0.000  0.021
    2  0.000  0.018  0.000  0.003  0.000  0.000  0.000  0.000  0.000  0.000  0.000  0.000  0.000  0.000  0.000  0.000  0.021
    3  0.000  0.056  0.010  0.092  0.000  0.000  0.000  0.000  0.000  0.000  0.000  0.000  0.000  0.000  0.000  0.000  0.157
    4  0.000  0.055  0.010  0.092  0.000  0.000  0.000  0.000  0.000  0.000  0.000  0.000  0.000  0.000  0.000  0.000  0.157
    5  0.000  0.055  0.010  0.092  0.000  0.000  0.000  0.000  0.000  0.000  0.000  0.000  0.000  0.000  0.000  0.000  0.157
    6  0.000  0.018  0.000  0.003  0.000  0.000  0.000  0.000  0.000  0.000  0.000  0.000  0.000  0.000  0.000  0.000  0.021
    7  0.000  0.018  0.000  0.003  0.000  0.000  0.000  0.000  0.000  0.000  0.000  0.000  0.000  0.000  0.000  0.000  0.021
    8  0.000  0.056  0.010  0.092  0.000  0.000  0.000  0.000  0.000  0.000  0.000  0.000  0.000  0.000  0.000  0.000  0.157
    9  0.000  0.001  0.000  0.000  0.000  0.000  0.000  0.000  0.000  0.000  0.000  0.000  0.000  0.000  0.000  0.000  0.002
   10  0.000  0.001  0.000  0.000  0.000  0.000  0.000  0.000  0.000  0.000  0.000  0.000  0.000  0.000  0.000  0.000  0.002
   11  0.000  0.003  0.000  0.009  0.000  0.000  0.000  0.000  0.000  0.006  0.000  0.000  0.000  0.002  0.000  0.002  0.023
   12  0.000  0.003  0.000  0.009  0.000  0.000  0.000  0.000  0.000  0.006  0.000  0.000  0.000  0.002  0.000  0.002  0.023
tot    0.000  0.304  0.040  0.397  0.000  0.002  0.000  0.001  0.000  0.012  0.000  0.001  0.000  0.005  0.000  0.003  0.765
```

The filled states of r²SCAN, per eV and atom, summed from VASP's projections with a Gaussian of standard deviation 0.15 eV, and the two spectra in barns per eV and atom, are below. Rows with next to no filled states are left out.

| Binding energy (eV) | O s | O p | O d | Sr s | Sr p | Sr d | Mo s | Mo p | Mo d | Mo f | At 1.5 keV | At 6 keV |
| --- | --- | --- | --- | --- | --- | --- | --- | --- | --- | --- | --- | --- |
| -0.4 | 0.000 | 0.001 | 0.000 | 0.000 | 0.000 | 0.000 | 0.000 | 0.000 | 0.000 | 0.000 | 4.11 | 0.0653 |
| -0.2 | 0.000 | 0.034 | 0.000 | 0.000 | 0.000 | 0.000 | 0.000 | 0.001 | 0.000 | 0.001 | 18.3 | 0.29 |
| 0.0 | 0.000 | 0.282 | 0.000 | 0.000 | 0.001 | 0.001 | 0.000 | 0.009 | 0.002 | 0.009 | 50 | 0.79 |
| 0.2 | 0.001 | 0.734 | 0.000 | 0.000 | 0.004 | 0.004 | 0.001 | 0.021 | 0.006 | 0.025 | 88.6 | 1.39 |
| 0.4 | 0.002 | 0.873 | 0.000 | 0.001 | 0.005 | 0.006 | 0.002 | 0.023 | 0.010 | 0.033 | 112 | 1.75 |
| 0.6 | 0.002 | 0.751 | 0.000 | 0.001 | 0.006 | 0.007 | 0.001 | 0.018 | 0.009 | 0.033 | 117 | 1.86 |
| 0.8 | 0.002 | 0.698 | 0.000 | 0.001 | 0.008 | 0.009 | 0.001 | 0.018 | 0.009 | 0.032 | 121 | 2.06 |
| 1.0 | 0.002 | 0.691 | 0.000 | 0.002 | 0.010 | 0.011 | 0.002 | 0.027 | 0.013 | 0.029 | 132 | 2.51 |
| 1.2 | 0.003 | 0.634 | 0.000 | 0.003 | 0.010 | 0.011 | 0.004 | 0.033 | 0.016 | 0.022 | 146 | 3.05 |
| 1.4 | 0.004 | 0.567 | 0.000 | 0.003 | 0.007 | 0.009 | 0.005 | 0.046 | 0.022 | 0.013 | 162 | 3.63 |
| 1.6 | 0.005 | 0.609 | 0.000 | 0.002 | 0.007 | 0.010 | 0.009 | 0.063 | 0.032 | 0.009 | 169 | 4.1 |
| 1.8 | 0.004 | 0.465 | 0.000 | 0.002 | 0.005 | 0.008 | 0.021 | 0.045 | 0.025 | 0.009 | 159 | 4.35 |
| 2.0 | 0.005 | 0.386 | 0.000 | 0.002 | 0.005 | 0.006 | 0.051 | 0.020 | 0.016 | 0.016 | 142 | 4.51 |
| 2.2 | 0.005 | 0.355 | 0.000 | 0.002 | 0.005 | 0.006 | 0.066 | 0.008 | 0.015 | 0.019 | 122 | 4.31 |
| 2.4 | 0.004 | 0.263 | 0.000 | 0.001 | 0.003 | 0.006 | 0.054 | 0.003 | 0.014 | 0.015 | 95.9 | 3.34 |
| 2.6 | 0.001 | 0.088 | 0.000 | 0.000 | 0.001 | 0.002 | 0.017 | 0.001 | 0.009 | 0.005 | 90.8 | 2.2 |
| 2.8 | 0.002 | 0.107 | 0.001 | 0.000 | 0.001 | 0.001 | 0.002 | 0.002 | 0.071 | 0.001 | 163 | 2.16 |
| 3.0 | 0.006 | 0.392 | 0.003 | 0.000 | 0.005 | 0.004 | 0.003 | 0.007 | 0.273 | 0.004 | 306 | 3.4 |
| 3.2 | 0.013 | 0.608 | 0.004 | 0.001 | 0.008 | 0.008 | 0.005 | 0.011 | 0.418 | 0.009 | 425 | 4.65 |
| 3.4 | 0.012 | 0.549 | 0.004 | 0.001 | 0.008 | 0.009 | 0.004 | 0.009 | 0.375 | 0.008 | 455 | 4.98 |
| 3.6 | 0.010 | 0.508 | 0.004 | 0.002 | 0.009 | 0.008 | 0.002 | 0.006 | 0.352 | 0.007 | 434 | 4.73 |
| 3.8 | 0.008 | 0.471 | 0.004 | 0.002 | 0.009 | 0.007 | 0.002 | 0.004 | 0.330 | 0.007 | 406 | 4.41 |
| 4.0 | 0.007 | 0.446 | 0.003 | 0.003 | 0.010 | 0.006 | 0.001 | 0.002 | 0.318 | 0.008 | 370 | 4.02 |
| 4.2 | 0.006 | 0.399 | 0.003 | 0.004 | 0.008 | 0.005 | 0.001 | 0.002 | 0.288 | 0.008 | 298 | 3.24 |
| 4.4 | 0.003 | 0.195 | 0.002 | 0.002 | 0.003 | 0.002 | 0.000 | 0.001 | 0.142 | 0.004 | 182 | 1.98 |
| 4.6 | 0.000 | 0.032 | 0.000 | 0.000 | 0.000 | 0.000 | 0.000 | 0.000 | 0.023 | 0.001 | 75 | 0.814 |
| 4.8 | 0.000 | 0.001 | 0.000 | 0.000 | 0.000 | 0.000 | 0.000 | 0.000 | 0.001 | 0.000 | 19.2 | 0.208 |
| 13.2 | 0.000 | 0.000 | 0.000 | 0.000 | 0.004 | 0.000 | 0.000 | 0.000 | 0.000 | 0.000 | 188 | 5.67 |
| 13.4 | 0.011 | 0.001 | 0.000 | 0.000 | 0.137 | 0.000 | 0.000 | 0.001 | 0.002 | 0.000 | 737 | 22.2 |
| 13.6 | 0.067 | 0.010 | 0.000 | 0.000 | 0.955 | 0.000 | 0.003 | 0.006 | 0.013 | 0.003 | 1680 | 50.6 |
| 13.8 | 0.093 | 0.016 | 0.000 | 0.000 | 1.803 | 0.000 | 0.004 | 0.008 | 0.017 | 0.004 | 2260 | 68.3 |
| 14.0 | 0.038 | 0.009 | 0.000 | 0.000 | 1.160 | 0.000 | 0.002 | 0.003 | 0.007 | 0.002 | 1820 | 55.1 |
| 14.2 | 0.005 | 0.002 | 0.000 | 0.000 | 0.226 | 0.000 | 0.000 | 0.000 | 0.001 | 0.000 | 872 | 26.5 |
| 14.4 | 0.000 | 0.000 | 0.000 | 0.000 | 0.010 | 0.000 | 0.000 | 0.000 | 0.000 | 0.000 | 247 | 7.51 |
| 16.4 | 0.022 | 0.000 | 0.000 | 0.000 | 0.000 | 0.000 | 0.000 | 0.002 | 0.002 | 0.000 | 207 | 4.21 |
| 16.6 | 0.312 | 0.002 | 0.000 | 0.000 | 0.005 | 0.001 | 0.002 | 0.022 | 0.033 | 0.006 | 632 | 12.9 |
| 16.8 | 1.078 | 0.006 | 0.000 | 0.001 | 0.026 | 0.003 | 0.009 | 0.075 | 0.114 | 0.020 | 1180 | 24.2 |
| 17.0 | 1.316 | 0.007 | 0.000 | 0.002 | 0.061 | 0.002 | 0.015 | 0.089 | 0.135 | 0.026 | 1410 | 29.3 |
| 17.2 | 0.840 | 0.004 | 0.000 | 0.001 | 0.061 | 0.001 | 0.020 | 0.050 | 0.074 | 0.020 | 1180 | 25.1 |
| 17.4 | 0.478 | 0.003 | 0.000 | 0.001 | 0.038 | 0.000 | 0.032 | 0.016 | 0.023 | 0.018 | 793 | 17.5 |
| 17.6 | 0.376 | 0.002 | 0.000 | 0.001 | 0.027 | 0.000 | 0.038 | 0.004 | 0.006 | 0.018 | 486 | 11.2 |
| 17.8 | 0.150 | 0.001 | 0.000 | 0.000 | 0.010 | 0.000 | 0.017 | 0.001 | 0.001 | 0.008 | 251 | 5.91 |
| 18.0 | 0.014 | 0.000 | 0.000 | 0.000 | 0.001 | 0.000 | 0.002 | 0.000 | 0.000 | 0.001 | 89.5 | 2.13 |
| 32.0 | 0.000 | 0.000 | 0.000 | 0.001 | 0.000 | 0.000 | 0.000 | 0.000 | 0.000 | 0.000 | 86 | 5.39 |
| 32.2 | 0.000 | 0.000 | 0.000 | 0.046 | 0.000 | 0.000 | 0.000 | 0.000 | 0.000 | 0.000 | 356 | 22.3 |
| 32.4 | 0.000 | 0.000 | 0.000 | 0.464 | 0.000 | 0.000 | 0.000 | 0.000 | 0.000 | 0.000 | 797 | 50 |
| 32.6 | 0.000 | 0.000 | 0.000 | 0.803 | 0.000 | 0.000 | 0.000 | 0.000 | 0.000 | 0.000 | 965 | 60.5 |
| 32.8 | 0.000 | 0.000 | 0.000 | 0.236 | 0.000 | 0.000 | 0.000 | 0.000 | 0.000 | 0.000 | 631 | 39.6 |
| 33.0 | 0.000 | 0.000 | 0.000 | 0.012 | 0.000 | 0.000 | 0.000 | 0.000 | 0.000 | 0.000 | 223 | 14 |

The peaks at 1.5 keV are below. A peak's place in LAK is the energy that has the same share of the electrons above it.

| Phase | Binding energy (eV) | In LAK (eV) | Height (b/eV per atom) | Made of |
| --- | --- | --- | --- | --- |
| SrMoO4 | 1.6 ± <0.1 | 1.6 | 169 | Mo p 37%, O p 27%, Mo d 15% |
| SrMoO4 | 3.4 ± <0.1 | 3.4 | 455 | Mo d 80% |
| SrMoO4 | 13.8 ± 0.2 | 14.0 | 2260 | Sr p 96% |
| SrMoO4 | 17.0 ± 0.5 | 17.5 | 1410 | O s 80% |
| SrMoO4 | 32.6 ± 0.3 | 32.9 | 965 | Sr s 100% |

### MoO3, a competing phase

In r²SCAN, on a 6×5×4 mesh, the highest filled level is at 2.5667 eV. The settings and the last cycles are below, and then, as a sample of VASP's projections, those of the highest filled band at the first k-point. The atoms are 12 O, 4 Mo, in that order.

```
ENCUT = 500
ISMEAR = 0
SIGMA = 0.03
METAGGA = R2SCAN
LORBIT = 1
RWIGS = 0.85 1.45

       N       E                     dE             d eps       ncg     rms          rms(c)
DAV:   6    -0.212914196939E+03   -0.42933E-04   -0.40159E-04 10624   0.222E-01    0.598E-02
DAV:   7    -0.212914184430E+03    0.12509E-04   -0.13337E-04  9128   0.987E-02
   1 F= -.21291418E+03 E0= -.21291418E+03  d E =-.498296E-46

band    64 # energy    2.56668302 # occ.  2.00000000
ion      s     py     pz     px    dxy    dyz    dz2    dxz  x2-y2  fy3x2   fxyz   fyz2    fz3   fxz2   fzx2    fx3    tot
    1  0.000  0.057  0.000  0.046  0.000  0.000  0.000  0.000  0.000  0.000  0.000  0.000  0.000  0.000  0.000  0.000  0.104
    2  0.000  0.000  0.000  0.009  0.000  0.000  0.000  0.000  0.000  0.000  0.000  0.000  0.000  0.000  0.000  0.000  0.010
    3  0.000  0.057  0.000  0.046  0.000  0.000  0.000  0.000  0.000  0.000  0.000  0.000  0.000  0.000  0.000  0.000  0.104
    4  0.000  0.042  0.000  0.030  0.000  0.000  0.000  0.000  0.000  0.000  0.000  0.000  0.000  0.000  0.000  0.000  0.072
    5  0.000  0.000  0.000  0.009  0.000  0.000  0.000  0.000  0.000  0.000  0.000  0.000  0.000  0.000  0.000  0.000  0.010
    6  0.000  0.042  0.000  0.030  0.000  0.000  0.000  0.000  0.000  0.000  0.000  0.000  0.000  0.000  0.000  0.000  0.072
    7  0.000  0.057  0.000  0.046  0.000  0.000  0.000  0.000  0.000  0.000  0.000  0.000  0.000  0.000  0.000  0.000  0.104
    8  0.000  0.042  0.000  0.030  0.000  0.000  0.000  0.000  0.000  0.000  0.000  0.000  0.000  0.000  0.000  0.000  0.072
    9  0.000  0.042  0.000  0.030  0.000  0.000  0.000  0.000  0.000  0.000  0.000  0.000  0.000  0.000  0.000  0.000  0.072
   10  0.000  0.057  0.000  0.046  0.000  0.000  0.000  0.000  0.000  0.000  0.000  0.000  0.000  0.000  0.000  0.000  0.104
   11  0.000  0.000  0.000  0.009  0.000  0.000  0.000  0.000  0.000  0.000  0.000  0.000  0.000  0.000  0.000  0.000  0.010
   12  0.000  0.000  0.000  0.009  0.000  0.000  0.000  0.000  0.000  0.000  0.000  0.000  0.000  0.000  0.000  0.000  0.010
   13  0.003  0.000  0.000  0.000  0.000  0.000  0.000  0.000  0.001  0.001  0.000  0.000  0.000  0.000  0.000  0.002  0.009
   14  0.003  0.000  0.000  0.000  0.000  0.000  0.000  0.000  0.001  0.001  0.000  0.000  0.000  0.000  0.000  0.002  0.009
   15  0.003  0.000  0.000  0.000  0.000  0.000  0.000  0.000  0.001  0.001  0.000  0.000  0.000  0.000  0.000  0.002  0.009
   16  0.003  0.000  0.000  0.000  0.000  0.000  0.000  0.000  0.001  0.001  0.000  0.000  0.000  0.000  0.000  0.002  0.009
tot    0.013  0.396  0.003  0.344  0.001  0.002  0.001  0.001  0.003  0.004  0.000  0.001  0.001  0.001  0.000  0.009  0.780
```

In LAK, on a 6×5×4 mesh, the highest filled level is at 2.6810 eV. The settings and the last cycles are below, and then, as a sample of VASP's projections, those of the highest filled band at the first k-point. The atoms are 12 O, 4 Mo, in that order.

```
ENCUT = 500
ISMEAR = 0
SIGMA = 0.03
METAGGA = LAK
LORBIT = 1
RWIGS = 0.85 1.45

       N       E                     dE             d eps       ncg     rms          rms(c)
DAV:   6    -0.321576648898E+02    0.12170E-03   -0.24468E-03 10304   0.381E-01    0.812E-02
DAV:   7    -0.321576727443E+02   -0.78545E-05   -0.94441E-05  8184   0.879E-02
   1 F= -.32157673E+02 E0= -.32157673E+02  d E =-.152544E-53

band    64 # energy    2.68100313 # occ.  2.00000000
ion      s     py     pz     px    dxy    dyz    dz2    dxz  x2-y2  fy3x2   fxyz   fyz2    fz3   fxz2   fzx2    fx3    tot
    1  0.000  0.057  0.000  0.046  0.000  0.000  0.000  0.000  0.000  0.000  0.000  0.000  0.000  0.000  0.000  0.000  0.104
    2  0.000  0.000  0.000  0.009  0.000  0.000  0.000  0.000  0.000  0.000  0.000  0.000  0.000  0.000  0.000  0.000  0.010
    3  0.000  0.057  0.000  0.046  0.000  0.000  0.000  0.000  0.000  0.000  0.000  0.000  0.000  0.000  0.000  0.000  0.104
    4  0.000  0.042  0.000  0.030  0.000  0.000  0.000  0.000  0.000  0.000  0.000  0.000  0.000  0.000  0.000  0.000  0.072
    5  0.000  0.000  0.000  0.009  0.000  0.000  0.000  0.000  0.000  0.000  0.000  0.000  0.000  0.000  0.000  0.000  0.010
    6  0.000  0.042  0.000  0.030  0.000  0.000  0.000  0.000  0.000  0.000  0.000  0.000  0.000  0.000  0.000  0.000  0.072
    7  0.000  0.057  0.000  0.046  0.000  0.000  0.000  0.000  0.000  0.000  0.000  0.000  0.000  0.000  0.000  0.000  0.104
    8  0.000  0.042  0.000  0.030  0.000  0.000  0.000  0.000  0.000  0.000  0.000  0.000  0.000  0.000  0.000  0.000  0.072
    9  0.000  0.042  0.000  0.030  0.000  0.000  0.000  0.000  0.000  0.000  0.000  0.000  0.000  0.000  0.000  0.000  0.072
   10  0.000  0.057  0.000  0.046  0.000  0.000  0.000  0.000  0.000  0.000  0.000  0.000  0.000  0.000  0.000  0.000  0.104
   11  0.000  0.000  0.000  0.009  0.000  0.000  0.000  0.000  0.000  0.000  0.000  0.000  0.000  0.000  0.000  0.000  0.010
   12  0.000  0.000  0.000  0.009  0.000  0.000  0.000  0.000  0.000  0.000  0.000  0.000  0.000  0.000  0.000  0.000  0.010
   13  0.003  0.000  0.000  0.000  0.000  0.000  0.000  0.000  0.001  0.001  0.000  0.000  0.000  0.000  0.000  0.002  0.009
   14  0.003  0.000  0.000  0.000  0.000  0.000  0.000  0.000  0.001  0.001  0.000  0.000  0.000  0.000  0.000  0.002  0.009
   15  0.003  0.000  0.000  0.000  0.000  0.000  0.000  0.000  0.001  0.001  0.000  0.000  0.000  0.000  0.000  0.002  0.009
   16  0.003  0.000  0.000  0.000  0.000  0.000  0.000  0.000  0.001  0.001  0.000  0.000  0.000  0.000  0.000  0.002  0.009
tot    0.013  0.396  0.003  0.342  0.001  0.002  0.001  0.001  0.003  0.004  0.000  0.001  0.001  0.001  0.000  0.009  0.778
```

The filled states of r²SCAN, per eV and atom, summed from VASP's projections with a Gaussian of standard deviation 0.15 eV, and the two spectra in barns per eV and atom, are below. Rows with next to no filled states are left out.

| Binding energy (eV) | O s | O p | Mo s | Mo p | Mo d | Mo f | At 1.5 keV | At 6 keV |
| --- | --- | --- | --- | --- | --- | --- | --- | --- |
| -0.4 | 0.000 | 0.001 | 0.000 | 0.000 | 0.000 | 0.000 | 2.18 | 0.0269 |
| -0.2 | 0.000 | 0.022 | 0.000 | 0.000 | 0.000 | 0.001 | 9.98 | 0.124 |
| 0.0 | 0.000 | 0.173 | 0.001 | 0.002 | 0.002 | 0.005 | 29.1 | 0.366 |
| 0.2 | 0.001 | 0.496 | 0.002 | 0.008 | 0.007 | 0.018 | 57 | 0.727 |
| 0.4 | 0.002 | 0.703 | 0.003 | 0.013 | 0.014 | 0.030 | 81.5 | 1.04 |
| 0.6 | 0.002 | 0.698 | 0.003 | 0.013 | 0.018 | 0.035 | 96.2 | 1.23 |
| 0.8 | 0.003 | 0.702 | 0.003 | 0.013 | 0.025 | 0.042 | 107 | 1.39 |
| 1.0 | 0.004 | 0.778 | 0.004 | 0.017 | 0.033 | 0.050 | 118 | 1.61 |
| 1.2 | 0.005 | 0.692 | 0.005 | 0.019 | 0.036 | 0.044 | 121 | 1.79 |
| 1.4 | 0.005 | 0.532 | 0.006 | 0.019 | 0.037 | 0.032 | 118 | 1.92 |
| 1.6 | 0.004 | 0.406 | 0.006 | 0.025 | 0.041 | 0.024 | 117 | 2.16 |
| 1.8 | 0.003 | 0.317 | 0.006 | 0.036 | 0.038 | 0.018 | 124 | 2.58 |
| 2.0 | 0.002 | 0.308 | 0.010 | 0.046 | 0.038 | 0.017 | 144 | 3.16 |
| 2.2 | 0.003 | 0.340 | 0.015 | 0.047 | 0.063 | 0.018 | 185 | 3.87 |
| 2.4 | 0.005 | 0.469 | 0.020 | 0.053 | 0.133 | 0.021 | 240 | 4.51 |
| 2.6 | 0.006 | 0.489 | 0.018 | 0.044 | 0.182 | 0.020 | 280 | 4.72 |
| 2.8 | 0.006 | 0.464 | 0.015 | 0.033 | 0.209 | 0.017 | 292 | 4.53 |
| 3.0 | 0.006 | 0.431 | 0.016 | 0.030 | 0.199 | 0.015 | 280 | 4.22 |
| 3.2 | 0.006 | 0.366 | 0.015 | 0.026 | 0.171 | 0.012 | 259 | 3.91 |
| 3.4 | 0.006 | 0.340 | 0.016 | 0.022 | 0.163 | 0.011 | 243 | 3.65 |
| 3.6 | 0.006 | 0.325 | 0.016 | 0.017 | 0.171 | 0.011 | 235 | 3.42 |
| 3.8 | 0.005 | 0.290 | 0.012 | 0.015 | 0.170 | 0.009 | 230 | 3.22 |
| 4.0 | 0.005 | 0.288 | 0.011 | 0.016 | 0.175 | 0.009 | 226 | 3.14 |
| 4.2 | 0.004 | 0.267 | 0.013 | 0.014 | 0.160 | 0.009 | 227 | 3.22 |
| 4.4 | 0.004 | 0.280 | 0.018 | 0.014 | 0.165 | 0.009 | 246 | 3.54 |
| 4.6 | 0.004 | 0.364 | 0.020 | 0.018 | 0.228 | 0.012 | 279 | 3.93 |
| 4.8 | 0.004 | 0.382 | 0.019 | 0.017 | 0.250 | 0.011 | 292 | 4.03 |
| 5.0 | 0.003 | 0.320 | 0.019 | 0.012 | 0.213 | 0.008 | 273 | 3.77 |
| 5.2 | 0.003 | 0.269 | 0.019 | 0.010 | 0.183 | 0.007 | 244 | 3.42 |
| 5.4 | 0.003 | 0.236 | 0.017 | 0.011 | 0.173 | 0.006 | 221 | 3.09 |
| 5.6 | 0.003 | 0.200 | 0.012 | 0.009 | 0.158 | 0.005 | 209 | 2.79 |
| 5.8 | 0.002 | 0.192 | 0.010 | 0.006 | 0.165 | 0.004 | 208 | 2.61 |
| 6.0 | 0.002 | 0.234 | 0.011 | 0.005 | 0.213 | 0.004 | 199 | 2.37 |
| 6.2 | 0.001 | 0.155 | 0.006 | 0.002 | 0.148 | 0.002 | 147 | 1.68 |
| 6.4 | 0.000 | 0.034 | 0.001 | 0.000 | 0.034 | 0.000 | 71.3 | 0.789 |
| 6.6 | 0.000 | 0.002 | 0.000 | 0.000 | 0.002 | 0.000 | 21.3 | 0.229 |
| 16.6 | 0.011 | 0.000 | 0.000 | 0.001 | 0.000 | 0.000 | 122 | 2.58 |
| 16.8 | 0.179 | 0.001 | 0.002 | 0.019 | 0.009 | 0.007 | 390 | 8.22 |
| 17.0 | 0.701 | 0.003 | 0.011 | 0.073 | 0.039 | 0.029 | 764 | 16.1 |
| 17.2 | 0.915 | 0.004 | 0.017 | 0.086 | 0.067 | 0.035 | 1010 | 21 |
| 17.4 | 0.779 | 0.004 | 0.015 | 0.060 | 0.082 | 0.025 | 1050 | 21.5 |
| 17.6 | 0.762 | 0.004 | 0.015 | 0.046 | 0.108 | 0.019 | 996 | 20.1 |
| 17.8 | 0.720 | 0.004 | 0.019 | 0.034 | 0.111 | 0.015 | 900 | 18.1 |
| 18.0 | 0.563 | 0.003 | 0.029 | 0.020 | 0.073 | 0.011 | 742 | 15.3 |
| 18.2 | 0.438 | 0.002 | 0.036 | 0.012 | 0.040 | 0.009 | 544 | 11.6 |
| 18.4 | 0.247 | 0.001 | 0.027 | 0.005 | 0.016 | 0.005 | 334 | 7.38 |
| 18.6 | 0.079 | 0.000 | 0.010 | 0.001 | 0.003 | 0.002 | 157 | 3.56 |
| 18.8 | 0.012 | 0.000 | 0.002 | 0.000 | 0.000 | 0.000 | 52 | 1.21 |
| 19.0 | 0.001 | 0.000 | 0.000 | 0.000 | 0.000 | 0.000 | 11.6 | 0.272 |

The peaks at 1.5 keV are below. A peak's place in LAK is the energy that has the same share of the electrons above it.

| Phase | Binding energy (eV) | In LAK (eV) | Height (b/eV per atom) | Made of |
| --- | --- | --- | --- | --- |
| MoO3 | 2.8 ± <0.1 | 2.8 | 292 | Mo d 65%, Mo p 15%, O p 13% |
| MoO3 | 4.8 ± <0.1 | 4.8 | 292 | Mo d 76% |
| MoO3 | 17.3 ± 0.5 | 17.8 | 1050 | O s 84% |

### SnO2, a competing phase

In r²SCAN, on a 9×6×6 mesh, the highest filled level is at 4.4772 eV. The settings and the last cycles are below, and then, as a sample of VASP's projections, those of the highest filled band at the first k-point. The atoms are 4 O, 2 Sn, in that order.

```
ENCUT = 500
ISMEAR = 0
SIGMA = 0.03
METAGGA = R2SCAN
LORBIT = 1
RWIGS = 0.85 1.39

       N       E                     dE             d eps       ncg     rms          rms(c)
DAV:  22    -0.847732483353E+02    0.31884E-04   -0.69832E-05  5246   0.271E-01    0.990E-03
DAV:  23    -0.847732495273E+02   -0.11921E-05   -0.25908E-05  3192   0.494E-02
   1 F= -.84773250E+02 E0= -.84773250E+02  d E =-.108724E-19

band    26 # energy    4.47724116 # occ.  2.00000000
ion      s     py     pz     px    dxy    dyz    dz2    dxz  x2-y2  fy3x2   fxyz   fyz2    fz3   fxz2   fzx2    fx3    tot
    1  0.000  0.093  0.000  0.093  0.000  0.000  0.000  0.000  0.000  0.000  0.000  0.000  0.000  0.000  0.000  0.000  0.186
    2  0.000  0.093  0.000  0.093  0.000  0.000  0.000  0.000  0.000  0.000  0.000  0.000  0.000  0.000  0.000  0.000  0.186
    3  0.000  0.093  0.000  0.093  0.000  0.000  0.000  0.000  0.000  0.000  0.000  0.000  0.000  0.000  0.000  0.000  0.186
    4  0.000  0.093  0.000  0.093  0.000  0.000  0.000  0.000  0.000  0.000  0.000  0.000  0.000  0.000  0.000  0.000  0.186
    5  0.000  0.000  0.000  0.000  0.000  0.000  0.000  0.000  0.000  0.000  0.000  0.000  0.000  0.000  0.000  0.000  0.000
    6  0.000  0.000  0.000  0.000  0.000  0.000  0.000  0.000  0.000  0.000  0.000  0.000  0.000  0.000  0.000  0.000  0.000
tot    0.000  0.372  0.000  0.372  0.000  0.000  0.000  0.000  0.000  0.000  0.000  0.000  0.000  0.000  0.000  0.000  0.745
```

In LAK, on a 9×6×6 mesh, the highest filled level is at 4.6724 eV. The settings and the last cycles are below, and then, as a sample of VASP's projections, those of the highest filled band at the first k-point. The atoms are 4 O, 2 Sn, in that order.

```
ENCUT = 500
ISMEAR = 0
SIGMA = 0.03
METAGGA = LAK
LORBIT = 1
RWIGS = 0.85 1.39

       N       E                     dE             d eps       ncg     rms          rms(c)
DAV:  13     0.255726779506E+02    0.14172E-04   -0.80815E-07  2672   0.594E-02    0.188E-02
DAV:  14     0.255726791227E+02    0.11721E-05   -0.16529E-06  2680   0.413E-02
   1 F= 0.25572679E+02 E0= 0.25572679E+02  d E =-.328873E-26

band    26 # energy    4.67235085 # occ.  2.00000000
ion      s     py     pz     px    dxy    dyz    dz2    dxz  x2-y2  fy3x2   fxyz   fyz2    fz3   fxz2   fzx2    fx3    tot
    1  0.000  0.093  0.000  0.093  0.000  0.000  0.000  0.000  0.000  0.000  0.000  0.000  0.000  0.000  0.000  0.000  0.186
    2  0.000  0.093  0.000  0.093  0.000  0.000  0.000  0.000  0.000  0.000  0.000  0.000  0.000  0.000  0.000  0.000  0.186
    3  0.000  0.093  0.000  0.093  0.000  0.000  0.000  0.000  0.000  0.000  0.000  0.000  0.000  0.000  0.000  0.000  0.186
    4  0.000  0.093  0.000  0.093  0.000  0.000  0.000  0.000  0.000  0.000  0.000  0.000  0.000  0.000  0.000  0.000  0.186
    5  0.000  0.000  0.000  0.000  0.000  0.000  0.000  0.000  0.000  0.000  0.000  0.000  0.000  0.000  0.000  0.000  0.000
    6  0.000  0.000  0.000  0.000  0.000  0.000  0.000  0.000  0.000  0.000  0.000  0.000  0.000  0.000  0.000  0.000  0.000
tot    0.000  0.371  0.000  0.371  0.000  0.000  0.000  0.000  0.000  0.000  0.000  0.000  0.000  0.000  0.000  0.000  0.742
```

The filled states of r²SCAN, per eV and atom, summed from VASP's projections with a Gaussian of standard deviation 0.15 eV, and the two spectra in barns per eV and atom, are below. Rows with next to no filled states are left out.

| Binding energy (eV) | O s | O p | Sn s | Sn p | Sn d | Sn f | At 1.5 keV | At 6 keV |
| --- | --- | --- | --- | --- | --- | --- | --- | --- |
| -0.2 | 0.000 | 0.003 | 0.000 | 0.000 | 0.000 | 0.000 | 1.38 | 0.0109 |
| 0.0 | 0.000 | 0.024 | 0.000 | 0.000 | 0.000 | 0.000 | 5.58 | 0.0485 |
| 0.2 | 0.000 | 0.083 | 0.000 | 0.000 | 0.001 | 0.001 | 18.7 | 0.179 |
| 0.4 | 0.000 | 0.215 | 0.000 | 0.001 | 0.003 | 0.003 | 52.4 | 0.542 |
| 0.6 | 0.001 | 0.535 | 0.000 | 0.002 | 0.015 | 0.012 | 115 | 1.26 |
| 0.8 | 0.001 | 0.970 | 0.001 | 0.006 | 0.033 | 0.024 | 191 | 2.19 |
| 1.0 | 0.001 | 1.006 | 0.002 | 0.008 | 0.046 | 0.024 | 252 | 3.06 |
| 1.2 | 0.002 | 0.911 | 0.003 | 0.010 | 0.061 | 0.020 | 282 | 3.6 |
| 1.4 | 0.003 | 0.703 | 0.003 | 0.013 | 0.056 | 0.014 | 278 | 3.78 |
| 1.6 | 0.004 | 0.615 | 0.003 | 0.020 | 0.052 | 0.012 | 254 | 3.69 |
| 1.8 | 0.004 | 0.480 | 0.003 | 0.022 | 0.040 | 0.010 | 218 | 3.42 |
| 2.0 | 0.006 | 0.377 | 0.003 | 0.027 | 0.030 | 0.009 | 181 | 3.11 |
| 2.2 | 0.006 | 0.306 | 0.003 | 0.028 | 0.022 | 0.008 | 153 | 2.9 |
| 2.4 | 0.006 | 0.282 | 0.004 | 0.031 | 0.018 | 0.008 | 141 | 2.89 |
| 2.6 | 0.006 | 0.310 | 0.004 | 0.041 | 0.020 | 0.008 | 141 | 3.05 |
| 2.8 | 0.006 | 0.276 | 0.004 | 0.039 | 0.017 | 0.007 | 144 | 3.25 |
| 3.0 | 0.008 | 0.334 | 0.005 | 0.051 | 0.019 | 0.008 | 147 | 3.46 |
| 3.2 | 0.006 | 0.272 | 0.005 | 0.047 | 0.016 | 0.007 | 146 | 3.64 |
| 3.4 | 0.007 | 0.267 | 0.007 | 0.056 | 0.013 | 0.007 | 152 | 4.06 |
| 3.6 | 0.008 | 0.351 | 0.010 | 0.080 | 0.015 | 0.010 | 163 | 4.59 |
| 3.8 | 0.007 | 0.325 | 0.008 | 0.079 | 0.012 | 0.010 | 165 | 4.81 |
| 4.0 | 0.006 | 0.315 | 0.007 | 0.083 | 0.011 | 0.009 | 159 | 4.79 |
| 4.2 | 0.005 | 0.274 | 0.010 | 0.075 | 0.010 | 0.007 | 153 | 4.74 |
| 4.4 | 0.007 | 0.262 | 0.017 | 0.072 | 0.011 | 0.006 | 144 | 4.6 |
| 4.6 | 0.006 | 0.211 | 0.015 | 0.061 | 0.008 | 0.005 | 128 | 4.15 |
| 4.8 | 0.004 | 0.170 | 0.009 | 0.053 | 0.007 | 0.003 | 109 | 3.58 |
| 5.0 | 0.003 | 0.148 | 0.008 | 0.049 | 0.006 | 0.003 | 98 | 3.32 |
| 5.2 | 0.005 | 0.141 | 0.016 | 0.046 | 0.005 | 0.003 | 93.7 | 3.37 |
| 5.4 | 0.007 | 0.122 | 0.028 | 0.034 | 0.005 | 0.003 | 88.1 | 3.38 |
| 5.6 | 0.007 | 0.078 | 0.029 | 0.018 | 0.004 | 0.002 | 77.8 | 3.16 |
| 5.8 | 0.007 | 0.063 | 0.034 | 0.010 | 0.004 | 0.001 | 69 | 2.93 |
| 6.0 | 0.006 | 0.052 | 0.031 | 0.007 | 0.004 | 0.001 | 66.6 | 2.94 |
| 6.2 | 0.006 | 0.054 | 0.032 | 0.008 | 0.003 | 0.001 | 78.4 | 3.62 |
| 6.4 | 0.010 | 0.102 | 0.067 | 0.015 | 0.004 | 0.003 | 103 | 4.93 |
| 6.6 | 0.012 | 0.119 | 0.089 | 0.014 | 0.005 | 0.003 | 117 | 5.79 |
| 6.8 | 0.008 | 0.088 | 0.072 | 0.008 | 0.004 | 0.001 | 116 | 5.88 |
| 7.0 | 0.007 | 0.084 | 0.070 | 0.009 | 0.003 | 0.001 | 122 | 6.35 |
| 7.2 | 0.010 | 0.138 | 0.119 | 0.014 | 0.005 | 0.002 | 136 | 7.27 |
| 7.4 | 0.007 | 0.125 | 0.111 | 0.013 | 0.003 | 0.002 | 131 | 7.13 |
| 7.6 | 0.003 | 0.081 | 0.076 | 0.007 | 0.002 | 0.001 | 104 | 5.76 |
| 7.8 | 0.003 | 0.064 | 0.063 | 0.005 | 0.002 | 0.001 | 72.8 | 4.04 |
| 8.0 | 0.002 | 0.027 | 0.028 | 0.001 | 0.001 | 0.000 | 41.6 | 2.3 |
| 8.2 | 0.000 | 0.006 | 0.006 | 0.000 | 0.000 | 0.000 | 17.2 | 0.942 |
| 8.4 | 0.000 | 0.000 | 0.001 | 0.000 | 0.000 | 0.000 | 4.81 | 0.26 |
| 15.8 | 0.003 | 0.000 | 0.000 | 0.000 | 0.002 | 0.000 | 89.3 | 1.46 |
| 16.0 | 0.053 | 0.000 | 0.002 | 0.001 | 0.026 | 0.000 | 306 | 4.99 |
| 16.2 | 0.248 | 0.002 | 0.006 | 0.005 | 0.116 | 0.001 | 646 | 10.6 |
| 16.4 | 0.421 | 0.003 | 0.007 | 0.012 | 0.184 | 0.003 | 878 | 14.4 |
| 16.6 | 0.335 | 0.003 | 0.003 | 0.012 | 0.136 | 0.004 | 833 | 13.7 |
| 16.8 | 0.237 | 0.002 | 0.002 | 0.011 | 0.087 | 0.003 | 636 | 10.6 |
| 17.0 | 0.174 | 0.002 | 0.002 | 0.009 | 0.058 | 0.003 | 467 | 7.9 |
| 17.2 | 0.148 | 0.001 | 0.002 | 0.008 | 0.043 | 0.003 | 387 | 6.7 |
| 17.4 | 0.180 | 0.002 | 0.003 | 0.011 | 0.049 | 0.003 | 384 | 6.8 |
| 17.6 | 0.169 | 0.002 | 0.005 | 0.011 | 0.045 | 0.003 | 434 | 7.84 |
| 17.8 | 0.263 | 0.003 | 0.011 | 0.017 | 0.066 | 0.004 | 518 | 9.54 |
| 18.0 | 0.322 | 0.003 | 0.012 | 0.023 | 0.071 | 0.005 | 560 | 10.5 |
| 18.2 | 0.268 | 0.002 | 0.011 | 0.019 | 0.046 | 0.004 | 528 | 10.2 |
| 18.4 | 0.293 | 0.002 | 0.014 | 0.021 | 0.039 | 0.004 | 470 | 9.32 |
| 18.6 | 0.236 | 0.002 | 0.015 | 0.016 | 0.031 | 0.003 | 399 | 8.09 |
| 18.8 | 0.170 | 0.001 | 0.016 | 0.009 | 0.024 | 0.002 | 325 | 6.72 |
| 19.0 | 0.151 | 0.001 | 0.017 | 0.007 | 0.023 | 0.001 | 269 | 5.62 |
| 19.2 | 0.113 | 0.000 | 0.016 | 0.004 | 0.021 | 0.001 | 223 | 4.67 |
| 19.4 | 0.089 | 0.000 | 0.014 | 0.002 | 0.020 | 0.000 | 182 | 3.72 |
| 19.6 | 0.051 | 0.000 | 0.009 | 0.001 | 0.015 | 0.000 | 221 | 3.77 |
| 19.8 | 0.014 | 0.000 | 0.003 | 0.000 | 0.009 | 0.000 | 887 | 12.1 |
| 20.0 | 0.001 | 0.000 | 0.000 | 0.000 | 0.235 | 0.000 | 3610 | 47.6 |
| 20.2 | 0.003 | 0.002 | 0.000 | 0.000 | 2.391 | 0.000 | 8710 | 115 |
| 20.4 | 0.014 | 0.010 | 0.002 | 0.001 | 4.985 | 0.000 | 12200 | 161 |
| 20.6 | 0.044 | 0.016 | 0.004 | 0.002 | 3.030 | 0.000 | 10600 | 140 |
| 20.8 | 0.077 | 0.013 | 0.004 | 0.003 | 1.310 | 0.001 | 6580 | 87.3 |
| 21.0 | 0.090 | 0.007 | 0.003 | 0.003 | 0.766 | 0.001 | 3870 | 51.9 |
| 21.2 | 0.110 | 0.005 | 0.003 | 0.003 | 0.634 | 0.001 | 3000 | 40.6 |
| 21.4 | 0.183 | 0.004 | 0.004 | 0.003 | 0.857 | 0.001 | 2880 | 39.2 |
| 21.6 | 0.179 | 0.003 | 0.003 | 0.002 | 0.776 | 0.001 | 2400 | 32.7 |
| 21.8 | 0.063 | 0.001 | 0.001 | 0.000 | 0.260 | 0.000 | 1370 | 18.6 |
| 22.0 | 0.006 | 0.000 | 0.000 | 0.000 | 0.025 | 0.000 | 484 | 6.61 |
| 22.2 | 0.000 | 0.000 | 0.000 | 0.000 | 0.001 | 0.000 | 103 | 1.4 |

The peaks at 1.5 keV are below. A peak's place in LAK is the energy that has the same share of the electrons above it.

| Phase | Binding energy (eV) | In LAK (eV) | Height (b/eV per atom) | Made of |
| --- | --- | --- | --- | --- |
| SnO2 | 1.3 ± <0.1 | 1.3 | 283 | Sn d 71%, O p 23% |
| SnO2 | 3.7 ± <0.1 | 3.7 | 165 | Sn p 45%, Sn d 29%, O p 16% |
| SnO2 | 7.3 ± 0.1 | 7.2 | 137 | Sn s 69% |
| SnO2 | 16.5 ± 0.5 | 17.0 | 888 | Sn d 57%, O s 41% |
| SnO2 | 18.0 ± 0.4 | 18.4 | 560 | O s 55%, Sn d 39% |
| SnO2 | 20.4 ± 0.2 | 20.6 | 12200 | Sn d 100% |

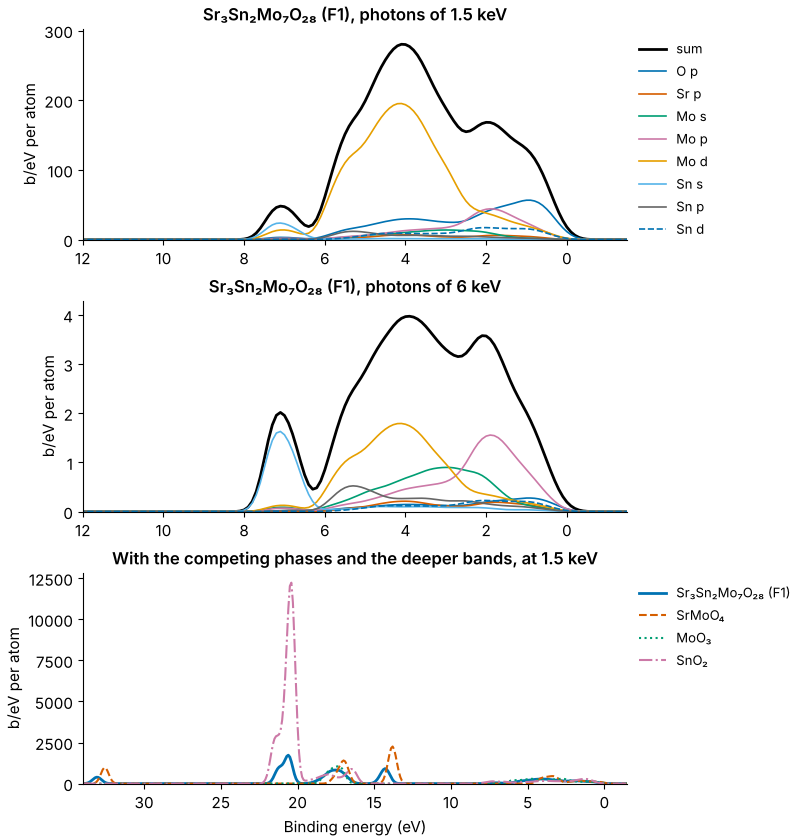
The valence photoemission of Sr3Sn2Mo7O28 (F1) in r²SCAN without spin–orbit coupling, by orbital at two photon energies, and beside its competing phases. Each crystal's energies are counted from its own valence top, or Fermi level if it has no gap, and lines are drawn 0.6 eV wide. The first two panels are scaled to the upper band, so a deeper peak may run off them.

### Wall times

Each is the whole time from the start to the converged result. Like runs can differ several times over from one machine to another.

```
VASP, r²SCAN, valence states, Sr3Sn2Mo7O28 (F1-1), 40 atoms, 500 eV, 4×4×3 k-points: 16.6 min on 16 virtual CPU cores (AMD EPYC)
VASP, LAK, valence states, Sr3Sn2Mo7O28 (F1-1), 40 atoms, 500 eV, 4×4×3 k-points: 18.1 min on 16 virtual CPU cores (AMD EPYC)
VASP, r²SCAN, valence states, SrMoO4, 12 atoms, 500 eV, 6×6×5 k-points: 2.0 min on 16 virtual CPU cores (AMD EPYC)
VASP, LAK, valence states, SrMoO4, 12 atoms, 500 eV, 6×6×5 k-points: 2.6 min on 16 virtual CPU cores (AMD EPYC)
VASP, r²SCAN, valence states, MoO3, 16 atoms, 500 eV, 6×5×4 k-points: 2.1 min on 16 virtual CPU cores (AMD EPYC)
VASP, LAK, valence states, MoO3, 16 atoms, 500 eV, 6×5×4 k-points: 2.0 min on 16 virtual CPU cores (Intel(R) Xeon(R) Processor)
VASP, r²SCAN, valence states, SnO2, 6 atoms, 500 eV, 9×6×6 k-points: 1.2 min on 16 virtual CPU cores (AMD EPYC)
VASP, LAK, valence states, SnO2, 6 atoms, 500 eV, 9×6×6 k-points: 0.70 min on 16 virtual CPU cores (AMD EPYC)
```

## X-ray absorption at the K edges of Sr3Sn2Mo7O28, polymorph F1

At a K edge an X-ray lifts a 1s electron into the empty states that have p character at the same atom. The edge's place follows the atom's charge, and its shape the neighbours' arrangement, so it is a fingerprint of the site that needs no long-range order. An electron-loss spectrum at small angles has the same shape.

The hole pulls those states down, so it is put in. For each absorbing site a supercell is converged in r²SCAN at a cutoff of 450 eV, with the atoms held and one electron taken from that atom's 1s shell. With that density held, many more bands are found on a mesh at least as fine, and VASP sums the dipole transitions into the imaginary permittivity ε₂. It prints that multiplied by the factor CH_AMPLIFICATION, and the cross-section is σ = ωε₂V/c, with V the supercell's volume.

A transition's energy is the cost of making the hole, plus the empty level's own energy, which in a metal is counted from the Fermi level. That holds a constant of the absorber's PAW file, so only differences between crystals have meaning. The absorbing atom can have a fuller PAW file than the others, with its hole or without, so one supercell's energy and count of electrons can differ from one absorbing element to the next. The holes are made on sites that are picked to differ in the ground state's core levels and in neighbours, and each stands for the sites that are most like it in both. Quadrupole transitions, spin–orbit coupling, vibrations, multiplets and the hole's lifetime are left out.

Ordering of polymorph F1: F1-1, P1, 40 atoms, standing for orderings with 83% of the polymorph's weight at 300 K.

For reference, SrMoO4, MoO3 and SnO2 are relaxed in the same way and put through the same calculation. They made up the lowest mixture of competing phases at 0 K in the learned potential of the structure search. DFT may favour another mixture, so a sample that split could hold other phases, with other spectra.

### Sr3Sn2Mo7O28, polymorph F1, ordering F1-1

Within 0.02 Å its space group is P1, and its cell of 40 atoms has these vectors in Å, which fix x, y and z: a₁ = (7.4191, -0.0010, 0.0013); a₂ = (-1.3095, 7.3250, -0.0003); a₃ = (-0.0167, -3.5132, 9.4619). Each atom's number in VASP's tables for this cell (a supercell has its own), its site and its fractional coordinates are:

(This output is printed above, under “Core-level photoemission of Sr3Sn2Mo7O28, polymorph F1”.)

(This table is printed above, under “NMR shieldings of Sr3Sn2Mo7O28, polymorph F1”.)

Its holes are made in a supercell of 80 atoms, in which a hole's images lie at least 9.5 Å away. The electron leaves the cell, whose charge a uniform background cancels.

With this electronic permittivity, from r²SCAN for independent particles, the images' energy is 0.379 eV.

```
  frequency dependent      REAL DIELECTRIC FUNCTION (independent particle, no local field effects) density-density
     E(ev)        X           Y           Z
  ------------------------------------------------
    0.000000    5.398614    5.510611    5.150982
```

Only the diagonal is shown and used.

A hole in O4's 1s shell, on a 2×2×2 mesh. The settings with the hole are below, and then the last cycles without it and with it.

(This output is printed above, under “Core-level photoemission of Sr3Sn2Mo7O28, polymorph F1”.)

The transitions use 880 bands on a 3×3×3 mesh, and are amplified 10000 times. These are VASP's rows round the strongest, with the energy in eV on its own scale and ε₂ along xx, yy and zz, cut of the off-diagonal columns, which aren't used:

```
    518.889585106922      0.000213222822      0.000100876739      0.005328958997
    518.913178163038      0.002206892978      0.001038164953      0.054582942644
    518.936771219155      0.014791631599      0.006919131835      0.362054920036
    518.960364275271      0.064221446924      0.029872935518      1.555781424385
    518.983957331388      0.180889902256      0.083588016898      4.331699947075
    519.007550387504      0.334605664739      0.152053821053      7.815160381058
    519.031143443620      0.446437625545      0.184521492850      9.142600775578
    519.054736499737      0.667725693579      0.178671143828      6.982049039154
    519.078329555853      1.646804817883      0.242918617585      3.677450394589
    519.101922611969      3.927752622512      0.477742928231      1.831483258814
    519.125515668086      6.449384389990      0.761876909580      1.478824095469
    519.149108724202      6.859000615454      0.807077631766      1.368407457834
    519.172701780318      4.687611051173      0.551174276567      0.916592774775
```

In the strongest row the mean of xx, yy and zz is 3.26, so before any further broadening σ = 519.0 eV × (3.26/10000) × 1028 Å³/(ħc = 1973.3 eV Å) = 8.81 Mb, as 1 Å² is 100 Mb. The table's scale differs from the bands' by a constant, and on theirs that row is at 4.33 eV.

With the PAW file's arbitrary constant, the hole changes the energy by (-1205.503) − (-1074.992) = -130.512 eV, and the lowest empty level is at 4.314 eV. So on the scale with that constant, which isn't the photon's energy, the transitions begin at -126.197 eV. This site stands for O4, O7, O9, O21.

A hole in O8's 1s shell, on a 2×2×2 mesh. The settings with the hole are below, and then the last cycles without it and with it.

(This output is printed above, under “Core-level photoemission of Sr3Sn2Mo7O28, polymorph F1”.)

The transitions use 880 bands on a 3×3×3 mesh, and are amplified 10000 times. These are VASP's rows round the strongest, with the energy in eV on its own scale and ε₂ along xx, yy and zz, cut of the off-diagonal columns, which aren't used:

```
    518.858722234553      0.005758764759      0.000070720505      0.000991754097
    518.882163092752      0.053779591004      0.000662232811      0.009263828532
    518.905603950951      0.325222463546      0.004015727904      0.056034311258
    518.929044809149      1.273500546570      0.015767718032      0.219468953786
    518.952485667348      3.228766309588      0.040083952062      0.556556014648
    518.975926525547      5.299564586877      0.065963051289      0.913706376441
    518.999367383746      5.630445489264      0.070255177999      0.970951534963
    519.022808241945      3.871373077095      0.048418597170      0.667729820083
    519.046249100144      1.722336035696      0.021587569520      0.297115965785
    519.069689958343      0.495684010123      0.006225145270      0.085521605730
    519.093130816542      0.092262402539      0.001160762607      0.015920195060
    519.116571674741      0.011103848138      0.000139919774      0.001916193356
    519.140012532940      0.000863866682      0.000010900630      0.000149088498
```

In the strongest row the mean of xx, yy and zz is 2.22, so before any further broadening σ = 519.0 eV × (2.22/10000) × 1028 Å³/(ħc = 1973.3 eV Å) = 6.02 Mb, as 1 Å² is 100 Mb. The table's scale differs from the bands' by a constant, and on theirs that row is at 4.30 eV.

With the PAW file's arbitrary constant, the hole changes the energy by (-1205.630) − (-1074.980) = -130.650 eV, and the lowest empty level is at 4.280 eV. So on the scale with that constant, which isn't the photon's energy, the transitions begin at -126.369 eV. This site stands for O8, O19.

A hole in O14's 1s shell, on a 2×2×2 mesh. The settings with the hole are below, and then the last cycles without it and with it.

(This output is printed above, under “Core-level photoemission of Sr3Sn2Mo7O28, polymorph F1”.)

The transitions use 880 bands on a 3×3×3 mesh, and are amplified 10000 times. These are VASP's rows round the strongest, with the energy in eV on its own scale and ε₂ along xx, yy and zz, cut of the off-diagonal columns, which aren't used:

```
    518.902672024914      0.000150197078      0.000014571768      0.001671499650
    518.926121522090      0.001804610772      0.000175695727      0.020100487395
    518.949571019266      0.014002006023      0.001368371277      0.156105747500
    518.973020516443      0.070167254461      0.006884820411      0.783060494371
    518.996470013619      0.227126533717      0.022380865795      2.537385260931
    519.019919510795      0.474941597713      0.047011405259      5.311785295026
    519.043369007971      0.641650717885      0.063813738240      7.184606472756
    519.066818505148      0.560127868407      0.055981890457      6.279362243989
    519.090268002324      0.315969782885      0.031742109833      3.546626962504
    519.113717499500      0.115188544527      0.011633407248      1.294598920633
    519.137166996677      0.027143564705      0.002757692736      0.305423667737
    519.160616493853      0.004226239765      0.000464781980      0.046595212659
    519.184065991029      0.001917480095      0.000733500822      0.004948760138
```

In the strongest row the mean of xx, yy and zz is 2.63, so before any further broadening σ = 519.0 eV × (2.63/10000) × 1028 Å³/(ħc = 1973.3 eV Å) = 7.11 Mb, as 1 Å² is 100 Mb. The table's scale differs from the bands' by a constant, and on theirs that row is at 4.34 eV.

With the PAW file's arbitrary constant, the hole changes the energy by (-1205.833) − (-1074.982) = -130.852 eV, and the lowest empty level is at 4.340 eV. So on the scale with that constant, which isn't the photon's energy, the transitions begin at -126.512 eV. This site stands for O10, O11, O13, O14, O25, O28.

A hole in O17's 1s shell, on a 2×2×2 mesh. The settings with the hole are below, and then the last cycles without it and with it.

(This output is printed above, under “Core-level photoemission of Sr3Sn2Mo7O28, polymorph F1”.)

The transitions use 880 bands on a 3×3×3 mesh, and are amplified 10000 times. These are VASP's rows round the strongest, with the energy in eV on its own scale and ε₂ along xx, yy and zz, cut of the off-diagonal columns, which aren't used:

```
    518.516116993752      0.002576681422      0.000004719964      0.000128920674
    518.539631477489      0.031792822710      0.000058500203      0.001592716013
    518.563145961226      0.253124579206      0.000467763038      0.012695831693
    518.586660444963      1.300222688897      0.002412541469      0.065287406454
    518.610174928700      4.308340355722      0.008024655364      0.216556716373
    518.633689412437      9.207316947050      0.017210635554      0.463242633238
    518.657203896173     12.688269654404      0.023795694140      0.638932251864
    518.680718379910     11.272722070716      0.021205111259      0.568095684342
    518.704232863647      6.455362104188      0.012176784667      0.325549895986
    518.727747347384      2.382239204770      0.004504895236      0.120213087022
    518.751261831121      0.566410645411      0.001073517281      0.028597888518
    518.774776314858      0.086749935508      0.000164748363      0.004382041952
    518.798290798595      0.008556816626      0.000016279471      0.000432409390
```

In the strongest row the mean of xx, yy and zz is 4.45, so before any further broadening σ = 518.7 eV × (4.45/10000) × 1028 Å³/(ħc = 1973.3 eV Å) = 12 Mb, as 1 Å² is 100 Mb. The table's scale differs from the bands' by a constant, and on theirs that row is at 3.95 eV.

With the PAW file's arbitrary constant, the hole changes the energy by (-1205.537) − (-1074.991) = -130.546 eV, and the lowest empty level is at 3.953 eV. So on the scale with that constant, which isn't the photon's energy, the transitions begin at -126.593 eV. This site stands for O17, O18.

A hole in O22's 1s shell, on a 2×2×2 mesh. The settings with the hole are below, and then the last cycles without it and with it.

(This output is printed above, under “Core-level photoemission of Sr3Sn2Mo7O28, polymorph F1”.)

The transitions use 880 bands on a 3×3×3 mesh, and are amplified 10000 times. These are VASP's rows round the strongest, with the energy in eV on its own scale and ε₂ along xx, yy and zz, cut of the off-diagonal columns, which aren't used:

```
    523.693646107702      0.040756041647      0.262990720407      0.725990061712
    523.716944789929      0.055268689779      0.375939457481      0.791256669013
    523.740243472157      0.072479009282      0.518102775493      0.882706058841
    523.763542154384      0.088164513208      0.672146516231      0.956741495969
    523.786840836611      0.096641582150      0.850474374108      1.065620439179
    523.810139518838      0.090156628626      1.017989562708      1.197539303304
    523.833438201065      0.071411270706      1.085754556113      1.280238783674
    523.856736883292      0.053944946273      1.010180275600      1.303893305042
    523.880035565519      0.045527266036      0.857875991340      1.306965157977
    523.903334247746      0.042497161613      0.705508242241      1.232860141657
    523.926632929973      0.039892636841      0.556364674447      0.988661382977
    523.949931612200      0.038094864825      0.413397841968      0.661930881831
    523.973230294427      0.040366370272      0.319865989670      0.446554749060
```

In the strongest row the mean of xx, yy and zz is 0.812, so before any further broadening σ = 523.8 eV × (0.812/10000) × 1028 Å³/(ħc = 1973.3 eV Å) = 2.22 Mb, as 1 Å² is 100 Mb. The table's scale differs from the bands' by a constant, and on theirs that row is at 9.13 eV.

With the PAW file's arbitrary constant, the hole changes the energy by (-1206.264) − (-1074.974) = -131.290 eV, and the lowest empty level is at 4.941 eV. So on the scale with that constant, which isn't the photon's energy, the transitions begin at -126.350 eV. This site stands for O5, O20, O22.

A hole in O24's 1s shell, on a 2×2×2 mesh. The settings with the hole are below, and then the last cycles without it and with it.

(This output is printed above, under “Core-level photoemission of Sr3Sn2Mo7O28, polymorph F1”.)

The transitions use 880 bands on a 3×3×3 mesh, and are amplified 10000 times. These are VASP's rows round the strongest, with the energy in eV on its own scale and ε₂ along xx, yy and zz, cut of the off-diagonal columns, which aren't used:

```
    519.209896857785      0.003670750880      0.002755476897      0.005411639537
    519.233327720543      0.030862995239      0.023186661256      0.045490512079
    519.256758583302      0.169092537587      0.127185641815      0.249167782600
    519.280189446060      0.606474351150      0.456924384603      0.893380702909
    519.303620308818      1.432386490941      1.081587125334      2.109173881286
    519.327051171576      2.243205160957      1.698697007773      3.301613367963
    519.350482034334      2.345994855326      1.782691014635      3.451284644133
    519.373912897093      1.648189911776      1.257285450737      2.423659919431
    519.397343759851      0.780351342684      0.597635570843      1.147110594845
    519.420774622609      0.248850228966      0.191292502374      0.365733048025
    519.444205485367      0.053231904473      0.041051089801      0.078230905897
    519.467636348125      0.007589528735      0.005868454748      0.011156480780
    519.491067210884      0.000721224042      0.000574265936      0.001106213549
```

In the strongest row the mean of xx, yy and zz is 2.53, so before any further broadening σ = 519.4 eV × (2.53/10000) × 1028 Å³/(ħc = 1973.3 eV Å) = 6.84 Mb, as 1 Å² is 100 Mb. The table's scale differs from the bands' by a constant, and on theirs that row is at 4.65 eV.

With the PAW file's arbitrary constant, the hole changes the energy by (-1206.248) − (-1074.986) = -131.262 eV, and the lowest empty level is at 4.629 eV. So on the scale with that constant, which isn't the photon's energy, the transitions begin at -126.633 eV. This site stands for O1, O24.

A hole in O26's 1s shell, on a 2×2×2 mesh. The settings with the hole are below, and then the last cycles without it and with it.

(This output is printed above, under “Core-level photoemission of Sr3Sn2Mo7O28, polymorph F1”.)

The transitions use 880 bands on a 3×3×3 mesh, and are amplified 10000 times. These are VASP's rows round the strongest, with the energy in eV on its own scale and ε₂ along xx, yy and zz, cut of the off-diagonal columns, which aren't used:

```
    522.157399510372      0.113143355387      0.051477633579      0.238491355670
    522.180875141361      0.092814069756      0.042683381850      0.197905713636
    522.204350772349      0.143187094957      0.058432973079      0.330500639757
    522.227826403338      0.341408372111      0.135297284063      0.852089152210
    522.251302034327      0.738948897696      0.299176744256      1.947773457227
    522.274777665316      1.253877457107      0.521146919542      3.448335154321
    522.298253296305      1.606749579058      0.685662625497      4.574801797535
    522.321728927294      1.519567381872      0.665887997294      4.453886923974
    522.345204558282      1.046091501064      0.471451839633      3.145975849121
    522.368680189271      0.539227533036      0.254732505603      1.677691180923
    522.392155820260      0.264547869801      0.142382652653      0.885089033719
    522.415631451249      0.208517426990      0.133470634080      0.761845441698
    522.439107082238      0.228715145805      0.158800834997      0.894275416368
```

In the strongest row the mean of xx, yy and zz is 2.29, so before any further broadening σ = 522.3 eV × (2.29/10000) × 1028 Å³/(ħc = 1973.3 eV Å) = 6.23 Mb, as 1 Å² is 100 Mb. The table's scale differs from the bands' by a constant, and on theirs that row is at 7.59 eV.

With the PAW file's arbitrary constant, the hole changes the energy by (-1205.499) − (-1074.978) = -130.521 eV, and the lowest empty level is at 4.698 eV. So on the scale with that constant, which isn't the photon's energy, the transitions begin at -125.823 eV. This site stands for O3, O26.

A hole in O27's 1s shell, on a 2×2×2 mesh. The settings with the hole are below, and then the last cycles without it and with it.

(This output is printed above, under “Core-level photoemission of Sr3Sn2Mo7O28, polymorph F1”.)

The transitions use 880 bands on a 3×3×3 mesh, and are amplified 10000 times. These are VASP's rows round the strongest, with the energy in eV on its own scale and ε₂ along xx, yy and zz, cut of the off-diagonal columns, which aren't used:

```
    519.268096156790      0.003176448776      0.000313771228      0.002381310571
    519.291492620434      0.028084362572      0.002788841590      0.021068805731
    519.314889084079      0.161454042151      0.016115497443      0.121219536417
    519.338285547723      0.603537381876      0.060543377279      0.453549382317
    519.361682011367      1.466935004793      0.147863523938      1.103510443489
    519.385078475012      2.318049877286      0.234731902563      1.745745744846
    519.408474938656      2.381057023957      0.242172453716      1.795420092168
    519.431871402301      1.589504024004      0.162340533688      1.200157989094
    519.455267865945      0.689432602178      0.070692555460      0.521300019785
    519.478664329589      0.194241562582      0.019992055909      0.147092887567
    519.502060793234      0.035540324825      0.003677755280      0.026957802072
    519.525457256878      0.004260250651      0.000533013195      0.003262607223
    519.548853720523      0.000669644191      0.000870127406      0.000742274651
```

In the strongest row the mean of xx, yy and zz is 1.47, so before any further broadening σ = 519.4 eV × (1.47/10000) × 1028 Å³/(ħc = 1973.3 eV Å) = 3.99 Mb, as 1 Å² is 100 Mb. The table's scale differs from the bands' by a constant, and on theirs that row is at 4.70 eV.

With the PAW file's arbitrary constant, the hole changes the energy by (-1206.097) − (-1074.980) = -131.117 eV, and the lowest empty level is at 4.687 eV. So on the scale with that constant, which isn't the photon's energy, the transitions begin at -126.430 eV. This site stands for O2, O6, O12, O15, O16, O23, O27.

A hole in Sr1's 1s shell, on a 2×2×2 mesh. The settings with the hole are below, and then the last cycles without it and with it.

```
ENCUT = 450
LREAL = Auto
NBANDS = 302
ISMEAR = 0
SIGMA = 0.03
METAGGA = R2SCAN
ICORELEVEL = 2
CLNT = 2
CLN = 1
CLL = 0
CLZ = 1
NELECT = 580.0

       N       E                     dE             d eps       ncg     rms          rms(c)
DAV:   9    -0.107972817763E+04    0.97534E-05   -0.10198E-03  5184   0.672E-02    0.369E-02
DAV:  10    -0.107972817118E+04    0.64458E-05   -0.96429E-05  2760   0.300E-02
   1 F= -.10797282E+04 E0= -.10797282E+04  d E =-.393294E-13
the core state eigenenergies are
  57-  1s -16009.0032  2s  -2175.8866  2p  -1937.0840  3s   -335.3511  3p   -257.0025
       3d   -127.2593

       N       E                     dE             d eps       ncg     rms          rms(c)
DAV:  39    -0.825929135959E+03    0.15615E-03   -0.22039E-04  3448   0.458E-02    0.504E-02
DAV:  40    -0.825929084946E+03    0.51013E-04   -0.19350E-04  3328   0.320E-02
   1 F= -.82592908E+03 E0= -.82592908E+03  d E =-.529870E-17
```

The transitions use 880 bands on a 3×3×3 mesh, and are amplified 1e+07 times. These are VASP's rows round the strongest, with the energy in eV on its own scale and ε₂ along xx, yy and zz, cut of the off-diagonal columns, which aren't used:

```
  15952.441471452752      0.475902388103      0.229366600027      0.344623792627
  15952.466323467010      0.348944725367      0.221994967852      0.331638802898
  15952.491175481269      0.290342005179      0.211110665676      0.315487874792
  15952.516027495527      0.308144164602      0.228317802970      0.325747737803
  15952.540879509785      0.356442452233      0.281353762204      0.360672724347
  15952.565731524044      0.399175209151      0.347492980303      0.397786687594
  15952.590583538302      0.441079385942      0.387663296706      0.404153273189
  15952.615435552560      0.468108576924      0.376197404923      0.356605006252
  15952.640287566819      0.433442376641      0.335331410527      0.282190059734
  15952.665139581077      0.346002387692      0.298329300651      0.231003935243
  15952.689991595336      0.285034068791      0.276345904916      0.219198005000
  15952.714843609594      0.310159010604      0.271386363616      0.242258959774
  15952.739695623852      0.397466338858      0.266795500155      0.295390362275
```

In the strongest row the mean of xx, yy and zz is 0.411, so before any further broadening σ = 15952.6 eV × (0.411/1e+07) × 1028 Å³/(ħc = 1973.3 eV Å) = 0.0342 Mb, as 1 Å² is 100 Mb. The table's scale differs from the bands' by a constant, and on theirs that row is at 18.52 eV.

With the PAW file's arbitrary constant, the hole changes the energy by (-825.929) − (-1079.728) = 253.799 eV, and the lowest empty level is at 5.265 eV. So on the scale with that constant, which isn't the photon's energy, the transitions begin at 259.064 eV. This site stands for Sr1.

A hole in Sr2's 1s shell, on a 2×2×2 mesh. The settings with the hole are below, and then the last cycles without it and with it.

```
ENCUT = 450
LREAL = Auto
NBANDS = 302
ISMEAR = 0
SIGMA = 0.03
METAGGA = R2SCAN
ICORELEVEL = 2
CLNT = 2
CLN = 1
CLL = 0
CLZ = 1
NELECT = 580.0

       N       E                     dE             d eps       ncg     rms          rms(c)
DAV:   9    -0.107972879735E+04    0.30801E-04   -0.12339E-03  5184   0.735E-02    0.388E-02
DAV:  10    -0.107972879084E+04    0.65077E-05   -0.11173E-04  2768   0.320E-02
   1 F= -.10797288E+04 E0= -.10797288E+04  d E =-.961842E-12
the core state eigenenergies are
  57-  1s -16008.8427  2s  -2175.7302  2p  -1936.9272  3s   -335.1991  3p   -256.8506
       3d   -127.1076

       N       E                     dE             d eps       ncg     rms          rms(c)
DAV:  32    -0.826064479388E+03    0.94577E-04   -0.15948E-03  5704   0.871E-02    0.125E+00
DAV:  33    -0.826064490616E+03   -0.11228E-04   -0.11969E-04  2816   0.356E-02
   1 F= -.82606449E+03 E0= -.82606449E+03  d E =-.400296E-19
```

The transitions use 880 bands on a 3×3×3 mesh, and are amplified 1e+07 times. These are VASP's rows round the strongest, with the energy in eV on its own scale and ε₂ along xx, yy and zz, cut of the off-diagonal columns, which aren't used:

```
  15955.405874748585      0.306966945946      0.365860967518      0.409270819077
  15955.430726870789      0.267268871940      0.403701179453      0.346873206439
  15955.455578992993      0.234867260612      0.447941631667      0.357858073385
  15955.480431115195      0.232953366843      0.508088201823      0.421222418295
  15955.505283237399      0.265164185154      0.575300076387      0.453632996628
  15955.530135359601      0.312666389384      0.635697909318      0.427586824087
  15955.554987481804      0.358367183419      0.653872178363      0.389128868916
  15955.579839604008      0.381811993236      0.588163210705      0.373916941235
  15955.604691726210      0.353020940140      0.467040576575      0.365191911326
  15955.629543848414      0.287962868370      0.367117391820      0.337326650539
  15955.654395970616      0.247469538693      0.310979405251      0.310690195624
  15955.679248092820      0.247812433756      0.274261101607      0.317764137400
  15955.704100215024      0.252286181023      0.249370662717      0.351159271010
```

In the strongest row the mean of xx, yy and zz is 0.467, so before any further broadening σ = 15955.6 eV × (0.467/1e+07) × 1028 Å³/(ħc = 1973.3 eV Å) = 0.0388 Mb, as 1 Å² is 100 Mb. The table's scale differs from the bands' by a constant, and on theirs that row is at 21.48 eV.

With the PAW file's arbitrary constant, the hole changes the energy by (-826.064) − (-1079.729) = 253.664 eV, and the lowest empty level is at 5.299 eV. So on the scale with that constant, which isn't the photon's energy, the transitions begin at 258.963 eV. This site stands for Sr2.

A hole in Sr3's 1s shell, on a 2×2×2 mesh. The settings with the hole are below, and then the last cycles without it and with it.

```
ENCUT = 450
LREAL = Auto
NBANDS = 302
ISMEAR = 0
SIGMA = 0.03
METAGGA = R2SCAN
ICORELEVEL = 2
CLNT = 2
CLN = 1
CLL = 0
CLZ = 1
NELECT = 580.0

       N       E                     dE             d eps       ncg     rms          rms(c)
DAV:   9    -0.107972498018E+04    0.23761E-04   -0.12916E-03  5192   0.755E-02    0.398E-02
DAV:  10    -0.107972496966E+04    0.10528E-04   -0.12111E-04  2768   0.336E-02
   1 F= -.10797250E+04 E0= -.10797250E+04  d E =-.147956E-13
the core state eigenenergies are
  57-  1s -16009.2174  2s  -2176.0980  2p  -1937.2959  3s   -335.5525  3p   -257.2038
       3d   -127.4608

       N       E                     dE             d eps       ncg     rms          rms(c)
DAV:  36    -0.825675170189E+03    0.32809E-03   -0.55743E-04  4576   0.527E-02    0.747E-01
DAV:  37    -0.825675103851E+03    0.66338E-04   -0.31233E-04  4088   0.412E-02
   1 F= -.82567510E+03 E0= -.82567510E+03  d E =-.793077E-40
```

The transitions use 880 bands on a 3×3×3 mesh, and are amplified 1e+07 times. These are VASP's rows round the strongest, with the energy in eV on its own scale and ε₂ along xx, yy and zz, cut of the off-diagonal columns, which aren't used:

```
  15950.389582331500      0.258733175964      0.209838632137      0.545587336278
  15950.414439885710      0.279751585933      0.205244405200      0.506416310732
  15950.439297439922      0.268530057402      0.207832282995      0.408840253181
  15950.464154994133      0.261711700345      0.231921234189      0.356619549709
  15950.489012548343      0.284621069924      0.270546486580      0.417002424185
  15950.513870102555      0.315983750805      0.300545114958      0.561757215304
  15950.538727656767      0.315508331555      0.292495383249      0.678811936020
  15950.563585210977      0.277976764365      0.244813196476      0.669331918769
  15950.588442765189      0.236808528214      0.197870291228      0.566871689666
  15950.613300319399      0.227984311360      0.192195631292      0.496253119654
  15950.638157873611      0.252762779803      0.222838382256      0.508476803452
  15950.663015427823      0.282224330777      0.251713287609      0.550728226813
  15950.687872982033      0.294525760034      0.253164480045      0.561509016321
```

In the strongest row the mean of xx, yy and zz is 0.429, so before any further broadening σ = 15950.5 eV × (0.429/1e+07) × 1028 Å³/(ħc = 1973.3 eV Å) = 0.0357 Mb, as 1 Å² is 100 Mb. The table's scale differs from the bands' by a constant, and on theirs that row is at 16.47 eV.

With the PAW file's arbitrary constant, the hole changes the energy by (-825.675) − (-1079.725) = 254.050 eV, and the lowest empty level is at 5.323 eV. So on the scale with that constant, which isn't the photon's energy, the transitions begin at 259.373 eV. This site stands for Sr3.

A hole in Mo1's 1s shell, on a 2×2×2 mesh. The settings with the hole are below, and then the last cycles without it and with it.

```
ENCUT = 450
LREAL = Auto
NBANDS = 303
ISMEAR = 0
SIGMA = 0.03
NELECT = 582.0
METAGGA = R2SCAN
ICORELEVEL = 2
CLNT = 3
CLN = 1
CLL = 0
CLZ = 1

       N       E                     dE             d eps       ncg     rms          rms(c)
DAV:   8    -0.107579664545E+04   -0.63343E-04   -0.18484E-03  5944   0.970E-02    0.667E-02
DAV:   9    -0.107579663280E+04    0.12656E-04   -0.18875E-04  2936   0.464E-02
   1 F= -.10757966E+04 E0= -.10757966E+04  d E =-.464405E-12
the core state eigenenergies are
  63-  1s -19911.1137  2s  -2829.3604  2p  -2534.3799  3s   -487.4942  3p   -389.5444
       3d   -229.9673

       N       E                     dE             d eps       ncg     rms          rms(c)
DAV:  14    -0.903583904149E+03    0.17684E-03   -0.15382E-03  5368   0.916E-02    0.967E-02
DAV:  15    -0.903583879535E+03    0.24615E-04   -0.29298E-04  3920   0.535E-02
   1 F= -.90358388E+03 E0= -.90358388E+03  d E =-.271679E-28
```

The transitions use 880 bands on a 3×3×3 mesh, and are amplified 2e+07 times. These are VASP's rows round the strongest, with the energy in eV on its own scale and ε₂ along xx, yy and zz, cut of the off-diagonal columns, which aren't used:

```
  19821.143180042243      0.000008191890      0.000043380186      0.000099487403
  19821.168419424637      0.000144286023      0.000763522331      0.001751382488
  19821.193658807031      0.001531387030      0.008097721682      0.018578081438
  19821.218898189429      0.009794750907      0.051753843280      0.118755927552
  19821.244137571823      0.037754893774      0.199335891487      0.457476271006
  19821.269376954220      0.087709049426      0.462713613709      1.062089907344
  19821.294616336614      0.122806854608      0.647350729657      1.486106888488
  19821.319855719012      0.103638059542      0.545858439572      1.253277594044
  19821.345095101406      0.052715857199      0.277422317338      0.637031575508
  19821.370334483800      0.016161840734      0.084982025225      0.195161674272
  19821.395573866197      0.002986519923      0.015690461451      0.036036848286
  19821.420813248591      0.000332627256      0.001746068390      0.004010623575
  19821.446052630989      0.000022328328      0.000117109726      0.000269016784
```

In the strongest row the mean of xx, yy and zz is 0.752, so before any further broadening σ = 19821.3 eV × (0.752/2e+07) × 1028 Å³/(ħc = 1973.3 eV Å) = 0.0388 Mb, as 1 Å² is 100 Mb. The table's scale differs from the bands' by a constant, and on theirs that row is at 4.06 eV.

With the PAW file's arbitrary constant, the hole changes the energy by (-903.584) − (-1075.797) = 172.213 eV, and the lowest empty level is at 3.302 eV. So on the scale with that constant, which isn't the photon's energy, the transitions begin at 175.515 eV. This site stands for Mo1.

A hole in Mo2's 1s shell, on a 2×2×2 mesh. The settings with the hole are below, and then the last cycles without it and with it.

```
ENCUT = 450
LREAL = Auto
NBANDS = 303
ISMEAR = 0
SIGMA = 0.03
NELECT = 582.0
METAGGA = R2SCAN
ICORELEVEL = 2
CLNT = 3
CLN = 1
CLL = 0
CLZ = 1

       N       E                     dE             d eps       ncg     rms          rms(c)
DAV:   8    -0.107580617417E+04   -0.71900E-04   -0.13687E-03  5992   0.827E-02    0.619E-02
DAV:   9    -0.107580615851E+04    0.15662E-04   -0.14968E-04  2794   0.423E-02
   1 F= -.10758062E+04 E0= -.10758062E+04  d E =-.316350E-18
the core state eigenenergies are
  63-  1s -19911.1554  2s  -2829.4155  2p  -2534.4349  3s   -487.5339  3p   -389.5843
       3d   -230.0092

       N       E                     dE             d eps       ncg     rms          rms(c)
DAV:  13    -0.903567999269E+03    0.35857E-03   -0.11622E-03  6944   0.122E-01    0.947E-02
DAV:  14    -0.903567984164E+03    0.15105E-04   -0.65480E-04  4176   0.607E-02
   1 F= -.90356798E+03 E0= -.90356798E+03  d E =-.410211E-34
```

The transitions use 880 bands on a 3×3×3 mesh, and are amplified 2e+07 times. These are VASP's rows round the strongest, with the energy in eV on its own scale and ε₂ along xx, yy and zz, cut of the off-diagonal columns, which aren't used:

```
  19821.082187987558      0.000015845652      0.000020813131      0.000102752546
  19821.107425953083      0.000271391086      0.000356405839      0.001759188797
  19821.132663918608      0.002817924352      0.003700689338      0.018261464941
  19821.157901884137      0.017747975192      0.023312937595      0.115002263323
  19821.183139849662      0.067840293600      0.089151329381      0.439606144726
  19821.208377815186      0.157459703078      0.207062502583      1.020549960731
  19821.233615780711      0.222023306268      0.292227880459      1.439538005173
  19821.258853746240      0.190261516718      0.250702726244      1.234251888561
  19821.284091711765      0.099120313194      0.130779673341      0.643438277924
  19821.309329677289      0.031399247625      0.041489409224      0.203990336440
  19821.334567642814      0.006048482591      0.008004958142      0.039330261088
  19821.359805608339      0.000708441216      0.000939174776      0.004611111392
  19821.385043573868      0.000050440848      0.000066983946      0.000328642372
```

In the strongest row the mean of xx, yy and zz is 0.651, so before any further broadening σ = 19821.2 eV × (0.651/2e+07) × 1028 Å³/(ħc = 1973.3 eV Å) = 0.0336 Mb, as 1 Å² is 100 Mb. The table's scale differs from the bands' by a constant, and on theirs that row is at 4.00 eV.

With the PAW file's arbitrary constant, the hole changes the energy by (-903.568) − (-1075.806) = 172.238 eV, and the lowest empty level is at 3.229 eV. So on the scale with that constant, which isn't the photon's energy, the transitions begin at 175.467 eV. This site stands for Mo2.

A hole in Mo3's 1s shell, on a 2×2×2 mesh. The settings with the hole are below, and then the last cycles without it and with it.

```
ENCUT = 450
LREAL = Auto
NBANDS = 303
ISMEAR = 0
SIGMA = 0.03
NELECT = 582.0
METAGGA = R2SCAN
ICORELEVEL = 2
CLNT = 3
CLN = 1
CLL = 0
CLZ = 1

       N       E                     dE             d eps       ncg     rms          rms(c)
DAV:   8    -0.107578641509E+04   -0.69457E-04   -0.15869E-03  6128   0.914E-02    0.646E-02
DAV:   9    -0.107578640253E+04    0.12561E-04   -0.17576E-04  2944   0.432E-02
   1 F= -.10757864E+04 E0= -.10757864E+04  d E =-.106342E-17
the core state eigenenergies are
  63-  1s -19911.0313  2s  -2829.2808  2p  -2534.3007  3s   -487.4030  3p   -389.4533
       3d   -229.8772

       N       E                     dE             d eps       ncg     rms          rms(c)
DAV:  14    -0.903497651380E+03    0.22521E-03   -0.11776E-03  6560   0.122E-01    0.105E-01
DAV:  15    -0.903497615250E+03    0.36130E-04   -0.52112E-04  4120   0.500E-02
   1 F= -.90349762E+03 E0= -.90349762E+03  d E =-.796571E-16
```

The transitions use 880 bands on a 3×3×3 mesh, and are amplified 2e+07 times. These are VASP's rows round the strongest, with the energy in eV on its own scale and ε₂ along xx, yy and zz, cut of the off-diagonal columns, which aren't used:

```
  19824.143585925478      0.282399310514      0.275404279064      0.040306745751
  19824.168826550173      0.214671432667      0.215645667844      0.034769554963
  19824.194067174867      0.180261048224      0.156460870778      0.023852628477
  19824.219307799558      0.259015253891      0.105073919966      0.012323697216
  19824.244548424253      0.549391106229      0.092272308679      0.005948657996
  19824.269789048943      0.943870221717      0.122020652028      0.004848406988
  19824.295029673638      1.141484777400      0.153922407097      0.005976502666
  19824.320270298333      1.050390069343      0.161435388195      0.007806017348
  19824.345510923024      0.834008784804      0.149159101428      0.011490308298
  19824.370751547718      0.593019094857      0.124344864833      0.018285567894
  19824.395992172413      0.368817369222      0.096212896978      0.025014888624
  19824.421232797104      0.220009907679      0.078560103746      0.027537152736
  19824.446473421798      0.160282168050      0.081230706800      0.028481525109
```

In the strongest row the mean of xx, yy and zz is 0.434, so before any further broadening σ = 19824.3 eV × (0.434/2e+07) × 1028 Å³/(ħc = 1973.3 eV Å) = 0.0224 Mb, as 1 Å² is 100 Mb. The table's scale differs from the bands' by a constant, and on theirs that row is at 7.06 eV.

With the PAW file's arbitrary constant, the hole changes the energy by (-903.498) − (-1075.786) = 172.289 eV, and the lowest empty level is at 3.193 eV. So on the scale with that constant, which isn't the photon's energy, the transitions begin at 175.482 eV. This site stands for Mo3, Mo6.

A hole in Mo4's 1s shell, on a 2×2×2 mesh. The settings with the hole are below, and then the last cycles without it and with it.

```
ENCUT = 450
LREAL = Auto
NBANDS = 303
ISMEAR = 0
SIGMA = 0.03
NELECT = 582.0
METAGGA = R2SCAN
ICORELEVEL = 2
CLNT = 3
CLN = 1
CLL = 0
CLZ = 1

       N       E                     dE             d eps       ncg     rms          rms(c)
DAV:   8    -0.107575922213E+04   -0.72660E-04   -0.17374E-03  6272   0.940E-02    0.622E-02
DAV:   9    -0.107575919565E+04    0.26479E-04   -0.21281E-04  3096   0.463E-02
   1 F= -.10757592E+04 E0= -.10757592E+04  d E =-.263315E-17
the core state eigenenergies are
  63-  1s -19910.7854  2s  -2829.0089  2p  -2534.0277  3s   -487.1921  3p   -389.2422
       3d   -229.6597

       N       E                     dE             d eps       ncg     rms          rms(c)
DAV:  13    -0.903494221576E+03   -0.13696E-03   -0.21495E-03  5232   0.101E-01    0.132E-01
DAV:  14    -0.903494233198E+03   -0.11622E-04   -0.15655E-04  3128   0.448E-02
   1 F= -.90349423E+03 E0= -.90349423E+03  d E =-.119832E-12
```

The transitions use 880 bands on a 3×3×3 mesh, and are amplified 2e+07 times. These are VASP's rows round the strongest, with the energy in eV on its own scale and ε₂ along xx, yy and zz, cut of the off-diagonal columns, which aren't used:

```
  19822.059456269188      0.000011328659      0.000182028226      0.000013375559
  19822.084703768240      0.000220802230      0.003550327061      0.000261730524
  19822.109951267295      0.002621953948      0.042184184972      0.003119539672
  19822.135198766347      0.018960117989      0.305213073101      0.022637252838
  19822.160446265403      0.083446002638      1.344012782576      0.099958347139
  19822.185693764455      0.223382901296      3.599967532736      0.268424537034
  19822.210941263511      0.363497079405      5.861755422106      0.438102407825
  19822.236188762563      0.359330982109      5.798751889061      0.434341135885
  19822.261436261615      0.215668184889      3.483191657020      0.261430921453
  19822.286683760671      0.078551384969      1.269797628785      0.095486835699
  19822.311931259723      0.017354074422      0.280805790829      0.021154470436
  19822.337178758778      0.002324671734      0.037654176620      0.002841609862
  19822.362426257831      0.000189959908      0.003061249108      0.000231432666
```

In the strongest row the mean of xx, yy and zz is 2.22, so before any further broadening σ = 19822.2 eV × (2.22/2e+07) × 1028 Å³/(ħc = 1973.3 eV Å) = 0.115 Mb, as 1 Å² is 100 Mb. The table's scale differs from the bands' by a constant, and on theirs that row is at 4.98 eV.

With the PAW file's arbitrary constant, the hole changes the energy by (-903.494) − (-1075.759) = 172.265 eV, and the lowest empty level is at 3.134 eV. So on the scale with that constant, which isn't the photon's energy, the transitions begin at 175.399 eV. This site stands for Mo4.

A hole in Mo5's 1s shell, on a 2×2×2 mesh. The settings with the hole are below, and then the last cycles without it and with it.

```
ENCUT = 450
LREAL = Auto
NBANDS = 303
ISMEAR = 0
SIGMA = 0.03
NELECT = 582.0
METAGGA = R2SCAN
ICORELEVEL = 2
CLNT = 3
CLN = 1
CLL = 0
CLZ = 1

       N       E                     dE             d eps       ncg     rms          rms(c)
DAV:   8    -0.107578541746E+04   -0.82007E-04   -0.15959E-03  6064   0.913E-02    0.675E-02
DAV:   9    -0.107578540134E+04    0.16126E-04   -0.19112E-04  3002   0.436E-02
   1 F= -.10757854E+04 E0= -.10757854E+04  d E =-.678281E-19
the core state eigenenergies are
  63-  1s -19910.6454  2s  -2828.8937  2p  -2533.9128  3s   -487.0356  3p   -389.0859
       3d   -229.5083

       N       E                     dE             d eps       ncg     rms          rms(c)
DAV:  12    -0.903773410900E+03    0.41383E-03   -0.35743E-03  6408   0.171E-01    0.160E-01
DAV:  13    -0.903773476949E+03   -0.66049E-04   -0.73617E-04  4809   0.738E-02
   1 F= -.90377348E+03 E0= -.90377348E+03  d E =-.379957E-16
```

The transitions use 880 bands on a 3×3×3 mesh, and are amplified 2e+07 times. These are VASP's rows round the strongest, with the energy in eV on its own scale and ε₂ along xx, yy and zz, cut of the off-diagonal columns, which aren't used:

```
  19824.132279417132      0.092455251327      0.105929906561      0.024661754996
  19824.157519257606      0.128789998552      0.111814095801      0.034711130124
  19824.182759098083      0.226027824263      0.186066846154      0.064129524088
  19824.207998938557      0.420270743026      0.432621689577      0.144851347822
  19824.233238779034      0.747159796916      0.912260597326      0.300151058603
  19824.258478619508      1.080658180468      1.394156494284      0.460618438285
  19824.283718459981      1.138324837423      1.451001336687      0.485271007068
  19824.308958300458      0.886831025647      1.048822875627      0.356599763511
  19824.334198140932      0.589924565437      0.589909736686      0.205010329409
  19824.359437981409      0.394400380021      0.311159332193      0.111602005659
  19824.384677821883      0.281568993742      0.172444932024      0.065540089901
  19824.409917662357      0.229826852120      0.119688005129      0.048329492017
  19824.435157502834      0.207287212180      0.124899599911      0.049818765700
```

In the strongest row the mean of xx, yy and zz is 1.02, so before any further broadening σ = 19824.3 eV × (1.02/2e+07) × 1028 Å³/(ħc = 1973.3 eV Å) = 0.0529 Mb, as 1 Å² is 100 Mb. The table's scale differs from the bands' by a constant, and on theirs that row is at 7.05 eV.

With the PAW file's arbitrary constant, the hole changes the energy by (-903.773) − (-1075.785) = 172.012 eV, and the lowest empty level is at 3.411 eV. So on the scale with that constant, which isn't the photon's energy, the transitions begin at 175.423 eV. This site stands for Mo5, Mo7.

A hole in Sn2's 1s shell, on a 2×2×2 mesh. The settings with the hole are below, and then the last cycles without it and with it.

```
ENCUT = 450
LREAL = Auto
NBANDS = 307
ISMEAR = 0
SIGMA = 0.03
NELECT = 590.0
METAGGA = R2SCAN
ICORELEVEL = 2
CLNT = 4
CLN = 1
CLL = 0
CLZ = 1

       N       E                     dE             d eps       ncg     rms          rms(c)
DAV:   8    -0.107488795716E+04   -0.75163E-05   -0.29602E-03  7192   0.143E-01    0.712E-02
DAV:   9    -0.107488798138E+04   -0.24224E-04   -0.54075E-04  5408   0.649E-02
   1 F= -.10748880E+04 E0= -.10748880E+04  d E =-.413660E-24
the core state eigenenergies are
  77-  1s -29117.0721  2s  -4413.6560  2p  -3967.4666  3s   -855.9238  3p   -708.8989
       3d   -482.6187  4s   -133.2932  4p    -88.3853

       N       E                     dE             d eps       ncg     rms          rms(c)
DAV:  13    -0.820045009504E+03   -0.90672E-03   -0.17784E-03  7112   0.179E-01    0.175E-01
DAV:  14    -0.820045059202E+03   -0.49698E-04   -0.73038E-04  5848   0.120E-01
   1 F= -.82004506E+03 E0= -.82004506E+03  d E =-.966907E-14
```

The transitions use 880 bands on a 3×3×3 mesh, and are amplified 3e+07 times. These are VASP's rows round the strongest, with the energy in eV on its own scale and ε₂ along xx, yy and zz, cut of the off-diagonal columns, which aren't used:

```
  29017.975505577931      0.698984658453      2.220983045755      1.216562834522
  29018.000320717361      0.849096641709      1.868706965447      1.143302880187
  29018.025135856791      0.990521269583      1.548824012922      1.065682795802
  29018.049950996221      1.136283926185      1.314307566382      1.019191117433
  29018.074766135651      1.344913852634      1.228005631711      1.047696109235
  29018.099581275081      1.612022281654      1.290884712034      1.163610304057
  29018.124396414514      1.879259214992      1.354663333565      1.268921178491
  29018.149211553944      2.095926606557      1.245013475604      1.158800489498
  29018.174026693374      2.149151099571      0.976463291579      0.804913625295
  29018.198841832804      1.875779254797      0.680295109905      0.431419074666
  29018.223656972234      1.354226744783      0.452305806410      0.228473341194
  29018.248472111663      0.989946383607      0.351917260432      0.223068348868
  29018.273287251093      1.053578836355      0.363080066629      0.333269902949
```

In the strongest row the mean of xx, yy and zz is 1.5, so before any further broadening σ = 29018.1 eV × (1.5/3e+07) × 1028 Å³/(ħc = 1973.3 eV Å) = 0.0757 Mb, as 1 Å² is 100 Mb. The table's scale differs from the bands' by a constant, and on theirs that row is at 10.72 eV.

With the PAW file's arbitrary constant, the hole changes the energy by (-820.045) − (-1074.888) = 254.843 eV, and the lowest empty level is at 4.476 eV. So on the scale with that constant, which isn't the photon's energy, the transitions begin at 259.319 eV. This site stands for Sn1, Sn2.

### SrMoO4, a competing phase

Within 0.02 Å its space group is I41/a, and its cell of 12 atoms has these vectors in Å, which fix x, y and z: a₁ = (-5.3874, 0.0000, 0.0000); a₂ = (0.0000, 5.3874, 0.0000); a₃ = (2.6937, -2.6937, -5.9488). Each atom's number in VASP's tables for this cell (a supercell has its own), its site and its fractional coordinates are:

(This output is printed above, under “NMR shieldings of Sr3Sn2Mo7O28, polymorph F1”.)

(This table is printed above, under “NMR shieldings of Sr3Sn2Mo7O28, polymorph F1”.)

Its holes are made in a supercell of 60 atoms, in which a hole's images lie at least 10.4 Å away. The electron leaves the cell, whose charge a uniform background cancels.

With this electronic permittivity, from r²SCAN for independent particles, the images' energy is 0.503 eV.

(This output is printed above, under “Core-level photoemission of Sr3Sn2Mo7O28, polymorph F1”.)

A hole in O1's 1s shell, on a 2×2×2 mesh. The settings with the hole are below, and then the last cycles without it and with it.

(This output is printed above, under “Core-level photoemission of Sr3Sn2Mo7O28, polymorph F1”.)

The transitions use 720 bands on a 3×3×3 mesh, and are amplified 10000 times. These are VASP's rows round the strongest, with the energy in eV on its own scale and ε₂ along xx, yy and zz, cut of the off-diagonal columns, which aren't used:

```
    520.107595409238      0.011121545852      0.004097997132      0.003238509256
    520.131029290442      0.087693826340      0.032450948332      0.025489639103
    520.154463171645      0.455416627548      0.169311889693      0.132128698917
    520.177897052849      1.569720465221      0.586548596174      0.454704789675
    520.201330934052      3.631692603295      1.364639106897      1.051777127819
    520.224764815256      5.732261501256      2.167716631585      1.666202789515
    520.248198696459      6.309204951568      2.405054128386      1.856267036641
    520.271632577663      4.968486844290      1.918968825857      1.501593520650
    520.295066458866      2.874143623647      1.149944424106      0.912847182803
    520.318500340070      1.276802683236      0.581428441767      0.448884733692
    520.341934221273      0.530647946974      0.340430144554      0.245598215400
    520.365368102477      0.344877266818      0.288079069292      0.251255186724
    520.388801983680      0.364682074523      0.278913037027      0.372946972905
```

In the strongest row the mean of xx, yy and zz is 3.52, so before any further broadening σ = 520.2 eV × (3.52/10000) × 863 Å³/(ħc = 1973.3 eV Å) = 8.02 Mb, as 1 Å² is 100 Mb. The table's scale differs from the bands' by a constant, and on theirs that row is at 5.54 eV.

With the PAW file's arbitrary constant, the hole changes the energy by (-948.417) − (-818.329) = -130.088 eV, and the lowest empty level is at 3.976 eV. So on the scale with that constant, which isn't the photon's energy, the transitions begin at -126.112 eV. This site stands for O1.

A hole in Sr1's 1s shell, on a 2×2×2 mesh. The settings with the hole are below, and then the last cycles without it and with it.

```
ENCUT = 450
LREAL = Auto
NBANDS = 239
ISMEAR = 0
SIGMA = 0.03
METAGGA = R2SCAN
ICORELEVEL = 2
CLNT = 2
CLN = 1
CLL = 0
CLZ = 1
NELECT = 460.0

       N       E                     dE             d eps       ncg     rms          rms(c)
DAV:   6    -0.823074643737E+03    0.55772E-04   -0.10182E-03  2480   0.104E-01    0.835E-02
DAV:   7    -0.823074702313E+03   -0.58576E-04   -0.34714E-04  1792   0.505E-02
   1 F= -.82307470E+03 E0= -.82307470E+03  d E =-.107203E-13
the core state eigenenergies are
  41-  1s -16009.6825  2s  -2176.5699  2p  -1937.7670  3s   -336.0358  3p   -257.6872
       3d   -127.9444

       N       E                     dE             d eps       ncg     rms          rms(c)
DAV:  57    -0.568599027267E+03   -0.81597E-04   -0.11576E-04  1200   0.359E-02    0.323E-01
DAV:  58    -0.568598997640E+03    0.29627E-04   -0.11657E-04  1184   0.261E-02
   1 F= -.56859900E+03 E0= -.56859900E+03  d E =-.833471E-31
```

The transitions use 720 bands on a 3×3×3 mesh, and are amplified 1e+07 times. These are VASP's rows round the strongest, with the energy in eV on its own scale and ε₂ along xx, yy and zz, cut of the off-diagonal columns, which aren't used:

```
  15950.481944198527      0.268940790516      0.268940790516      1.301555921766
  15950.506790901067      0.281178497463      0.281178497463      1.353911862948
  15950.531637603604      0.269322691258      0.269322691258      1.460258718390
  15950.556484306144      0.243504431425      0.243504431425      1.626604106860
  15950.581331008681      0.262226923787      0.262226923787      2.014836747475
  15950.606177711221      0.346401107780      0.346401107780      2.485181719208
  15950.631024413758      0.409962765336      0.409962765336      2.444236441022
  15950.655871116298      0.369117851651      0.369117851651      1.717531959706
  15950.680717818836      0.246555484553      0.246555484553      0.861807021386
  15950.705564521375      0.128013918765      0.128013918765      0.348225929337
  15950.730411223913      0.081742132037      0.081742132037      0.202446284140
  15950.755257926452      0.123580210675      0.123580210675      0.330534960457
  15950.780104628990      0.218685929455      0.218685929455      0.674444759313
```

In the strongest row the mean of xx, yy and zz is 1.09, so before any further broadening σ = 15950.6 eV × (1.09/1e+07) × 863 Å³/(ħc = 1973.3 eV Å) = 0.0759 Mb, as 1 Å² is 100 Mb. The table's scale differs from the bands' by a constant, and on theirs that row is at 16.56 eV.

With the PAW file's arbitrary constant, the hole changes the energy by (-568.599) − (-823.075) = 254.476 eV, and the lowest empty level is at 5.369 eV. So on the scale with that constant, which isn't the photon's energy, the transitions begin at 259.845 eV. This site stands for Sr1.

A hole in Mo1's 1s shell, on a 2×2×2 mesh. The settings with the hole are below, and then the last cycles without it and with it.

```
ENCUT = 450
LREAL = Auto
NBANDS = 240
ISMEAR = 0
SIGMA = 0.03
NELECT = 462.0
METAGGA = R2SCAN
ICORELEVEL = 2
CLNT = 3
CLN = 1
CLL = 0
CLZ = 1

       N       E                     dE             d eps       ncg     rms          rms(c)
DAV:   6    -0.819120836182E+03   -0.51366E-03   -0.46807E-03  2624   0.172E-01    0.131E-01
DAV:   7    -0.819120860302E+03   -0.24121E-04   -0.56821E-04  2264   0.883E-02
   1 F= -.81912086E+03 E0= -.81912086E+03  d E =-.513408E-19
the core state eigenenergies are
  51-  1s -19911.2489  2s  -2829.4719  2p  -2534.4911  3s   -487.6471  3p   -389.6971
       3d   -230.1152

       N       E                     dE             d eps       ncg     rms          rms(c)
DAV:  15    -0.646342196325E+03   -0.67509E-04   -0.57060E-04  2000   0.619E-02    0.564E-02
DAV:  16    -0.646342190638E+03    0.56867E-05   -0.12976E-04  1208   0.447E-02
   1 F= -.64634219E+03 E0= -.64634219E+03  d E =-.605052E-56
```

The transitions use 720 bands on a 3×3×3 mesh, and are amplified 2e+07 times. These are VASP's rows round the strongest, with the energy in eV on its own scale and ε₂ along xx, yy and zz, cut of the off-diagonal columns, which aren't used:

```
  19821.550164494034      0.001482125824      0.001482125824      0.000000756674
  19821.575405841184      0.021698236357      0.021698236357      0.000012185938
  19821.600647188330      0.194394077203      0.194394077203      0.000120680853
  19821.625888535476      1.070765240872      1.070765240872      0.000734849877
  19821.651129882626      3.644997968655      3.644997968655      0.002748541127
  19821.676371229772      7.708506904675      7.708506904675      0.006303861061
  19821.701612576922     10.176463300810     10.176463300810      0.008846852194
  19821.726853924069      8.418082224928      8.418082224928      0.007580146704
  19821.752095271215      4.373256405957      4.373256405957      0.003957017094
  19821.777336618365      1.427625797316      1.427625797316      0.001256326816
  19821.802577965511      0.292529974790      0.292529974790      0.000242283032
  19821.827819312661      0.037532705456      0.037532705456      0.000028359968
  19821.853060659807      0.003004964843      0.003004964843      0.000002091652
```

In the strongest row the mean of xx, yy and zz is 6.79, so before any further broadening σ = 19821.7 eV × (6.79/2e+07) × 863 Å³/(ħc = 1973.3 eV Å) = 0.294 Mb, as 1 Å² is 100 Mb. The table's scale differs from the bands' by a constant, and on theirs that row is at 4.47 eV.

With the PAW file's arbitrary constant, the hole changes the energy by (-646.342) − (-819.121) = 172.779 eV, and the lowest empty level is at 2.496 eV. So on the scale with that constant, which isn't the photon's energy, the transitions begin at 175.275 eV. This site stands for Mo1.

### MoO3, a competing phase

Within 0.02 Å its space group is P21/c, and its cell of 16 atoms has these vectors in Å, which fix x, y and z: a₁ = (0.0000, -5.0075, 0.0000); a₂ = (-5.2425, 0.0000, 0.0266); a₃ = (0.3426, 0.0000, -7.6900). Each atom's number in VASP's tables for this cell (a supercell has its own), its site and its fractional coordinates are:

(This output is printed above, under “NMR shieldings of Sr3Sn2Mo7O28, polymorph F1”.)

(This table is printed above, under “NMR shieldings of Sr3Sn2Mo7O28, polymorph F1”.)

Its holes are made in a supercell of 64 atoms, in which a hole's images lie at least 10.0 Å away. The electron leaves the cell, whose charge a uniform background cancels.

With this electronic permittivity, from r²SCAN for independent particles, the images' energy is 0.337 eV.

(This output is printed above, under “Core-level photoemission of Sr3Sn2Mo7O28, polymorph F1”.)

A hole in O1's 1s shell, on a 2×2×2 mesh. The settings with the hole are below, and then the last cycles without it and with it.

(This output is printed above, under “Core-level photoemission of Sr3Sn2Mo7O28, polymorph F1”.)

The transitions use 704 bands on a 3×4×3 mesh, and are amplified 10000 times. These are VASP's rows round the strongest, with the energy in eV on its own scale and ε₂ along xx, yy and zz, cut of the off-diagonal columns, which aren't used:

```
    522.150332702277      0.008248872748      0.001360494023      0.000009533552
    522.173899409066      0.062708920442      0.010414592330      0.000073901526
    522.197466115856      0.325837220872      0.054575671676      0.000392497291
    522.221032822645      1.181054138932      0.199679899202      0.001451856621
    522.244599529435      3.039788967433      0.518638259692      0.003793684798
    522.268166236225      5.620270439970      0.966576314141      0.007092416233
    522.291732943014      7.522067176684      1.302706712951      0.009650726422
    522.315299649804      7.382022370983      1.288067479418      0.009830383927
    522.338866356593      5.470851288410      0.964363514428      0.007780803230
    522.362433063383      3.210366494477      0.573775647851      0.004941361821
    522.385999770172      1.551270687712      0.281468242288      0.002547578853
    522.409566476962      0.611299512651      0.112312314038      0.001051630843
    522.433133183751      0.185522870844      0.034381100116      0.000334536674
```

In the strongest row the mean of xx, yy and zz is 2.94, so before any further broadening σ = 522.3 eV × (2.94/10000) × 807 Å³/(ħc = 1973.3 eV Å) = 6.29 Mb, as 1 Å² is 100 Mb. The table's scale differs from the bands' by a constant, and on theirs that row is at 7.59 eV.

With the PAW file's arbitrary constant, the hole changes the energy by (-968.610) − (-838.080) = -130.529 eV, and the lowest empty level is at 3.829 eV. So on the scale with that constant, which isn't the photon's energy, the transitions begin at -126.700 eV. This site stands for O1, O3.

A hole in O2's 1s shell, on a 2×2×2 mesh. The settings with the hole are below, and then the last cycles without it and with it.

(This output is printed above, under “Core-level photoemission of Sr3Sn2Mo7O28, polymorph F1”.)

The transitions use 704 bands on a 3×4×3 mesh, and are amplified 10000 times. These are VASP's rows round the strongest, with the energy in eV on its own scale and ε₂ along xx, yy and zz, cut of the off-diagonal columns, which aren't used:

```
    518.413789038122      0.035713292713      0.472295661022      0.058841452147
    518.437430950423      0.075582158238      0.986790074763      0.126387697678
    518.461072862724      0.158275503255      2.025742877050      0.264663356767
    518.484714775024      0.271871423717      3.583682853818      0.473380565261
    518.508356687325      0.376798899671      5.258978238477      0.702765981909
    518.531998599626      0.454786567481      6.512828669177      0.886254183046
    518.555640511926      0.479701754302      6.712470279400      0.932426181858
    518.579282424227      0.401078308776      5.396393122927      0.761844775134
    518.602924336528      0.251358845825      3.151580390742      0.449537983085
    518.626566248828      0.160729388754      1.277205269866      0.184031572247
    518.650208161129      0.246684640325      0.363852419149      0.056817076483
    518.673850073430      0.592507954206      0.116168185453      0.031963998201
    518.697491985730      1.330120013332      0.134349519493      0.054325894170
```

In the strongest row the mean of xx, yy and zz is 2.71, so before any further broadening σ = 518.6 eV × (2.71/10000) × 807 Å³/(ħc = 1973.3 eV Å) = 5.75 Mb, as 1 Å² is 100 Mb. The table's scale differs from the bands' by a constant, and on theirs that row is at 3.85 eV.

With the PAW file's arbitrary constant, the hole changes the energy by (-968.408) − (-838.090) = -130.318 eV, and the lowest empty level is at 3.711 eV. So on the scale with that constant, which isn't the photon's energy, the transitions begin at -126.607 eV. This site stands for O2.

A hole in Mo1's 1s shell, on a 2×2×2 mesh. The settings with the hole are below, and then the last cycles without it and with it.

```
ENCUT = 450
LREAL = Auto
NBANDS = 251
ISMEAR = 0
SIGMA = 0.03
NELECT = 482.0
METAGGA = R2SCAN
ICORELEVEL = 2
CLNT = 2
CLN = 1
CLL = 0
CLZ = 1

       N       E                     dE             d eps       ncg     rms          rms(c)
DAV:   7    -0.838886173555E+03   -0.45543E-05   -0.14565E-03  5472   0.117E-01    0.668E-02
DAV:   8    -0.838886172052E+03    0.15030E-05   -0.24610E-04  3304   0.651E-02
   1 F= -.83888617E+03 E0= -.83888617E+03  d E =-.534262E-17
the core state eigenenergies are
  49-  1s -19911.6285  2s  -2829.8776  2p  -2534.8978  3s   -487.9945  3p   -390.0447
       3d   -230.4691

       N       E                     dE             d eps       ncg     rms          rms(c)
DAV:  15    -0.666125997518E+03   -0.43038E-05   -0.84830E-04  4720   0.799E-02    0.533E-02
DAV:  16    -0.666126010395E+03   -0.12877E-04   -0.17955E-04  2912   0.477E-02
   1 F= -.66612601E+03 E0= -.66612601E+03  d E =-.636574E-49
```

The transitions use 704 bands on a 3×4×3 mesh, and are amplified 2e+07 times. These are VASP's rows round the strongest, with the energy in eV on its own scale and ε₂ along xx, yy and zz, cut of the off-diagonal columns, which aren't used:

```
  19824.170766774143      0.243063762567      0.355093692724      0.499336904671
  19824.196016396774      0.289414291228      0.274089997179      0.382744086390
  19824.221266019409      0.472000339670      0.216249715755      0.288239775310
  19824.246515642040      0.772279908895      0.170468622999      0.205330298451
  19824.271765264675      1.122752759605      0.151471059359      0.161376790446
  19824.297014887306      1.425758981463      0.165212226576      0.170856816855
  19824.322264509938      1.501656916142      0.169607126690      0.181033103282
  19824.347514132573      1.227175210723      0.134560039526      0.147805681271
  19824.372763755204      0.799263303969      0.087874259190      0.097050392326
  19824.398013377839      0.501149563286      0.061605273130      0.066125091923
  19824.423263000470      0.345957978948      0.048616755112      0.050243113711
  19824.448512623101      0.223105096897      0.033452518145      0.033414356335
  19824.473762245736      0.113849596327      0.017664341903      0.017046651963
```

In the strongest row the mean of xx, yy and zz is 0.617, so before any further broadening σ = 19824.3 eV × (0.617/2e+07) × 807 Å³/(ħc = 1973.3 eV Å) = 0.025 Mb, as 1 Å² is 100 Mb. The table's scale differs from the bands' by a constant, and on theirs that row is at 7.09 eV.

With the PAW file's arbitrary constant, the hole changes the energy by (-666.126) − (-838.886) = 172.760 eV, and the lowest empty level is at 2.895 eV. So on the scale with that constant, which isn't the photon's energy, the transitions begin at 175.655 eV. This site stands for Mo1.

### SnO2, a competing phase

Within 0.02 Å its space group is P42/mnm, and its cell of 6 atoms has these vectors in Å, which fix x, y and z: a₁ = (0.0000, 0.0000, 3.2006); a₂ = (4.7473, 0.0000, 0.0000); a₃ = (0.0000, 4.7473, 0.0000). Each atom's number in VASP's tables for this cell (a supercell has its own), its site and its fractional coordinates are:

```
  1 O1    0.50000 0.69419 0.30580
  2 O1    0.50000 0.30580 0.69419
  3 O1    0.00000 0.80580 0.80580
  4 O1    0.00000 0.19419 0.19419
  5 Sn1   0.50000 0.00000 0.00000
  6 Sn1   0.00000 0.50000 0.50000
```

| Site | Atoms in the cell | Neighbours (within 1.2 times either atom's nearest, as they are or scaled by covalent radii, with no atom but hydrogen between; a cation among anions lists only those) |
| --- | --- | --- |
| O1 | 4 | 3 Sn at 2.05–2.06 Å |
| Sn1 | 2 | 6 O at 2.05–2.06 Å |

Its holes are made in a supercell of 48 atoms, in which a hole's images lie at least 9.3 Å away. The electron leaves the cell, whose charge a uniform background cancels.

With this electronic permittivity, from r²SCAN for independent particles, the images' energy is 0.648 eV.

(This output is printed above, under “Core-level photoemission of Sr3Sn2Mo7O28, polymorph F1”.)

A hole in O1's 1s shell, on a 3×3×3 mesh. The settings with the hole are below, and then the last cycles without it and with it.

(This output is printed above, under “Core-level photoemission of Sr3Sn2Mo7O28, polymorph F1”.)

The transitions use 464 bands on a 4×4×4 mesh, and are amplified 10000 times. These are VASP's rows round the strongest, with the energy in eV on its own scale and ε₂ along xx, yy and zz, cut of the off-diagonal columns, which aren't used:

```
    523.249814080965      1.248357008180      1.248357008180      2.296505652396
    523.270566587311      1.364622169836      1.364622169836      2.453782050236
    523.291319093657      1.432626071653      1.432626071653      2.223213332677
    523.312071600003      1.636936119862      1.636936119862      1.942389361527
    523.332824106349      2.013224541173      2.013224541173      1.915786472241
    523.353576612695      2.325686328208      2.325686328208      2.184823131417
    523.374329119041      2.228335995662      2.228335995662      2.481442071822
    523.395081625387      1.666274017935      1.666274017935      2.444450726464
    523.415834131733      0.968579930531      0.968579930531      1.963719695869
    523.436586638079      0.480073312813      0.480073312813      1.312160843083
    523.457339144425      0.280290249776      0.280290249776      0.937686403386
    523.478091650771      0.267211198145      0.267211198145      1.137304460395
    523.498844157117      0.331596798924      0.331596798924      1.884551702976
```

In the strongest row the mean of xx, yy and zz is 2.31, so before any further broadening σ = 523.4 eV × (2.31/10000) × 577 Å³/(ħc = 1973.3 eV Å) = 3.54 Mb, as 1 Å² is 100 Mb. The table's scale differs from the bands' by a constant, and on theirs that row is at 8.67 eV.

With the PAW file's arbitrary constant, the hole changes the energy by (-811.839) − (-679.902) = -131.937 eV, and the lowest empty level is at 5.359 eV. So on the scale with that constant, which isn't the photon's energy, the transitions begin at -126.578 eV. This site stands for O1.

A hole in Sn1's 1s shell, on a 3×3×3 mesh. The settings with the hole are below, and then the last cycles without it and with it.

```
ENCUT = 450
LREAL = Auto
NBANDS = 141
ISMEAR = 0
SIGMA = 0.03
NELECT = 266.0
METAGGA = R2SCAN
ICORELEVEL = 2
CLNT = 2
CLN = 1
CLL = 0
CLZ = 1

       N       E                     dE             d eps       ncg     rms          rms(c)
DAV:   7    -0.679794692503E+03    0.93705E-03   -0.43971E-03  3628   0.328E-01    0.866E-02
DAV:   8    -0.679794701598E+03   -0.90956E-05   -0.25702E-04  2520   0.817E-02
   1 F= -.67979470E+03 E0= -.67979470E+03  d E =-.751406E-12
the core state eigenenergies are
  33-  1s -29115.5546  2s  -4412.1509  2p  -3965.9596  3s   -854.4423  3p   -707.4172
       3d   -481.1350  4s   -131.8557  4p    -86.9540

       N       E                     dE             d eps       ncg     rms          rms(c)
DAV:  16    -0.426381691033E+03    0.12783E-03   -0.24235E-04  2564   0.126E-01    0.600E-02
DAV:  17    -0.426381677133E+03    0.13899E-04   -0.62038E-05  1448   0.446E-02
   1 F= -.42638168E+03 E0= -.42638168E+03  d E =-.129000E-18
```

The transitions use 464 bands on a 4×4×4 mesh, and are amplified 3e+07 times. These are VASP's rows round the strongest, with the energy in eV on its own scale and ε₂ along xx, yy and zz, cut of the off-diagonal columns, which aren't used:

```
  29019.780286652473      3.734295076325      3.734295076325      1.171155573323
  29019.805055527580      3.304018747823      3.304018747823      0.676561579122
  29019.829824402688      2.248754491460      2.248754491460      1.516231096152
  29019.854593277792      1.675341575651      1.675341575651      4.414197871636
  29019.879362152900      1.889214003229      1.889214003229      9.557714313033
  29019.904131028004      2.136854845717      2.136854845717     15.117782057234
  29019.928899903112      1.871297897444      1.871297897444     17.905612843705
  29019.953668778217      1.402978075772      1.402978075772     15.889254218104
  29019.978437653324      1.077568359320      1.077568359320     10.345827220414
  29020.003206528432      0.792160873786      0.792160873786      4.816668000637
  29020.027975403536      0.483422432418      0.483422432418      1.578396627886
  29020.052744278644      0.276111818172      0.276111818172      0.391761479125
  29020.077513153748      0.211948922016      0.211948922016      0.151341236161
```

In the strongest row the mean of xx, yy and zz is 7.22, so before any further broadening σ = 29019.9 eV × (7.22/3e+07) × 577 Å³/(ħc = 1973.3 eV Å) = 0.204 Mb, as 1 Å² is 100 Mb. The table's scale differs from the bands' by a constant, and on theirs that row is at 12.53 eV.

With the PAW file's arbitrary constant, the hole changes the energy by (-426.382) − (-679.795) = 253.413 eV, and the lowest empty level is at 5.120 eV. So on the scale with that constant, which isn't the photon's energy, the transitions begin at 258.534 eV. This site stands for Sn1.

### The spectra

Each is the mean over directions and sites, broadened by a Gaussian of 0.7 eV and a Lorentzian of 0.4 eV. Energies are counted from where the reference's curve first reaches half its greatest height. Two crystals' maxima need not be the same features. So the reference's whole curve is moved, in steps of 0.01 eV up to 4 either way, and scaled, until it fits the other best by least squares, leaving out the last 4 eV. The misfit is the root mean square of what is left, as a share of the curve's own, and the shift is given only where that is under 15%. Transitions are kept up to 20 eV above the lowest empty level, or until bands run out, so an edge with weak low states ends soon after its main peak. A charged cell's images would raise a tightly bound final state by their energy and lower a free one by as much, so they aren't corrected for. The error bar is the largest of the difference between two crystals' image energies, the fit's own uncertainty, taken as half the range of shifts whose misfit is within a tenth of the best, and the spectra's step of 0.05 eV. In F1-1 these sites' edges stand in for their element's other sites: O4, O8, O14, O17, O22, O24, O26 and O27 (of 28 sites); Mo1, Mo2, Mo3, Mo4 and Mo5 (of 7 sites); Sn2 (of 2 sites). Transitions were kept up to at most 20 eV above the lowest empty level, and these curves end within 1 eV of their highest point: Mo's in MoO3. So their main peak may be missing from the maxima, and a zero that one of them sets is only at half the height that it had reached.

#### O

The curves' zero, the half height of SrMoO4's, lies at -126.40 eV on the scale with the file's constant. The cross-sections are in Mb per atom.

| Energy (eV) | Sr3Sn2Mo7O28 (F1) | SrMoO4 | MoO3 | SnO2 |
| --- | --- | --- | --- | --- |
| -3.30 | 0.00819 | 0.00958 | 0.0102 | 0 |
| -3.05 | 0.00959 | 0.0114 | 0.0118 | 0.00149 |
| -2.80 | 0.0114 | 0.0132 | 0.0139 | 0.0026 |
| -2.55 | 0.0136 | 0.0153 | 0.0168 | 0.00376 |
| -2.30 | 0.0168 | 0.0179 | 0.0212 | 0.00463 |
| -2.05 | 0.0209 | 0.0215 | 0.0266 | 0.00567 |
| -1.80 | 0.0265 | 0.0263 | 0.0343 | 0.0066 |
| -1.55 | 0.0351 | 0.0328 | 0.0463 | 0.00761 |
| -1.30 | 0.0499 | 0.0425 | 0.0675 | 0.00884 |
| -1.05 | 0.0795 | 0.058 | 0.111 | 0.0103 |
| -0.80 | 0.146 | 0.087 | 0.213 | 0.0121 |
| -0.55 | 0.284 | 0.151 | 0.42 | 0.0145 |
| -0.30 | 0.495 | 0.304 | 0.721 | 0.0178 |
| -0.05 | 0.692 | 0.6 | 0.965 | 0.0229 |
| +0.20 | 0.777 | 0.952 | 1 | 0.0305 |
| +0.45 | 0.746 | 1.09 | 0.866 | 0.0406 |
| +0.70 | 0.671 | 0.893 | 0.716 | 0.0541 |
| +0.95 | 0.601 | 0.602 | 0.621 | 0.0748 |
| +1.20 | 0.554 | 0.499 | 0.564 | 0.106 |
| +1.45 | 0.528 | 0.668 | 0.527 | 0.149 |
| +1.70 | 0.499 | 0.987 | 0.491 | 0.215 |
| +1.95 | 0.46 | 1.19 | 0.442 | 0.325 |
| +2.20 | 0.425 | 1.15 | 0.38 | 0.49 |
| +2.45 | 0.407 | 0.982 | 0.323 | 0.71 |
| +2.70 | 0.412 | 0.788 | 0.306 | 0.967 |
| +2.95 | 0.45 | 0.587 | 0.386 | 1.19 |
| +3.20 | 0.515 | 0.408 | 0.577 | 1.26 |
| +3.45 | 0.567 | 0.315 | 0.755 | 1.14 |
| +3.70 | 0.568 | 0.304 | 0.782 | 0.931 |
| +3.95 | 0.543 | 0.302 | 0.718 | 0.736 |
| +4.20 | 0.541 | 0.269 | 0.67 | 0.597 |
| +4.45 | 0.556 | 0.221 | 0.621 | 0.521 |
| +4.70 | 0.549 | 0.189 | 0.543 | 0.486 |
| +4.95 | 0.51 | 0.19 | 0.466 | 0.458 |
| +5.20 | 0.477 | 0.246 | 0.418 | 0.431 |
| +5.45 | 0.472 | 0.364 | 0.4 | 0.415 |
| +5.70 | 0.48 | 0.509 | 0.394 | 0.428 |
| +5.95 | 0.489 | 0.599 | 0.381 | 0.482 |
| +6.20 | 0.499 | 0.586 | 0.362 | 0.559 |
| +6.45 | 0.509 | 0.512 | 0.343 | 0.632 |
| +6.70 | 0.516 | 0.455 | 0.321 | 0.707 |
| +6.95 | 0.522 | 0.465 | 0.304 | 0.792 |
| +7.20 | 0.532 | 0.552 | 0.304 | 0.869 |
| +7.45 | 0.537 | 0.675 | 0.311 | 0.919 |
| +7.70 | 0.537 | 0.762 | 0.31 | 0.941 |
| +7.95 | 0.534 | 0.774 | 0.306 | 0.938 |
| +8.20 | 0.53 | 0.732 | 0.316 | 0.941 |
| +8.45 | 0.522 | 0.656 | 0.347 | 0.999 |
| +8.70 | 0.512 | 0.566 | 0.387 | 1.13 |
| +8.95 | 0.499 | 0.48 | 0.43 | 1.29 |
| +9.20 | 0.483 | 0.413 | 0.462 | 1.43 |
| +9.45 | 0.468 | 0.373 | 0.459 | 1.45 |
| +9.70 | 0.462 | 0.365 | 0.409 | 1.34 |
| +9.95 | 0.471 | 0.395 | 0.341 | 1.15 |
| +10.20 | 0.495 | 0.453 | 0.293 | 0.987 |
| +10.45 | 0.526 | 0.499 | 0.289 | 0.924 |
| +10.70 | 0.551 | 0.507 | 0.331 | 0.9 |
| +10.95 | 0.564 | 0.486 | 0.403 | 0.813 |
| +11.20 | 0.572 | 0.457 | 0.488 | 0.649 |
| +11.45 | 0.583 | 0.427 | 0.568 | 0.474 |
| +11.70 | 0.603 | 0.399 | 0.624 | 0.342 |
| +11.95 | 0.625 | 0.382 | 0.652 | 0.261 |
| +12.20 | 0.64 | 0.383 | 0.651 | 0.218 |
| +12.45 | 0.645 | 0.398 | 0.631 | 0.194 |
| +12.70 | 0.643 | 0.424 | 0.608 | 0.179 |
| +12.95 | 0.637 | 0.472 | 0.607 | 0.172 |
| +13.20 | 0.625 | 0.546 | 0.649 | 0.175 |
| +13.45 | 0.609 | 0.624 | 0.723 | 0.183 |
| +13.70 | 0.591 | 0.672 | 0.784 | 0.187 |
| +13.95 | 0.576 | 0.673 | 0.8 | 0.18 |
| +14.20 | 0.566 | 0.646 | 0.767 | 0.161 |
| +14.45 | 0.557 | 0.613 | 0.701 | 0.146 |
| +14.70 | 0.545 | 0.585 | 0.625 | 0.146 |
| +14.95 | 0.529 | 0.566 | 0.573 | 0.159 |
| +15.20 | 0.511 | 0.554 | 0.571 | 0.172 |
| +15.45 | 0.489 | 0.535 | 0.608 | 0.183 |
| +15.70 | 0.463 | 0.507 | 0.642 | 0.197 |
| +15.95 | 0.436 | 0.478 | 0.642 | 0.216 |
| +16.20 | 0.41 | 0.448 | 0.615 | 0.234 |
| +16.45 | 0.39 | 0.41 | 0.581 | 0.244 |
| +16.70 | 0.374 | 0.371 | 0.552 | 0.244 |
| +16.95 | 0.364 | 0.343 | 0.523 | 0.242 |
| +17.20 | 0.358 | 0.325 | 0.489 | 0.246 |
| +17.45 | 0.354 | 0.315 | 0.455 | 0.258 |
| +17.70 | 0.349 | 0.302 | 0.431 | 0.276 |
| +17.95 | 0.344 | 0.284 | 0.414 | 0.292 |
| +18.20 | 0.338 | 0.274 | 0.397 | 0.308 |
| +18.45 | 0.332 | 0.281 | 0.375 | 0.334 |
| +18.70 |  | 0.296 |  | 0.365 |
| +18.95 |  | 0.311 |  |  |

#### Sr

The curves' zero, the half height of SrMoO4's, lies at 268.44 eV on the scale with the file's constant. The cross-sections are in Mb per atom.

| Energy (eV) | Sr3Sn2Mo7O28 (F1) | SrMoO4 |
| --- | --- | --- |
| -12.50 | 0 | 0 |
| -12.25 | 0.0000264 | 0 |
| -12.00 | 0.0000317 | 0 |
| -11.75 | 0.0000377 | 0 |
| -11.50 | 0.0000449 | 0.0000353 |
| -11.25 | 0.000054 | 0.0000413 |
| -11.00 | 0.0000657 | 0.0000486 |
| -10.75 | 0.0000816 | 0.0000573 |
| -10.50 | 0.000105 | 0.0000695 |
| -10.25 | 0.000142 | 0.0000861 |
| -10.00 | 0.000211 | 0.00011 |
| -9.75 | 0.00035 | 0.000146 |
| -9.50 | 0.00061 | 0.000209 |
| -9.25 | 0.00101 | 0.000332 |
| -9.00 | 0.00149 | 0.00061 |
| -8.75 | 0.00196 | 0.00118 |
| -8.50 | 0.00231 | 0.00202 |
| -8.25 | 0.00249 | 0.00269 |
| -8.00 | 0.0025 | 0.00277 |
| -7.75 | 0.00242 | 0.00243 |
| -7.50 | 0.00242 | 0.00217 |
| -7.25 | 0.00261 | 0.00214 |
| -7.00 | 0.00298 | 0.00227 |
| -6.75 | 0.00326 | 0.0026 |
| -6.50 | 0.00327 | 0.00326 |
| -6.25 | 0.00314 | 0.00388 |
| -6.00 | 0.00304 | 0.00391 |
| -5.75 | 0.00302 | 0.00338 |
| -5.50 | 0.0031 | 0.00274 |
| -5.25 | 0.00328 | 0.00235 |
| -5.00 | 0.00356 | 0.00233 |
| -4.75 | 0.00397 | 0.00272 |
| -4.50 | 0.00438 | 0.00349 |
| -4.25 | 0.00468 | 0.00446 |
| -4.00 | 0.00493 | 0.00543 |
| -3.75 | 0.00536 | 0.00611 |
| -3.50 | 0.00605 | 0.00633 |
| -3.25 | 0.00695 | 0.00628 |
| -3.00 | 0.00804 | 0.00646 |
| -2.75 | 0.00932 | 0.00738 |
| -2.50 | 0.0105 | 0.00904 |
| -2.25 | 0.0113 | 0.011 |
| -2.00 | 0.0121 | 0.0126 |
| -1.75 | 0.0132 | 0.0135 |
| -1.50 | 0.0148 | 0.0138 |
| -1.25 | 0.0163 | 0.0138 |
| -1.00 | 0.0174 | 0.0138 |
| -0.75 | 0.0183 | 0.0139 |
| -0.50 | 0.0194 | 0.014 |
| -0.25 | 0.0201 | 0.0145 |
| +0.00 | 0.0197 | 0.0157 |
| +0.25 | 0.0185 | 0.0175 |
| +0.50 | 0.0177 | 0.0194 |
| +0.75 | 0.0177 | 0.0207 |
| +1.00 | 0.0184 | 0.0209 |
| +1.25 | 0.0195 | 0.0203 |
| +1.50 | 0.0209 | 0.0202 |
| +1.75 | 0.0221 | 0.0221 |
| +2.00 | 0.023 | 0.0259 |
| +2.25 | 0.0232 | 0.0298 |
| +2.50 | 0.023 | 0.0313 |
| +2.75 | 0.0226 | 0.0297 |
| +3.00 | 0.0225 | 0.0267 |
| +3.25 | 0.0229 | 0.0243 |
| +3.50 | 0.0234 | 0.0229 |
| +3.75 | 0.0238 | 0.022 |
| +4.00 | 0.024 | 0.0211 |
| +4.25 | 0.0238 | 0.0204 |
| +4.50 | 0.0232 | 0.0202 |
| +4.75 | 0.0222 | 0.0211 |
| +5.00 | 0.0212 | 0.0228 |
| +5.25 | 0.0207 | 0.0249 |
| +5.50 | 0.0206 | 0.0271 |
| +5.75 | 0.0208 | 0.0284 |
| +6.00 | 0.0211 | 0.0276 |
| +6.25 | 0.0212 | 0.0255 |
| +6.50 | 0.0211 | 0.0238 |
| +6.75 | 0.0207 | 0.0228 |
| +7.00 | 0.0201 | 0.0219 |
| +7.25 | 0.0193 | 0.0208 |
| +7.50 | 0.0185 | 0.0196 |
| +7.75 | 0.0177 | 0.0188 |
| +8.00 | 0.0171 | 0.0186 |
| +8.25 | 0.0167 | 0.0183 |
| +8.50 | 0.0164 | 0.0175 |
| +8.75 | 0.016 | 0.0169 |
| +9.00 | 0.0156 | 0.0165 |
| +9.25 | 0.0149 | 0.0158 |
| +9.50 |  | 0.0147 |
| +9.75 |  | 0.0133 |
| +10.00 |  | 0.012 |
| +10.25 |  | 0.0108 |

#### Mo

The curves' zero, the half height of SrMoO4's, lies at 176.85 eV on the scale with the file's constant. The cross-sections are in Mb per atom.

| Energy (eV) | Sr3Sn2Mo7O28 (F1) | SrMoO4 | MoO3 |
| --- | --- | --- | --- |
| -4.60 | 0.0000276 | 0.000103 | 0 |
| -4.35 | 0.0000345 | 0.000114 | 0.000017 |
| -4.10 | 0.0000435 | 0.000128 | 0.0000226 |
| -3.85 | 0.0000535 | 0.000143 | 0.0000288 |
| -3.60 | 0.0000664 | 0.000162 | 0.0000359 |
| -3.35 | 0.0000804 | 0.000184 | 0.0000431 |
| -3.10 | 0.0000964 | 0.000211 | 0.0000541 |
| -2.85 | 0.000117 | 0.000244 | 0.0000696 |
| -2.60 | 0.000145 | 0.000287 | 0.0000845 |
| -2.35 | 0.000189 | 0.000342 | 0.000104 |
| -2.10 | 0.000267 | 0.000415 | 0.000135 |
| -1.85 | 0.000419 | 0.000515 | 0.000196 |
| -1.60 | 0.000682 | 0.000656 | 0.000321 |
| -1.35 | 0.00104 | 0.000864 | 0.000511 |
| -1.10 | 0.00143 | 0.00119 | 0.000666 |
| -0.85 | 0.00179 | 0.00178 | 0.000675 |
| -0.60 | 0.00209 | 0.00304 | 0.000595 |
| -0.35 | 0.00231 | 0.00612 | 0.000597 |
| -0.10 | 0.0026 | 0.0129 | 0.000808 |
| +0.15 | 0.00323 | 0.0233 | 0.00129 |
| +0.40 | 0.00428 | 0.0311 | 0.00207 |
| +0.65 | 0.00542 | 0.0299 | 0.0031 |
| +0.90 | 0.00625 | 0.0214 | 0.00425 |
| +1.15 | 0.00669 | 0.0122 | 0.00529 |
| +1.40 | 0.0071 | 0.00625 | 0.00601 |
| +1.65 | 0.00765 | 0.00357 | 0.00638 |
| +1.90 | 0.00802 | 0.00239 | 0.00649 |
| +2.15 | 0.00779 | 0.00167 | 0.00651 |
| +2.40 | 0.00683 | 0.00117 | 0.00673 |
| +2.65 | 0.00541 | 0.000881 | 0.00718 |
| +2.90 | 0.00397 | 0.000795 | 0.007 |
| +3.15 | 0.00285 | 0.000868 | 0.0055 |
| +3.40 | 0.00206 | 0.000995 | 0.00348 |
| +3.65 | 0.00154 | 0.00102 | 0.00219 |
| +3.90 | 0.00126 | 0.00089 | 0.00186 |
| +4.15 | 0.00115 | 0.000726 | 0.00203 |
| +4.40 | 0.00114 | 0.000608 | 0.00226 |
| +4.65 | 0.0012 | 0.000567 | 0.0024 |
| +4.90 | 0.00129 | 0.000625 | 0.00249 |
| +5.15 | 0.00133 | 0.0008 | 0.00257 |
| +5.40 | 0.00131 | 0.00109 | 0.00262 |
| +5.65 | 0.00126 | 0.00143 | 0.00257 |
| +5.90 | 0.00126 | 0.00165 | 0.00241 |
| +6.15 | 0.00133 | 0.00172 | 0.00223 |
| +6.40 | 0.00147 | 0.00175 | 0.00203 |
| +6.65 | 0.00166 | 0.00198 | 0.00186 |
| +6.90 | 0.00185 | 0.00253 | 0.00175 |
| +7.15 | 0.00199 | 0.00348 | 0.00166 |
| +7.40 | 0.00209 | 0.00451 | 0.0015 |
| +7.65 | 0.00217 | 0.00497 | 0.00124 |
| +7.90 | 0.00227 | 0.00453 | 0.000975 |
| +8.15 | 0.00242 | 0.00355 | 0.000823 |
| +8.40 | 0.00258 | 0.00265 | 0.000795 |
| +8.65 | 0.0027 | 0.00208 | 0.000839 |
| +8.90 | 0.00271 | 0.00183 | 0.000918 |
| +9.15 | 0.0026 | 0.00176 | 0.00102 |
| +9.40 | 0.00244 | 0.00179 | 0.0011 |
| +9.65 | 0.00234 | 0.00193 | 0.00111 |
| +9.90 | 0.00236 | 0.00227 | 0.00105 |
| +10.15 | 0.00249 | 0.00285 | 0.00101 |
| +10.40 | 0.00268 | 0.00345 | 0.0011 |
| +10.65 | 0.00293 | 0.0038 | 0.00139 |
| +10.90 | 0.00326 | 0.0038 | 0.0019 |
| +11.15 | 0.00365 | 0.0037 | 0.00265 |
| +11.40 | 0.004 | 0.0038 | 0.00361 |
| +11.65 | 0.0043 | 0.00435 | 0.00476 |
| +11.90 | 0.00468 | 0.00529 | 0.00594 |
| +12.15 | 0.00522 | 0.00657 | 0.00682 |
| +12.40 | 0.00587 | 0.00845 | 0.00708 |
| +12.65 | 0.00657 | 0.0111 | 0.00683 |
| +12.90 | 0.00735 | 0.0139 | 0.00648 |
| +13.15 | 0.00816 | 0.0156 | 0.00654 |
| +13.40 | 0.00896 | 0.0154 | 0.00721 |
| +13.65 | 0.00981 | 0.014 | 0.00818 |
| +13.90 | 0.0108 | 0.0125 | 0.00904 |
| +14.15 | 0.0118 | 0.0116 | 0.00968 |
| +14.40 | 0.0128 | 0.0115 | 0.0103 |
| +14.65 | 0.0138 | 0.012 | 0.0109 |
| +14.90 | 0.0146 | 0.0122 | 0.0117 |
| +15.15 | 0.0151 | 0.0117 | 0.0126 |
| +15.40 | 0.0154 | 0.0109 | 0.0133 |
| +15.65 | 0.0156 | 0.0103 | 0.0136 |
| +15.90 | 0.0154 | 0.00952 | 0.0135 |
| +16.15 | 0.0151 | 0.00854 | 0.0135 |
| +16.40 | 0.0148 | 0.00757 | 0.0138 |
| +16.65 | 0.0146 | 0.00687 | 0.0145 |
| +16.90 | 0.0145 | 0.00655 | 0.0153 |
| +17.15 | 0.0142 | 0.0065 | 0.0161 |
| +17.40 | 0.0138 |  | 0.0165 |
| +17.65 |  |  | 0.0167 |

#### Sn

The curves' zero, the half height of SnO2's, lies at 263.24 eV on the scale with the file's constant. The cross-sections are in Mb per atom.

| Energy (eV) | Sr3Sn2Mo7O28 (F1) | SnO2 |
| --- | --- | --- |
| -7.70 | 0 | 0 |
| -7.45 | 0 | 0 |
| -7.20 | 0 | 0 |
| -6.95 | 0 | 0 |
| -6.70 | 0.0000494 | 0 |
| -6.45 | 0.0000586 | 0 |
| -6.20 | 0.0000697 | 0 |
| -5.95 | 0.0000935 | 0 |
| -5.70 | 0.000122 | 0 |
| -5.45 | 0.000155 | 0.000089 |
| -5.20 | 0.000202 | 0.00013 |
| -4.95 | 0.000267 | 0.000159 |
| -4.70 | 0.000369 | 0.000186 |
| -4.45 | 0.000555 | 0.000219 |
| -4.20 | 0.000857 | 0.000262 |
| -3.95 | 0.00122 | 0.00032 |
| -3.70 | 0.00161 | 0.000388 |
| -3.45 | 0.00223 | 0.000489 |
| -3.20 | 0.00324 | 0.000635 |
| -2.95 | 0.00441 | 0.000829 |
| -2.70 | 0.00547 | 0.00112 |
| -2.45 | 0.00621 | 0.00146 |
| -2.20 | 0.00645 | 0.0018 |
| -1.95 | 0.0063 | 0.0022 |
| -1.70 | 0.00609 | 0.00279 |
| -1.45 | 0.00612 | 0.00376 |
| -1.20 | 0.00655 | 0.00538 |
| -0.95 | 0.00744 | 0.00788 |
| -0.70 | 0.00923 | 0.0115 |
| -0.45 | 0.0128 | 0.0164 |
| -0.20 | 0.0179 | 0.0227 |
| +0.05 | 0.0223 | 0.0304 |
| +0.30 | 0.0248 | 0.0373 |
| +0.55 | 0.0261 | 0.0387 |
| +0.80 | 0.0265 | 0.0326 |
| +1.05 | 0.026 | 0.024 |
| +1.30 | 0.026 | 0.0196 |
| +1.55 | 0.0282 | 0.0221 |
| +1.80 | 0.0332 | 0.0304 |
| +2.05 | 0.0393 | 0.0422 |
| +2.30 | 0.0436 | 0.0532 |
| +2.55 | 0.0454 | 0.0561 |
| +2.80 | 0.0467 | 0.047 |
| +3.05 | 0.0481 | 0.0331 |
| +3.30 | 0.0481 | 0.0244 |
| +3.55 | 0.0454 | 0.0226 |
| +3.80 | 0.0399 | 0.0239 |
| +4.05 | 0.0334 | 0.0261 |
| +4.30 | 0.0272 | 0.0286 |
| +4.55 | 0.0216 | 0.0298 |
| +4.80 | 0.017 | 0.0286 |
| +5.05 | 0.0136 | 0.0263 |
| +5.30 | 0.0116 | 0.0238 |
| +5.55 | 0.0106 | 0.0205 |
| +5.80 | 0.0101 | 0.0169 |
| +6.05 | 0.0095 | 0.0144 |
| +6.30 | 0.00902 | 0.0132 |
| +6.55 | 0.00887 | 0.0126 |
| +6.80 | 0.00893 | 0.0117 |
| +7.05 | 0.00905 | 0.0105 |
| +7.30 | 0.00911 | 0.00947 |
| +7.55 | 0.00906 | 0.00881 |
| +7.80 | 0.00892 | 0.00854 |
| +8.05 | 0.0088 | 0.00839 |
| +8.30 | 0.00886 | 0.00809 |
| +8.55 | 0.00919 | 0.00785 |
| +8.80 | 0.00973 | 0.00808 |
| +9.05 | 0.0103 | 0.00864 |
| +9.30 | 0.0107 | 0.00889 |
| +9.55 | 0.011 | 0.00844 |
| +9.80 | 0.0113 | 0.00768 |
| +10.05 | 0.0116 | 0.0073 |
| +10.30 | 0.0118 | 0.00747 |
| +10.55 | 0.0117 | 0.0076 |
| +10.80 | 0.0112 | 0.00719 |
| +11.05 | 0.0105 | 0.00663 |
| +11.30 | 0.00968 | 0.00656 |
| +11.55 | 0.00902 | 0.00708 |
| +11.80 | 0.00853 | 0.00771 |
| +12.05 | 0.00815 | 0.008 |
| +12.30 | 0.00783 | 0.00812 |
| +12.55 | 0.00759 | 0.00863 |
| +12.80 | 0.00742 | 0.00949 |
| +13.05 | 0.00733 | 0.0102 |
| +13.30 | 0.0073 | 0.0106 |
| +13.55 | 0.00728 | 0.0103 |
| +13.80 | 0.00725 | 0.00957 |
| +14.05 | 0.00726 | 0.0092 |
| +14.30 | 0.00735 |  |
| +14.55 | 0.00757 |  |
| +14.80 | 0.00784 |  |

| Element | Phase | Reference | Up to five most prominent maxima, in eV (height in Mb) | Misfit to the reference (%) | Shift that aligns them (eV) |
| --- | --- | --- | --- | --- | --- |
| O | Sr3Sn2Mo7O28 (F1) | SrMoO4 | +0.2 (0.778), +3.5 (0.574), +7.5 (0.538), +12.5 (0.645) | 37.6 | shapes differ |
| O | SrMoO4 | SrMoO4 | +0.4 (1.09), +2.0 (1.21), +6.0 (0.605), +7.8 (0.778), +13.8 (0.678) | the reference |  |
| O | MoO3 | SrMoO4 | +0.1 (1.01), +3.6 (0.79), +9.3 (0.466), +13.9 (0.801), +15.8 (0.646) | 45.6 | shapes differ |
| O | SnO2 | SrMoO4 | +3.1 (1.26), +9.4 (1.46) | 51.9 | shapes differ |
| Sr | Sr3Sn2Mo7O28 (F1) | SrMoO4 | -0.2 (0.0201), +4.0 (0.024) | 15.7 | shapes differ |
| Sr | SrMoO4 | SrMoO4 | -6.1 (0.00399), +2.5 (0.0313), +5.8 (0.0284) | the reference |  |
| Mo | Sr3Sn2Mo7O28 (F1) | SrMoO4 | +1.9 (0.00803), +15.6 (0.0156) | 61.5 | shapes differ |
| Mo | SrMoO4 | SrMoO4 | +0.5 (0.0318), +7.6 (0.00497), +13.2 (0.0158) | the reference |  |
| Mo | MoO3 | SrMoO4 | +2.7 (0.00725), +5.4 (0.00262), +12.4 (0.00708) | 68.5 | shapes differ |
| Sn | Sr3Sn2Mo7O28 (F1) | SnO2 | +3.2 (0.0484), +10.3 (0.0118) | 33.0 | shapes differ |
| Sn | SnO2 | SnO2 | +0.4 (0.0391), +2.5 (0.0565), +4.5 (0.0298) | the reference |  |

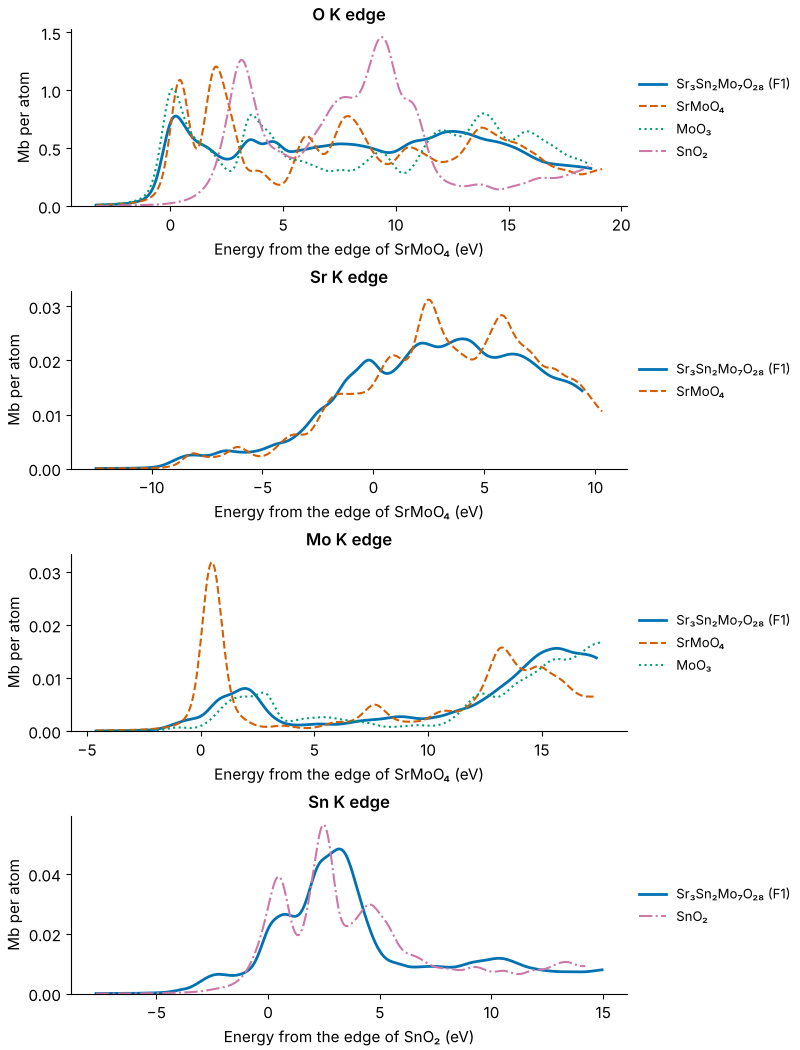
The K edges of a powder of Sr3Sn2Mo7O28 (F1) and of its competing phases, with a whole core hole, in r²SCAN. Lines are broadened by a Gaussian of 0.7 eV and a Lorentzian of 0.4 eV. The hole's lifetime isn't included, and would blur a heavy element's edge much more.

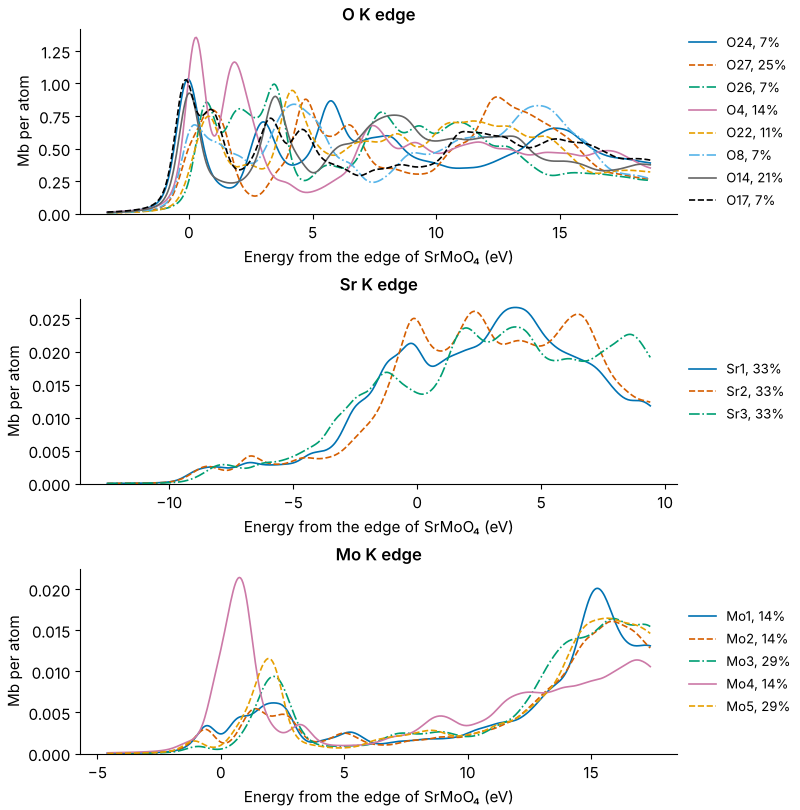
The K edges of single sites of Sr3Sn2Mo7O28 (F1-1), each with the share of the element's atoms that it stands for.

### Wall times

Each is the whole time from the start to the converged result. Like runs can differ several times over from one machine to another.

```
VASP, r²SCAN, ground state, a hole in O4's 1s and its K edge, Sr3Sn2Mo7O28 (F1-1), 80 atoms, 450 eV, 2×2×2 k-points, then 880 bands on 3×3×3: 34.7 min on 16 virtual CPU cores (AMD EPYC)
VASP, r²SCAN, ground state, a hole in O8's 1s and its K edge, Sr3Sn2Mo7O28 (F1-1), 80 atoms, 450 eV, 2×2×2 k-points, then 880 bands on 3×3×3: 34.4 min on 16 virtual CPU cores (AMD EPYC)
VASP, r²SCAN, ground state, a hole in O14's 1s and its K edge, Sr3Sn2Mo7O28 (F1-1), 80 atoms, 450 eV, 2×2×2 k-points, then 880 bands on 3×3×3: 30.4 min on 16 virtual CPU cores (AMD EPYC)
VASP, r²SCAN, ground state, a hole in O17's 1s and its K edge, Sr3Sn2Mo7O28 (F1-1), 80 atoms, 450 eV, 2×2×2 k-points, then 880 bands on 3×3×3: 34.9 min on 16 virtual CPU cores (AMD EPYC)
VASP, r²SCAN, ground state, a hole in O22's 1s and its K edge, Sr3Sn2Mo7O28 (F1-1), 80 atoms, 450 eV, 2×2×2 k-points, then 880 bands on 3×3×3: 28.0 min on 16 virtual CPU cores (Intel(R) Xeon(R) Processor)
VASP, r²SCAN, ground state, a hole in O24's 1s and its K edge, Sr3Sn2Mo7O28 (F1-1), 80 atoms, 450 eV, 2×2×2 k-points, then 880 bands on 3×3×3: 28.4 min on 16 virtual CPU cores (AMD EPYC)
VASP, r²SCAN, ground state, a hole in O26's 1s and its K edge, Sr3Sn2Mo7O28 (F1-1), 80 atoms, 450 eV, 2×2×2 k-points, then 880 bands on 3×3×3: 31.7 min on 16 virtual CPU cores (Intel(R) Xeon(R) Processor @ 2.80GHz)
VASP, r²SCAN, ground state, a hole in O27's 1s and its K edge, Sr3Sn2Mo7O28 (F1-1), 80 atoms, 450 eV, 2×2×2 k-points, then 880 bands on 3×3×3: 36.3 min on 16 virtual CPU cores (Intel(R) Xeon(R) Processor @ 2.80GHz)
VASP, r²SCAN, ground state, a hole in Sr1's 1s and its K edge, Sr3Sn2Mo7O28 (F1-1), 80 atoms, 450 eV, 2×2×2 k-points, then 880 bands on 3×3×3: 39.3 min on 16 virtual CPU cores (Intel(R) Xeon(R) Processor)
VASP, r²SCAN, ground state, a hole in Sr2's 1s and its K edge, Sr3Sn2Mo7O28 (F1-1), 80 atoms, 450 eV, 2×2×2 k-points, then 880 bands on 3×3×3: 41.2 min on 16 virtual CPU cores (AMD EPYC)
VASP, r²SCAN, ground state, a hole in Sr3's 1s and its K edge, Sr3Sn2Mo7O28 (F1-1), 80 atoms, 450 eV, 2×2×2 k-points, then 880 bands on 3×3×3: 67.5 min on 16 virtual CPU cores (Intel(R) Xeon(R) Processor)
VASP, r²SCAN, ground state, a hole in Mo1's 1s and its K edge, Sr3Sn2Mo7O28 (F1-1), 80 atoms, 450 eV, 2×2×2 k-points, then 880 bands on 3×3×3: 34.8 min on 16 virtual CPU cores (AMD EPYC)
VASP, r²SCAN, ground state, a hole in Mo2's 1s and its K edge, Sr3Sn2Mo7O28 (F1-1), 80 atoms, 450 eV, 2×2×2 k-points, then 880 bands on 3×3×3: 35.6 min on 16 virtual CPU cores (Intel(R) Xeon(R) Processor)
VASP, r²SCAN, ground state, a hole in Mo3's 1s and its K edge, Sr3Sn2Mo7O28 (F1-1), 80 atoms, 450 eV, 2×2×2 k-points, then 880 bands on 3×3×3: 26.2 min on 16 virtual CPU cores (Intel(R) Xeon(R) Processor)
VASP, r²SCAN, ground state, a hole in Mo4's 1s and its K edge, Sr3Sn2Mo7O28 (F1-1), 80 atoms, 450 eV, 2×2×2 k-points, then 880 bands on 3×3×3: 34.8 min on 16 virtual CPU cores (AMD EPYC)
VASP, r²SCAN, ground state, a hole in Mo5's 1s and its K edge, Sr3Sn2Mo7O28 (F1-1), 80 atoms, 450 eV, 2×2×2 k-points, then 880 bands on 3×3×3: 39.5 min on 16 virtual CPU cores (AMD EPYC)
VASP, r²SCAN, ground state, a hole in Sn2's 1s and its K edge, Sr3Sn2Mo7O28 (F1-1), 80 atoms, 450 eV, 2×2×2 k-points, then 880 bands on 3×3×3: 42.0 min on 16 virtual CPU cores (Intel(R) Xeon(R) Processor @ 2.80GHz)
VASP, r²SCAN, ground state, a hole in O1's 1s and its K edge, SrMoO4, 60 atoms, 450 eV, 2×2×2 k-points, then 720 bands on 3×3×3: 22.2 min on 16 virtual CPU cores (Intel(R) Xeon(R) Processor @ 2.80GHz)
VASP, r²SCAN, ground state, a hole in Sr1's 1s and its K edge, SrMoO4, 60 atoms, 450 eV, 2×2×2 k-points, then 720 bands on 3×3×3: 25.4 min on 16 virtual CPU cores (AMD EPYC)
VASP, r²SCAN, ground state, a hole in Mo1's 1s and its K edge, SrMoO4, 60 atoms, 450 eV, 2×2×2 k-points, then 720 bands on 3×3×3: 13.6 min on 16 virtual CPU cores (Intel(R) Xeon(R) Processor)
VASP, r²SCAN, ground state, a hole in O1's 1s and its K edge, MoO3, 64 atoms, 450 eV, 2×2×2 k-points, then 704 bands on 3×4×3: 44.8 min on 16 virtual CPU cores (Intel(R) Xeon(R) Processor)
VASP, r²SCAN, ground state, a hole in O2's 1s and its K edge, MoO3, 64 atoms, 450 eV, 2×2×2 k-points, then 704 bands on 3×4×3: 46.9 min on 16 virtual CPU cores (Intel(R) Xeon(R) Processor)
VASP, r²SCAN, ground state, a hole in Mo1's 1s and its K edge, MoO3, 64 atoms, 450 eV, 2×2×2 k-points, then 704 bands on 3×4×3: 30.8 min on 16 virtual CPU cores (AMD EPYC)
VASP, r²SCAN, ground state, a hole in O1's 1s and its K edge, SnO2, 48 atoms, 450 eV, 3×3×3 k-points, then 464 bands on 4×4×4: 14.3 min on 16 virtual CPU cores (Intel(R) Xeon(R) Processor @ 2.80GHz)
VASP, r²SCAN, ground state, a hole in Sn1's 1s and its K edge, SnO2, 48 atoms, 450 eV, 3×3×3 k-points, then 464 bands on 4×4×4: 14.5 min on 16 virtual CPU cores (AMD EPYC)
```

## Surface energies, cleavage and equilibrium shape of Sr₃Sn₂Mo₇O₂₈, polymorph F1

### Set-up

The slabs are cut from F1-1, the ordering of polymorph F1 that stands for the most weight at 300 K, 83%. Miller indices refer to the conventional P1 cell with a = 7.419, b = 7.441 and c = 10.093 Å, α = 110.0°, β = 90.1° and γ = 100.1°.

A face's energy γ is what it costs to make a unit of its area, found from a slab with two faces: γ = (E_slab − N e_crystal)/2A, where the slab has N atoms and A is the area of one side. It sets which faces a crystal shows, where it cleaves, and how much small particles or thin films pay for their surface.

The many faces and cuts are ranked first in PET-MAD, an open machine-learned potential trained on r²SCAN, with the D3 dispersion correction added. D3 alone treats Mo as Ag. The faces tried are the lattice's densest planes and those whose planes of atoms lie furthest apart. Each is cut between every two planes of atoms, through a plane whose atoms can be shared between the two sides, and along the path that breaks the weakest bonds, which needn't be flat. Every slab has the crystal's own composition. The lowest cuts are relaxed with their middle held, first in their own symmetry and then after a random shake of 0.1 Å.

### The ranking in PET-MAD

| Face | Spacing of lattice planes (Å) | Widest empty space between planes of atoms (Å) | Faces of its kind, with their opposites |
| --- | --- | --- | --- |
| (001) | 9.46 | 1.07 | 2 |
| (100) | 7.29 | 0.57 | 2 |
| (010) | 6.87 | 0.44 | 2 |
| (0 1 −1) | 6.79 | 1.09 | 2 |
| (1 0 −1) | 5.97 | 0.52 | 2 |
| (101) | 5.59 | 0.59 | 2 |
| (1 −1 0) | 5.54 | 0.46 | 2 |
| (1 −1 1) | 5.35 | 0.57 | 2 |
| (011) | 4.82 | 0.35 | 2 |
| (0 1 −2) | 4.74 | 0.44 | 2 |
| (1 −3 0) | 2.31 | 0.66 | 2 |
| (2 −2 1) | 2.84 | 0.63 | 2 |

For the cuts that were relaxed the program returned the following, with energies in J/m². Each relaxation has at most 90 steps, and a shake is kept only if it gains over 0.02 J/m² and 4%. A result is rejected if an atom moves over 3 Å, atoms come too close, the slab swells by 2.4 Å or its surface energy falls below −0.03 J/m², which may also drop a real reconstruction. Broken bonds are counted for one surface cell, whose area is given. A bond's cutoff is put in the widest gap among that pair's distances in the crystal, between 1.15 and 1.4 times the shortest, which gives 2.36 Å for Mo–O, 2.58 Å for Sn–O and 3.20 Å for Sr–O.

| Face | Atoms | Area (Å²) | Like sides | Broken bonds | Largest move (Å) | As cut | Relaxed | Shaken |
| --- | --- | --- | --- | --- | --- | --- | --- | --- |
| (001) | 80 | 54.3 | no | 1 Sn–O, 4 Sr–O | 1.09 | 0.701 | 0.479 | 0.479 |
| (100) | 80 | 70.6 | no | 2 Mo–O, 5 Sr–O, 1 Sn–O | 1.14 | 0.983 | 0.597 | 0.597 |
| (0 1 −1) | 80 | 75.7 | no | 2 Sn–O, 5 Sr–O, 2 Mo–O | 0.58 | 1.044 | 0.607 | 0.607 |
| (001) | 80 | 54.3 | no | 4 Sr–O, 3 Mo–O, 1 Sn–O | 1.63 | 1.524 | 0.612 | 0.612 |
| (1 0 −1) | 80 | 86.1 | no | 2 Sn–O, 5 Mo–O, 6 Sr–O | 1.33 | 1.330 | 0.694 | 0.694 |
| (1 0 −1) | 80 | 86.1 | no | 7 Sr–O, 2 Mo–O, 2 Sn–O | 0.71 | 1.099 | 0.699 | 0.699 |
| (010) | 80 | 74.9 | no | 2 Mo–O, 10 Sr–O, 1 Sn–O | 0.98 | 1.214 | 0.719 | 0.719 |
| (011) | 80 | 106.7 | no | 12 Sr–O, 3 Mo–O, 2 Sn–O | 1.16 | 1.289 | 0.738 | 0.738 |
| (001) | 160 | 108.7 | no | 8 Sr–O, 1 Mo–O, 2 Sn–O | 1.49 | 1.363 | 0.766 | 0.766 |
| (100) | 80 | 70.6 | no | 3 Sn–O, 2 Mo–O, 5 Sr–O | 2.82 | 1.436 | 0.798 | rejected |
| (010) | 80 | 74.9 | no | 3 Sn–O, 3 Mo–O, 5 Sr–O | 1.46 | 1.596 | 0.804 | 0.804 |
| (101) | 80 | 91.9 | no | 7 Sr–O, 2 Mo–O, 2 Sn–O | 0.67 | 1.131 | 0.809 | 0.809 |
| (100) | 80 | 70.6 | no | 3 Mo–O, 4 Sr–O, 1 Sn–O | 2.05 | 1.996 | 0.809 | 0.798 |
| (1 −1 0) | 80 | 92.7 | no | 6 Sr–O, 6 Mo–O, 2 Sn–O | 1.46 | 1.333 | 0.827 | 0.827 |
| (001) | 160 | 108.7 | no | 1 Sn–O, 1 Mo–O, 8 Sr–O | 1.81 | 1.155 | 0.831 | 0.831 |
| (0 1 −1) | 80 | 75.7 | no | 4 Mo–O, 1 Sn–O, 5 Sr–O | 2.11 | 1.695 | 0.863 | 0.863 |
| (100) | 160 | 141.1 | no | 7 Mo–O, 9 Sr–O, 1 Sn–O | 2.72 | 2.236 | 0.924 | 0.863 |
| (1 0 −1) | 160 | 172.3 | no | 5 Sn–O, 10 Mo–O, 12 Sr–O | 1.53 | 1.646 | 0.902 | 0.888 |
| (0 1 −2) | 80 | 108.4 | no | 9 Sr–O, 2 Mo–O, 3 Sn–O | 0.63 | 1.149 | 0.907 | 0.907 |
| (0 1 −2) | 160 | 216.8 | no | 15 Mo–O, 7 Sn–O, 11 Sr–O | 2.34 | 2.136 | 0.946 | 0.932 |
| (0 1 −1) | 80 | 75.7 | no | 4 Sr–O, 3 Mo–O, 1 Sn–O | 1.15 | 1.542 | 0.955 | 0.955 |
| (0 1 −1) | 160 | 151.4 | no | 8 Sr–O, 6 Mo–O, 2 Sn–O | 1.15 | 1.542 | 0.956 | 0.956 |
| (1 0 −1) | 80 | 86.1 | no | 5 Sr–O, 5 Mo–O, 2 Sn–O | 1.30 | 1.700 | 0.974 | 0.974 |
| (011) | 80 | 106.7 | no | 14 Sr–O, 2 Mo–O, 2 Sn–O | 1.86 | 1.227 | 0.979 | 0.979 |
| (1 −1 0) | 80 | 92.7 | no | 3 Mo–O, 3 Sn–O, 11 Sr–O | 1.65 | 1.720 | 0.996 | 0.996 |
| (1 −1 0) | 160 | 185.5 | no | 6 Mo–O, 6 Sn–O, 22 Sr–O | 1.64 | 1.720 | 0.996 | 0.996 |
| (1 −1 1) | 80 | 96.1 | no | 4 Mo–O, 8 Sr–O, 3 Sn–O | 1.32 | 1.414 | 1.024 | 1.024 |
| (101) | 80 | 91.9 | no | 4 Sn–O, 2 Mo–O, 8 Sr–O | 2.27 | 1.553 | 1.029 | 1.029 |
| (0 1 −2) | 160 | 216.8 | no | 15 Mo–O, 7 Sn–O, 11 Sr–O | 2.64 | 2.142 | 1.036 (cut to 40 steps, as more were rejected) | rejected |
| (0 1 −2) | 80 | 108.4 | no | 6 Mo–O, 3 Sn–O, 6 Sr–O | 1.83 | 2.003 | 1.061 (cut to 40 steps, as more were rejected) | rejected |
| (101) | 160 | 183.8 | no | 7 Mo–O, 7 Sn–O, 14 Sr–O | 2.25 | 2.295 | 1.079 | 1.079 |
| (1 −1 0) | 80 | 92.7 | no | 2 Mo–O, 12 Sr–O, 4 Sn–O | 1.12 | 1.580 | 1.086 | 1.086 |
| (1 −1 1) | 80 | 96.1 | no | 10 Sr–O, 2 Mo–O, 5 Sn–O | 1.26 | 1.607 | 1.093 | 1.093 |
| (1 −1 1) | 80 | 96.1 | no | 10 Sr–O, 4 Mo–O, 3 Sn–O | 1.13 | 1.627 | 1.101 | 1.101 |
| (1 −1 1) | 160 | 192.2 | no | 6 Mo–O, 7 Sn–O, 18 Sr–O | 1.44 | 1.823 | 1.116 | 1.116 |
| (101) | 80 | 91.9 | no | 4 Mo–O, 6 Sr–O, 5 Sn–O | 2.00 | 2.507 | 1.142 | 1.136 |
| (1 −1 1) | 80 | 96.1 | no | 10 Sr–O, 2 Mo–O, 5 Sn–O | 1.22 | 1.690 | 1.182 | 1.182 |
| (1 −1 1) | 160 | 192.2 | no | 5 Mo–O, 19 Sr–O, 9 Sn–O | 1.34 | 1.784 | 1.185 | 1.185 |
| (2 −2 1) | 160 | 180.9 | no | 7 Mo–O, 18 Sr–O, 7 Sn–O | 1.37 | 1.651 | 1.187 | 1.187 |
| (1 −3 0) | 160 | 222.5 | no | 8 Mo–O, 22 Sr–O, 8 Sn–O | 1.73 | 1.592 | 1.203 | 1.203 |
| (011) | 80 | 106.7 | no | 4 Sn–O, 3 Mo–O, 9 Sr–O | 2.09 | 1.515 | 1.214 | 1.214 |
| (2 −2 1) | 160 | 180.9 | no | 9 Mo–O, 18 Sr–O, 5 Sn–O | 1.07 | 1.575 | 1.222 | 1.222 |
| (1 −1 0) | 80 | 92.7 | no | 4 Mo–O, 11 Sr–O, 2 Sn–O | 1.34 | 1.645 | 1.230 | 1.230 |
| (010) | 160 | 149.8 | no | 8 Mo–O, 9 Sr–O, 2 Sn–O | 2.88 | 2.131 | 1.247 (cut to 40 steps, as more were rejected) | rejected |
| (2 −2 1) | 160 | 180.9 | no | 4 Mo–O, 22 Sr–O, 9 Sn–O | 1.37 | 1.694 | 1.254 | 1.254 |
| (010) | 80 | 74.9 | no | 4 Mo–O, 5 Sr–O, 1 Sn–O | 0.71 | 1.962 | 1.375 (cut to 15 steps, as more were rejected) | rejected |
| (011) | 80 | 106.7 | no | 3 Sn–O, 7 Mo–O, 7 Sr–O | 2.92 | 2.418 | 1.403 (cut to 40 steps, as more were rejected) | rejected |
| (010) | 80 | 74.9 | no | 4 Mo–O, 4 Sr–O, 1 Sn–O | 1.29 | 2.324 | 1.447 (cut to 40 steps, as more were rejected) | rejected |
| (011) | 160 | 213.5 | no | 7 Sn–O, 14 Mo–O, 14 Sr–O | 2.95 | 2.554 | 1.449 (cut to 40 steps, as more were rejected) | rejected |
| (1 −3 0) | 160 | 222.5 | no | 18 Sr–O, 14 Mo–O, 5 Sn–O | 2.17 | 2.922 | 1.644 (cut to 40 steps, as more were rejected) | rejected |
| (011) | 160 | 213.5 | no | 5 Sn–O, 15 Sr–O, 15 Mo–O | 1.35 | 2.587 | 1.676 (cut to 15 steps, as more were rejected) | rejected |

A face's best cut is its lowest, though a tie within 5% goes to one with like sides, and then to the one with fewest atoms. The whole ranking took 42 minutes on a machine with 16 CPU cores.

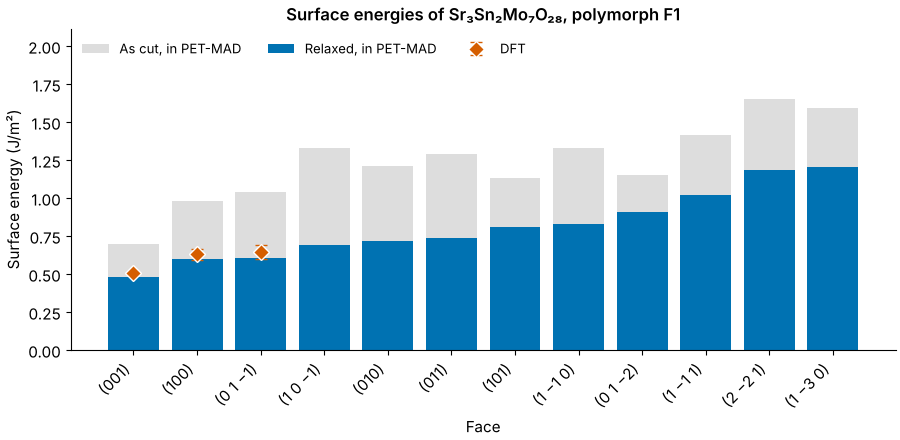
The energy of each face's best cut, before and after relaxing in PET-MAD, and in DFT for the faces that were run there, with their numerical errors where those are larger than the markers.

### The equilibrium shape

By Wulff's construction, the shape of least surface energy for its volume has each face at a distance from the centre in proportion to its γ. A face whose plane lies outside the others' doesn't appear. Where a slab's sides differ, both get their mean energy.

| Face | γ (J/m²) | Share of the area |
| --- | --- | --- |
| (001) | 0.479 | 32% |
| (100) | 0.597 | 26% |
| (0 1 −1) | 0.607 | 22% |
| (1 0 −1) | 0.694 | 5% |
| (010) | 0.719 | 9% |
| (011) | 0.738 | 1% |
| (101) | 0.809 | none |
| (1 −1 0) | 0.827 | 5% |
| (0 1 −2) | 0.907 | none |
| (1 −1 1) | 1.024 | none |
| (2 −2 1) | 1.187 | none |
| (1 −3 0) | 1.203 | none |

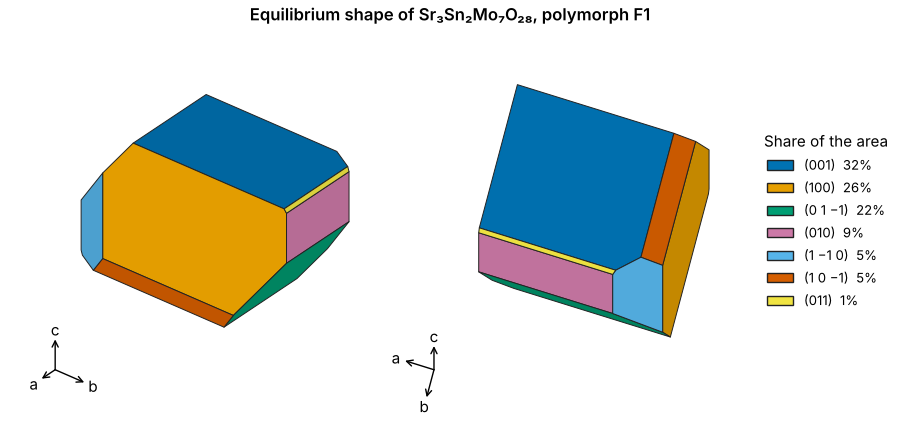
The equilibrium shape by Wulff's construction from PET-MAD's surface energies, seen from two directions. Faces that symmetry makes equal share a colour with their opposites, and the arrows are the cell's edges.

The mean over the area is Σ share × γ = 0.590 J/m², and the faces' spread about it is 16% of that. With the distances in units of γ, the shape has an area of 6.962 and a volume of 1.368, so its shape factor A/V^(2/3) is 5.65, against (36π)^(1/3) = 4.84 for a sphere. The crystal has 12.85 Å³ an atom, so a particle whose volume is that of a cube of side L has a surface energy per atom of 36.80 meV/Å² × 5.65 × 12.85 Å³/L, which is 53 meV for 5 nm, 13 meV for 20 nm and 3 meV for 100 nm.

### Slabs in DFT

The faces (001), (100) and (0 1 −1) are calculated in r²SCAN+rVV10, in VASP with a 600 eV cutoff. Each run starts from PET-MAD's slab. After each DFT point, the next geometry is the least of PET-MAD's energy with its slope corrected to DFT's forces, within 0.2 Å.

#### The (001) face

The slab has 80 atoms in 2 repeats of the crystal, and as cut is 18.6 Å thick between its outermost atoms, with 15.4 Å of vacuum. Its surface cell is 7.419 by 7.441 Å at 100.1°, with an area of 54.34 Å², and its k-mesh is 3×3×1. The cut breaks 1 Sn–O bond and 4 Sr–O bonds in each surface cell. For speed the projectors are applied in real space, here and in the crystal's run. Its two sides differ, so a dipole correction is applied, and the energy is the mean of the two. The 30 atoms nearest the middle are held.

The crystal itself is calculated first, in a cell with the same surface vectors and a 3×3×2 mesh, so that errors of the mesh cancel. VASP printed:

```
  FREE ENERGIE OF THE ION-ELECTRON SYSTEM (eV)
  ---------------------------------------------------
  free  energy   TOTEN  =      -548.89315530 eV

  energy  without entropy=     -548.89315530  energy(sigma->0) =     -548.89315530

 POSITION                                       TOTAL-FORCE (eV/Angst)
 -----------------------------------------------------------------------------------
      2.57059      2.66682      1.38847        -0.000130     -0.000543     -0.000243
      3.24150     -0.11631      3.18896         0.000979     -0.001222     -0.000822
      4.01092      2.45913      3.78976        -0.003156      0.003615      0.003174
      4.41937      0.40168      1.02957        -0.006152      0.001375      0.000556
      1.45042      4.03807      3.60877         0.004596      0.004272      0.002570
      0.39553      5.05289      5.80917        -0.005414      0.006822     -0.003216
      5.99287      0.73851      8.55840        -0.004544     -0.004915      0.003555
     -0.43339      2.53200      5.13665         0.012736     -0.006478     -0.005382
      2.37072     -2.72781      8.28584        -0.001553      0.001113      0.002442
      3.49442      1.91718      8.92875        -0.000543     -0.001614     -0.002114
      2.08334      1.05900      5.18159         0.017391     -0.011181      0.005306
      0.67902      1.56983      2.90629         0.001774     -0.000468      0.000993
      2.78157      3.70535      6.28958        -0.002492     -0.004316     -0.004994
      2.57069     -0.23957      7.46037         0.001669     -0.000424      0.003238
      1.18513      5.03741      0.98988        -0.000271     -0.001097     -0.000877
     -0.76424      3.83885      2.67727        -0.002275     -0.003947      0.005459
      0.81653     -0.98095      3.67762         0.004632     -0.009691      0.005245
      5.63931      6.62389      0.90171         0.004371     -0.003695     -0.000301
      5.84535      0.39891      3.70373         0.007993      0.002773      0.005189
      4.54326      1.32407      6.21698        -0.005965     -0.000454      0.000359
      4.88253     -1.66206      8.12422         0.001389      0.001168     -0.002668
      4.17706     -1.21120      5.35412         0.002894     -0.000357     -0.001644
      5.77147      3.30294      7.54953        -0.001036      0.001642     -0.006680
      0.03829      2.45190      0.53314        -0.001137      0.000031     -0.000049
      5.26343      4.66592      4.95525         0.008978     -0.003036      0.001385
      3.85238      5.04397      2.41164         0.000560     -0.002732      0.005472
     -0.38274      0.21872      6.00177        -0.000080     -0.002643     -0.003471
      0.78095      2.00457      7.61277         0.007159     -0.007238     -0.006272
     -0.05033     -1.61528      7.58260         0.001000      0.001554      0.000395
      1.82601      0.11426      1.15361        -0.001255      0.002338      0.001055
      5.00492      2.83079      1.12191         0.002003      0.003706      0.001143
      0.47692      0.57795      4.35559        -0.026608      0.017168     -0.005544
     -0.46779      4.20538      4.49205        -0.008470      0.010950     -0.004694
      3.41366     -1.82569      7.19982        -0.003433      0.002678     -0.001704
      3.97786      6.21890      1.01346        -0.001630     -0.000642     -0.001660
      1.02035      3.44960      1.66789        -0.001968     -0.000083      0.000722
      4.22056      0.70486      4.33291        -0.005144     -0.003743     -0.007660
      6.44053      1.73553      7.22430         0.004487      0.007231      0.008132
      2.70739      1.79584      7.03437        -0.002726      0.001175      0.007669
      3.30183      4.34781      4.36212         0.001370      0.000907     -0.004063
 -----------------------------------------------------------------------------------
    total drift:                                0.002703     -0.013250      0.009978
```

Its 40 atoms have −548.8932 eV, or −13.72233 eV each, and its largest force is 0.032 eV/Å. Those leftover forces are taken off the slab's, and the work that they do is added back to its energy, so that only the face moves the atoms.

The slab's point 1:

```
       N       E                     dE             d eps       ncg     rms          rms(c)
DAV:   1    -0.109440472919E+04   -0.10944E+04   -0.14999E+01  7104   0.245E+01    0.151E+01
DAV:   2    -0.109435916671E+04    0.45562E-01   -0.16497E+00  8168   0.676E+00    0.131E+01
DAV:   3    -0.109432073406E+04    0.38433E-01   -0.28982E-01  8096   0.473E+00    0.533E+00
DAV:   4    -0.109430714170E+04    0.13592E-01   -0.12934E-01  8200   0.255E+00    0.134E+00
DAV:   5    -0.109430221759E+04    0.49241E-02   -0.31814E-02  7904   0.933E-01    0.727E-01
DAV:   6    -0.109430019898E+04    0.20186E-02   -0.84946E-03  8088   0.450E-01    0.475E-01
DAV:   7    -0.109429911190E+04    0.10871E-02   -0.27717E-03  7496   0.457E-01    0.195E-01
DAV:   8    -0.109429948764E+04   -0.37574E-03   -0.27281E-03  8040   0.217E-01    0.126E-01
DAV:   9    -0.109429956250E+04   -0.74866E-04   -0.44586E-04  6432   0.765E-02    0.992E-02
DAV:  10    -0.109429980657E+04   -0.24406E-03   -0.52873E-05  3872   0.672E-02    0.810E-02
DAV:  11    -0.109430081567E+04   -0.10091E-02   -0.85400E-04  5984   0.285E-01    0.775E-02
DAV:  12    -0.109430083242E+04   -0.16751E-04   -0.62796E-04  6440   0.899E-02    0.429E-02
DAV:  13    -0.109430082777E+04    0.46453E-05   -0.23845E-05  3464   0.376E-02
   1 F= -.10943008E+04 E0= -.10943008E+04  d E =-.618888E-43

  FREE ENERGIE OF THE ION-ELECTRON SYSTEM (eV)
  ---------------------------------------------------
  free  energy   TOTEN  =     -1094.30082777 eV

  energy  without entropy=    -1094.30082777  energy(sigma->0) =    -1094.30082777

 dipolmoment           0.000000      0.000000     -0.302962 electrons x Angstroem

 POSITION                                       TOTAL-FORCE (eV/Angst)
 -----------------------------------------------------------------------------------
      4.17859      1.16647      8.08473        -0.045740     -0.044380     -0.060965
      5.94357      6.41605      8.73055         0.096295      0.078302      0.061313
      5.71634      3.14035      9.20640         0.032150      0.035023      0.041073
      1.24397      1.46377      9.13016         0.008557      0.003437      0.034514
      3.05328      3.83519      8.82801         0.006448     -0.026519      0.017243
      1.14054      6.31138      9.52594        -0.036761      0.050001      0.033172
      3.89621      1.51870     10.79771        -0.002671      0.036311      0.028530
      6.62223      0.32497     10.91393        -0.031832      0.035290      0.095793
     -0.66564      5.36208     11.11483        -0.045550     -0.067426      0.083385
      1.97090      3.71347     11.35773         0.068913      0.034299      0.058950
      1.42125      0.52009     11.81755         0.042512     -0.001966      0.039101
     -0.48909      2.83368     11.92164        -0.031364     -0.010835      0.017644
      4.53263      4.23348     11.93698         0.021228     -0.013840      0.007723
      2.67753      6.24252     12.03885         0.011342     -0.029999      0.031827
      5.25253      1.13362     13.21843        -0.033478      0.004951      0.043644
      5.66068      6.34351     13.36979         0.051950     -0.251915      0.153701
      0.75829      4.87051     13.41474         0.172812     -0.005954      0.026162
      2.85202      2.60031     13.58727        -0.128114      0.109546      0.154510
      0.38096      1.53956     14.04232         0.224795      0.100171      0.253603
      5.71134      4.03023     14.23491        -0.110175      0.059853      0.217225
      3.21821      5.13558     14.45013        -0.002164      0.061058      0.305921
      2.76699      0.19203     14.52273        -0.061849     -0.036290      0.291616
      1.24564      3.57194     15.69351         0.022290      0.032524      0.136287
      4.44643      7.11445     15.78267        -0.020985      0.014546      0.115833
     -0.54409      5.81608     15.84592         0.103032      0.017429      0.144385
      3.55748      2.14945     16.35737         0.129507      0.008461      0.197306
      1.04568      1.08370     16.51899        -0.088258     -0.082511      0.288383
      4.66782      4.55002     16.79155        -0.084787     -0.162749      0.334597
      2.16937      5.72869     17.16190         0.126747      0.145169      0.544712
      6.11779      2.75009     18.22818         0.146462      0.134777      0.368017
      4.29969      6.92207     18.59675        -0.024035      0.022404      0.098717
     -0.15449      5.33560     18.68492        -0.002736     -0.139226      0.131773
      3.07975      0.69986     18.72461         0.028891      0.033818      0.056683
      1.23097      2.96500     19.08351        -0.052138      0.021009      0.132916
      2.51276      5.34215     20.10668        -0.001443     -0.204691      0.454208
      5.31526      4.13703     20.37231         0.004144     -0.010796      0.552063
      6.75851      1.86801     20.60133        -0.021647     -0.013221      0.209096
      1.93223      0.14784     20.84811         0.117069      0.088729      0.146496
      0.11497      4.35170     21.31083         0.000989      0.036674      0.185760
      5.57492      6.62341     21.30126        -0.020608      0.050172      0.066108
      4.51920      0.71579     21.40873        -0.026515      0.011968      0.068438
      2.63890      2.74548     21.51524        -0.017650     -0.049622      0.086625
      3.92787      4.95269     22.67856         0.021969     -0.001716      0.032117
      5.68730      2.85790     22.88683         0.013229     -0.034505      0.043215
      0.76605      1.26749     22.80688        -0.027181      0.095442      0.118639
      1.54039      6.47111     23.06484        -0.020763     -0.041929      0.099774
     -0.95873      5.43172     23.48586         0.042462      0.062641      0.111907
      5.74663      0.49456     23.69502        -0.074667      0.053147      0.107073
      3.23966      1.67559     23.92818        -0.111325      0.000242      0.057336
      1.40675      4.03836     23.97444        -0.035583     -0.030385     -0.005934
      1.36528      0.23402     25.30096        -0.004290      0.078238      0.044339
      4.36191      3.45740     25.49761         0.044300     -0.078200     -0.007790
      6.90774      2.35171     25.33347         0.053624     -0.041130     -0.047175
      2.17840      5.78974     25.85987        -0.090472     -0.012679     -0.022251
     -0.43179      5.04035     25.96208         0.070868     -0.014887      0.033656
      4.84225      0.81998     26.20831        -0.035087      0.068947     -0.014119
      3.58867      6.39581      9.52771        -0.008358      0.007599     -0.048256
      0.56445      3.81671      9.39490         0.002476      0.085299     -0.110665
      6.04374      2.19623     15.81574         0.032382     -0.030430     -0.428966
      3.66530      3.12897     18.81695         0.001220      0.023320     -0.358944
      0.48639      0.41245     18.84865        -0.005641     -0.007891     -0.473893
      4.57446      5.87577     25.26207         0.045822      0.011051     -0.002325
      4.12675      2.45694      9.23840        -0.134305     -0.032977     -0.112327
     -0.36485      7.22312      9.82670         0.024866     -0.060896     -0.102204
      2.90887      4.48415     12.57555        -0.073873     -0.002349     -0.190073
      6.57494      4.39740     12.58049        -0.010351      0.030793     -0.260052
      6.93440      0.69139     12.71782        -0.011143      0.032975     -0.192234
      2.08862      1.98582     15.43296        -0.200557      0.016080     -0.528452
      5.11549      5.54704     15.45745         0.101011     -0.023298     -0.631719
      2.63824      6.51709     18.70850        -0.023464      0.006401     -0.758957
     -0.31927      3.74779     19.36293        -0.040535      0.001797     -0.543235
      2.86155      0.98032     22.02068         0.054823     -0.060781     -0.283096
      6.50398      0.82983     22.00824         0.001981      0.002299     -0.284367
      5.63529      4.50530     22.19365        -0.059178     -0.085817     -0.335330
      0.70864      5.86461     24.96933         0.036403     -0.015589     -0.105471
      5.13542      1.98153     24.98772         0.067349      0.012920     -0.003684
      3.26954      0.81222     12.60026        -0.017044      0.010540     -0.139854
      1.38234      5.60735     15.26752        -0.082631     -0.042657     -0.593234
      1.96779      4.68755     22.06536        -0.001840      0.035749     -0.288883
      1.31589      2.11488     24.53800        -0.072131     -0.091343     -0.028658
 -----------------------------------------------------------------------------------
    total drift:                               -0.009133      0.005708      0.063550
```

The slab's point 2, which is its lowest:

```
       N       E                     dE             d eps       ncg     rms          rms(c)
DAV:   1    -0.108954528262E+04   -0.10895E+04   -0.26537E+02  5016   0.491E+01    0.630E+00
DAV:   2    -0.109408125604E+04   -0.45360E+01   -0.43728E+01  8048   0.326E+01    0.174E+00
DAV:   3    -0.109431643913E+04   -0.23518E+00   -0.23939E+00  7984   0.706E+00    0.169E+00
DAV:   4    -0.109433547235E+04   -0.19033E-01   -0.33637E-01  8176   0.277E+00    0.166E+00
DAV:   5    -0.109432973547E+04    0.57369E-02   -0.71526E-02  7864   0.124E+00    0.111E+00
DAV:   6    -0.109432739266E+04    0.23428E-02   -0.55418E-02  7712   0.119E+00    0.382E-01
DAV:   7    -0.109433062624E+04   -0.32336E-02   -0.21896E-02  8072   0.447E-01    0.390E-01
DAV:   8    -0.109433017285E+04    0.45339E-03   -0.29780E-03  7656   0.205E-01    0.286E-01
DAV:   9    -0.109432993279E+04    0.24006E-03   -0.63026E-04  7224   0.107E-01    0.195E-01
DAV:  10    -0.109432980327E+04    0.12952E-03   -0.48444E-04  6640   0.863E-02    0.108E-01
DAV:  11    -0.109432985053E+04   -0.47260E-04   -0.10425E-04  4472   0.475E-02    0.621E-02
DAV:  12    -0.109432987541E+04   -0.24880E-04   -0.26578E-05  3456   0.530E-02    0.366E-02
DAV:  13    -0.109432991008E+04   -0.34669E-04   -0.22145E-05  3320   0.451E-02    0.194E-02
DAV:  14    -0.109432993938E+04   -0.29308E-04   -0.43618E-05  3440   0.504E-02    0.104E-02
DAV:  15    -0.109432995078E+04   -0.11393E-04   -0.18789E-05  3104   0.460E-02
   1 F= -.10943300E+04 E0= -.10943300E+04  d E =-.109547E-21

  FREE ENERGIE OF THE ION-ELECTRON SYSTEM (eV)
  ---------------------------------------------------
  free  energy   TOTEN  =     -1094.32995078 eV

  energy  without entropy=    -1094.32995078  energy(sigma->0) =    -1094.32995078

 dipolmoment           0.000000      0.000000     -0.246717 electrons x Angstroem

 POSITION                                       TOTAL-FORCE (eV/Angst)
 -----------------------------------------------------------------------------------
      4.12508      1.15969      8.05838         0.007592      0.021807      0.020231
      5.96772      6.45882      8.72546        -0.018523     -0.007727      0.001150
      5.68029      3.13502      9.17793         0.008738     -0.007024      0.007387
      1.26606      1.50403      9.15874        -0.006877     -0.017590      0.005841
      3.02761      3.84984      8.80157        -0.005296     -0.012922      0.006229
      1.14972      6.34064      9.54461         0.001274     -0.008252     -0.004195
      3.88418      1.53936     10.78585        -0.003845     -0.009800      0.010887
      6.62032      0.33828     10.91591        -0.001006     -0.009922     -0.002428
     -0.68090      5.36303     11.10730         0.004851     -0.001249     -0.002060
      1.96276      3.73194     11.34000        -0.002576     -0.006998      0.000939
      1.42299      0.51739     11.82408        -0.005303      0.002276     -0.007466
     -0.49726      2.83326     11.91713         0.001757     -0.006214      0.003284
      4.52717      4.23105     11.94040         0.011180      0.009069      0.005221
      2.68489      6.25106     12.03495        -0.006132      0.005314     -0.002289
      5.24842      1.13692     13.22509         0.021093     -0.003304     -0.006779
      5.66068      6.34351     13.36979         0.037326     -0.154969      0.080113
      0.75829      4.87051     13.41474         0.085681     -0.035101     -0.122940
      2.85202      2.60031     13.58727        -0.168517      0.156414      0.043600
      0.38096      1.53956     14.04232         0.153763      0.081066      0.170883
      5.71134      4.03023     14.23491        -0.051050      0.086651      0.096732
      3.21821      5.13558     14.45013        -0.024282      0.053908      0.208279
      2.76699      0.19203     14.52273        -0.055185     -0.002262      0.218390
      1.24564      3.57194     15.69351         0.017246      0.026110      0.131426
      4.44643      7.11445     15.78267        -0.016794      0.023048      0.114987
     -0.54409      5.81608     15.84592         0.104194      0.018118      0.140827
      3.55748      2.14945     16.35737         0.121145      0.010593      0.193580
      1.04568      1.08370     16.51899        -0.088167     -0.076776      0.278948
      4.66782      4.55002     16.79155        -0.081537     -0.157629      0.330260
      2.16937      5.72869     17.16190         0.129484      0.146556      0.553214
      6.11779      2.75009     18.22818         0.149187      0.138414      0.360760
      4.29969      6.92207     18.59675        -0.035188      0.016540      0.094596
     -0.15449      5.33560     18.68492         0.001844     -0.133534      0.135591
      3.07975      0.69986     18.72461         0.028466      0.014913      0.057007
      1.23097      2.96500     19.08351        -0.043889      0.028439      0.140235
      2.51276      5.34215     20.10668        -0.002381     -0.211490      0.386252
      5.31526      4.13703     20.37231        -0.034457     -0.040386      0.401171
      6.75851      1.86801     20.60133        -0.027867      0.043768      0.070094
      1.93110      0.15530     20.85662        -0.011065     -0.007976     -0.021442
      0.10854      4.35305     21.31857         0.004680     -0.002971     -0.033781
      5.56959      6.62484     21.30765         0.011555     -0.025962     -0.011386
      4.51858      0.71286     21.40365         0.009939      0.001693     -0.008093
      2.63723      2.74071     21.52151         0.003608      0.018575     -0.004214
      3.92273      4.95190     22.67064         0.010730     -0.003694      0.001371
      5.67879      2.85512     22.88375         0.011354     -0.004998     -0.013344
      0.74353      1.27937     22.81122         0.041387     -0.020536     -0.004521
      1.53540      6.46465     23.06031         0.005453      0.000249     -0.009890
     -0.96918      5.42717     23.49386        -0.008777      0.000068     -0.021183
      5.72724      0.50091     23.69955         0.014624     -0.002935     -0.024132
      3.21900      1.66648     23.93368        -0.008852     -0.003407     -0.010955
      1.39300      4.02710     23.95957         0.002849      0.003230     -0.001812
      1.35001      0.21893     25.30100         0.003363     -0.012800     -0.001002
      4.37618      3.47202     25.47144        -0.004140     -0.009625     -0.010678
      6.90903      2.33699     25.34419        -0.001255     -0.005663     -0.015252
      2.20015      5.79662     25.83025         0.001090     -0.000816     -0.005014
     -0.38973      5.01485     25.96869        -0.007164     -0.001787     -0.008272
      4.81893      0.84590     26.22086        -0.005950     -0.018046     -0.001382
      3.59912      6.40631      9.50561         0.004282      0.005073      0.004950
      0.53510      3.85772      9.36163        -0.010280      0.017815     -0.014536
      6.04374      2.19623     15.81574         0.025270     -0.020907     -0.415609
      3.66530      3.12897     18.81695         0.004985      0.015924     -0.357384
      0.48639      0.41245     18.84865         0.005378     -0.009186     -0.438945
      4.61521      5.89308     25.27955         0.004234      0.001235      0.003122
      4.08394      2.45668      9.20905        -0.007533      0.001265     -0.024576
     -0.35101      7.25567      9.83744         0.005544      0.031220      0.007660
      2.89903      4.49108     12.56507         0.000569     -0.011932      0.020125
      6.57044      4.39802     12.57200        -0.017469      0.015383      0.059089
      6.92913      0.69369     12.71822        -0.004031      0.002728      0.040947
      2.08862      1.98582     15.43296        -0.166908     -0.007028     -0.516447
      5.11549      5.54704     15.45745         0.069405     -0.054488     -0.628262
      2.63824      6.51709     18.70850        -0.021028      0.047244     -0.777551
     -0.31927      3.74779     19.36293        -0.058886      0.009414     -0.466425
      2.86836      0.97937     22.02285        -0.014258      0.008615      0.028697
      6.49896      0.83338     22.00510        -0.046801      0.025138      0.050489
      5.62743      4.50274     22.18970         0.001204      0.025862      0.047130
      0.72186      5.85434     24.95630        -0.001139      0.016071      0.003301
      5.13717      1.98262     24.98619         0.006874      0.026000      0.013966
      3.27192      0.82000     12.59341        -0.002531      0.007605      0.017038
      1.38234      5.60735     15.26752        -0.059975     -0.031870     -0.595560
      1.96465      4.68632     22.05008         0.002260     -0.008925      0.028263
      1.30551      2.10349     24.54246         0.001457      0.005292     -0.004457
 -----------------------------------------------------------------------------------
    total drift:                                0.029448     -0.003578      0.036248
```

The whole job in r²SCAN+rVV10, with the crystal's run, took 167 minutes on a machine with 16 CPU cores. For each point the relaxation's driver returned the following. Its force is the largest on a free atom, after the crystal's are taken off.

| Point | Energy (eV) | Work added back (eV) | Largest force (eV/Å) | Surface energy (J/m²) | Expected further fall (J/m²) | Electronic cycles |
| --- | --- | --- | --- | --- | --- | --- |
| 1 | −1094.3008 | 0.0013 | 0.348 | 0.5140 | 0.0043 | 13 |
| 2 | −1094.3300 | 0.0015 | 0.065 | 0.5097 | 0.0001 | 15 |

At the lowest point, γ = (E_slab + W − N e_crystal)/2A = (−1094.3300 + (0.0015) − 80 × (−13.72233))/(2 × 54.34) = 0.03181 eV/Å², or 0.510 J/m². PET-MAD gave 0.479. The largest force on a held atom is 0.78 eV/Å. The relaxation ends here, since a further step is expected to gain under 0.004 J/m².

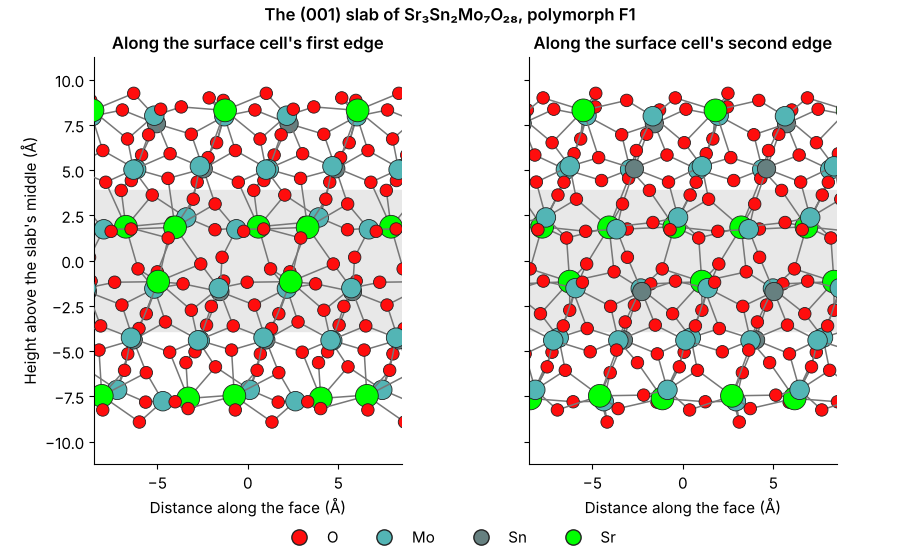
The (001) slab at its lowest point in DFT, seen edge on from two directions, with vacuum above and below. The grey band spans the atoms that were held where the crystal has them.

To test the thickness, the same cut is relaxed in PET-MAD with more repeats and a deeper skin of free atoms, in the cut's own symmetry. It returned:

| Atoms | Thickness (Å) | Energy (eV) | Crystal's energy per atom (eV) | γ (J/m²) |
| --- | --- | --- | --- | --- |
| 80 | 18.55 | −693.0443 | −8.703677 | 0.4791 |
| 120 | 28.02 | −1041.2209 | −8.703677 | 0.4747 |

To test the mesh, the first point is run again on 4×4×1, with the crystal on 4×4×3. The crystal's energy and then the slab's:

```
  FREE ENERGIE OF THE ION-ELECTRON SYSTEM (eV)
  ---------------------------------------------------
  free  energy   TOTEN  =      -548.89322310 eV

  energy  without entropy=     -548.89322310  energy(sigma->0) =     -548.89322310

  FREE ENERGIE OF THE ION-ELECTRON SYSTEM (eV)
  ---------------------------------------------------
  free  energy   TOTEN  =     -1094.30106427 eV

  energy  without entropy=    -1094.30106427  energy(sigma->0) =    -1094.30106427
```

With 0.0014 eV of work added back, they give 0.5140 J/m² against 0.5140, a change of 0.0000.

Once relaxed it has O outermost. The atom that moved most is O 1, by 1.05 Å. The atoms are numbered in the order of VASP's output. In the table x and y lie in the face and z is the height above the slab's middle, all in Å. The move is from the atom's place in the crystal, and a positive outward move is away from the middle. Neighbours are counted out to the bonds' cutoffs.

| Atom | x | y | z | Move | Outward | Neighbours in the crystal, as cut and relaxed |
| --- | --- | --- | --- | --- | --- | --- |
| O 1 | 4.125 | 1.160 | −8.918 | 1.049 | −0.358 | 2, 1, 2 |
| O 2 | 5.968 | 6.459 | −8.251 | 0.259 | +0.041 | 4, 3, 2 |
| O 3 | 5.680 | 3.135 | −7.799 | 0.074 | −0.043 | 2, 2, 2 |
| O 4 | 1.266 | 1.504 | −7.818 | 0.117 | +0.064 | 2, 2, 2 |
| O 5 | 3.028 | 3.850 | −8.175 | 0.591 | +0.461 | 3, 3, 3 |
| O 6 | 1.150 | 6.341 | −7.432 | 0.185 | +0.077 | 3, 3, 3 |
| O 7 | 3.884 | 1.539 | −6.191 | 0.149 | −0.141 | 3, 3, 3 |
| O 8 | 6.620 | 0.338 | −6.061 | 0.024 | −0.005 | 3, 3, 3 |
| O 9 | −0.681 | 5.363 | −5.869 | 0.051 | +0.032 | 3, 3, 3 |
| O 10 | 1.963 | 3.732 | −5.637 | 0.101 | +0.082 | 2, 2, 2 |
| O 11 | 1.423 | 0.517 | −5.153 | 0.023 | +0.018 | 3, 3, 3 |
| O 12 | 6.922 | 2.833 | −5.060 | 0.013 | −0.006 | 3, 3, 3 |
| O 13 | 4.527 | 4.231 | −5.036 | 0.022 | −0.004 | 2, 2, 2 |
| O 14 | 2.685 | 6.251 | −4.942 | 0.023 | −0.012 | 3, 3, 3 |
| O 15 | 5.248 | 1.137 | −3.752 | 0.040 | −0.037 | 3, 3, 3 |
| O 16 | 5.661 | 6.344 | −3.607 | held |  | 3, 3, 3 |
| O 17 | 0.758 | 4.871 | −3.562 | held |  | 3, 3, 3 |
| O 18 | 2.852 | 2.600 | −3.389 | held |  | 3, 3, 3 |
| O 19 | 0.381 | 1.540 | −2.934 | held |  | 3, 3, 3 |
| O 20 | 5.711 | 4.030 | −2.742 | held |  | 3, 3, 3 |
| O 21 | 3.218 | 5.136 | −2.527 | held |  | 3, 3, 3 |
| O 22 | 2.767 | 0.192 | −2.454 | held |  | 3, 3, 3 |
| O 23 | 1.246 | 3.572 | −1.283 | held |  | 3, 3, 3 |
| O 24 | 4.446 | 7.114 | −1.194 | held |  | 2, 2, 2 |
| O 25 | −0.544 | 5.816 | −1.131 | held |  | 2, 2, 2 |
| O 26 | 3.557 | 2.149 | −0.619 | held |  | 3, 3, 3 |
| O 27 | 1.046 | 1.084 | −0.458 | held |  | 3, 3, 3 |
| O 28 | 4.668 | 4.550 | −0.185 | held |  | 3, 3, 3 |
| O 29 | 2.169 | 5.729 | 0.185 | held |  | 2, 2, 2 |
| O 30 | 6.118 | 2.750 | 1.251 | held |  | 4, 4, 4 |
| O 31 | 4.300 | 6.922 | 1.620 | held |  | 2, 2, 2 |
| O 32 | −0.154 | 5.336 | 1.708 | held |  | 2, 2, 2 |
| O 33 | 3.080 | 0.700 | 1.748 | held |  | 3, 3, 3 |
| O 34 | 1.231 | 2.965 | 2.107 | held |  | 3, 3, 3 |
| O 35 | 2.513 | 5.342 | 3.130 | held |  | 3, 3, 3 |
| O 36 | 5.315 | 4.137 | 3.396 | held |  | 3, 3, 3 |
| O 37 | 6.759 | 1.868 | 3.625 | held |  | 3, 3, 3 |
| O 38 | 1.931 | 0.155 | 3.880 | 0.048 | −0.027 | 2, 2, 2 |
| O 39 | 0.109 | 4.353 | 4.342 | 0.022 | +0.015 | 3, 3, 3 |
| O 40 | 5.570 | 6.625 | 4.331 | 0.069 | −0.065 | 3, 3, 3 |
| O 41 | 4.519 | 0.713 | 4.427 | 0.021 | +0.005 | 2, 2, 2 |
| O 42 | 2.637 | 2.741 | 4.545 | 0.053 | +0.037 | 3, 3, 3 |
| O 43 | 3.923 | 4.952 | 5.694 | 0.024 | +0.020 | 3, 3, 3 |
| O 44 | 5.679 | 2.855 | 5.907 | 0.066 | +0.052 | 3, 3, 3 |
| O 45 | 0.744 | 1.279 | 5.834 | 0.102 | −0.065 | 3, 3, 3 |
| O 46 | 1.535 | 6.465 | 6.084 | 0.055 | +0.011 | 3, 3, 3 |
| O 47 | −0.969 | 5.427 | 6.517 | 0.081 | −0.010 | 3, 3, 3 |
| O 48 | 5.727 | 0.501 | 6.723 | 0.035 | +0.003 | 3, 3, 3 |
| O 49 | 3.219 | 1.666 | 6.957 | 0.052 | +0.022 | 3, 3, 3 |
| O 50 | 1.393 | 4.027 | 6.983 | 0.060 | −0.025 | 3, 3, 3 |
| O 51 | 1.350 | 0.219 | 8.324 | 0.247 | +0.146 | 3, 3, 2 |
| O 52 | 4.376 | 3.472 | 8.495 | 0.267 | +0.227 | 2, 2, 2 |
| O 53 | 6.909 | 2.337 | 8.367 | 0.070 | +0.036 | 2, 2, 2 |
| O 54 | 2.200 | 5.797 | 8.854 | 0.168 | +0.011 | 3, 2, 2 |
| O 55 | −0.390 | 5.015 | 8.992 | 0.163 | −0.012 | 3, 2, 2 |
| O 56 | 4.819 | 0.846 | 9.244 | 0.255 | −0.033 | 3, 2, 2 |
| Sr 57 | 3.599 | 6.406 | −7.471 | 0.291 | −0.151 | 8, 6, 7 |
| Sr 58 | 0.535 | 3.858 | −7.615 | 0.080 | +0.025 | 9, 8, 7 |
| Sr 59 | 6.044 | 2.196 | −1.161 | held |  | 9, 9, 9 |
| Sr 60 | 3.665 | 3.129 | 1.840 | held |  | 8, 8, 8 |
| Sr 61 | 0.486 | 0.412 | 1.872 | held |  | 9, 9, 9 |
| Sr 62 | 4.615 | 5.893 | 8.303 | 0.154 | +0.002 | 9, 8, 7 |
| Mo 63 | 4.084 | 2.457 | −7.768 | 0.279 | +0.038 | 4, 4, 4 |
| Mo 64 | −0.351 | 7.256 | −7.139 | 0.079 | +0.064 | 6, 6, 6 |
| Mo 65 | 2.899 | 4.491 | −4.412 | 0.026 | +0.001 | 6, 6, 6 |
| Mo 66 | 6.570 | 4.398 | −4.405 | 0.019 | +0.017 | 6, 6, 6 |
| Mo 67 | 6.929 | 0.694 | −4.259 | 0.010 | +0.007 | 6, 6, 6 |
| Mo 68 | 2.089 | 1.986 | −1.544 | held |  | 6, 6, 6 |
| Mo 69 | 5.115 | 5.547 | −1.519 | held |  | 6, 6, 6 |
| Mo 70 | 2.638 | 6.517 | 1.732 | held |  | 4, 4, 4 |
| Mo 71 | −0.319 | 3.748 | 2.386 | held |  | 6, 6, 6 |
| Mo 72 | 2.868 | 0.979 | 5.046 | 0.027 | −0.005 | 6, 6, 6 |
| Mo 73 | 6.499 | 0.833 | 5.028 | 0.085 | −0.046 | 6, 6, 6 |
| Mo 74 | 5.627 | 4.503 | 5.213 | 0.016 | +0.003 | 6, 6, 6 |
| Mo 75 | 0.722 | 5.854 | 7.980 | 0.094 | +0.061 | 6, 6, 6 |
| Mo 76 | 5.137 | 1.983 | 8.009 | 0.092 | +0.067 | 6, 6, 6 |
| Sn 77 | 3.272 | 0.820 | −4.383 | 0.021 | +0.002 | 6, 6, 6 |
| Sn 78 | 1.382 | 5.607 | −1.709 | held |  | 6, 6, 6 |
| Sn 79 | 1.965 | 4.686 | 5.073 | 0.041 | −0.007 | 6, 6, 6 |
| Sn 80 | 1.306 | 2.103 | 7.566 | 0.197 | −0.187 | 6, 5, 5 |

These are the cut slab's bonds that have an atom within 2 Å of the outermost ones, with the same pairs of atoms after relaxing.

| Bond | Count | Mean and range as cut (Å) | Relaxed (Å) |
| --- | --- | --- | --- |
| Mo–O | 22 | 1.927 (1.71 to 2.30) | 1.941 (1.71 to 2.34) |
| Sn–O | 5 | 2.062 (2.02 to 2.09) | 2.019 (2.00 to 2.06) |
| Sr–O | 22 | 2.655 (2.42 to 3.01) | 2.668 (2.39 to 3.33) |

No surface stress is taken from this slab, since a held atom is under more than 0.5 eV/Å or has lost a neighbour.

By Tersoff and Hamann's rule, an STM's current follows the density of the states between the Fermi level and the bias, at the tip. The tip is set to follow the density that those states have on average 2.5 Å above the outermost atom, or 8 times their largest near 5 Å if that is more. From VASP's partial densities the program returned:

| States | Window on the slab's zero (eV) | Levels in it | Density followed (e/Å³) | Lowest and highest tip (Å) | Corrugation (Å) |
| --- | --- | --- | --- | --- | --- |
| empty | 0.88 to 1.39 | 18 | 1.28e−05 | 1.30 and 2.84 | 1.54 |

The tip is kept between −2.0 and 5 Å. An image that rests on few levels depends on the k-mesh. A crystal with a gap would have to be doped, or be a thin film on a conductor, to be imaged.

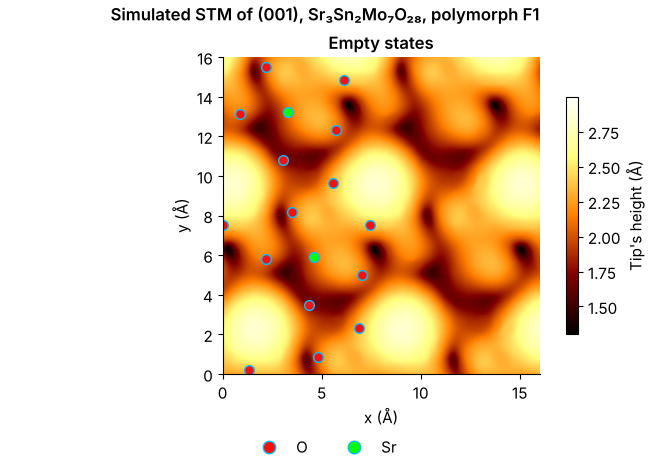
The (001) slab's upper side in a simulated constant-current STM, from its empty states within 0.5 eV of the gap. Heights are from the outermost atom, and the atoms within 1.2 Å of that are marked in the left half.

#### The (100) face

The slab has 80 atoms in 2 repeats of the crystal, and as cut is 15.0 Å thick between its outermost atoms, with 15.4 Å of vacuum. Its surface cell is 7.441 by 10.093 Å at 110.0°, with an area of 70.56 Å², and its k-mesh is 3×2×1. The cut breaks 2 Mo–O bonds, 5 Sr–O bonds and 1 Sn–O bond in each surface cell. For speed the projectors are applied in real space, here and in the crystal's run. Its two sides differ, so a dipole correction is applied, and the energy is the mean of the two. The 30 atoms nearest the middle are held.

The crystal itself is calculated first, in a cell with the same surface vectors and a 3×2×3 mesh, so that errors of the mesh cancel. VASP printed:

```
  FREE ENERGIE OF THE ION-ELECTRON SYSTEM (eV)
  ---------------------------------------------------
  free  energy   TOTEN  =      -548.89371502 eV

  energy  without entropy=     -548.89371502  energy(sigma->0) =     -548.89371502

 POSITION                                       TOTAL-FORCE (eV/Angst)
 -----------------------------------------------------------------------------------
      4.32168      1.06172      4.59967         0.000485      0.000199      0.000296
      1.46389      2.84682      4.88978        -0.000287      0.000022      0.000898
      3.86358      3.36544      6.13814         0.005095      0.000311     -0.002102
      1.76635      0.60876      5.99351         0.002795     -0.000038     -0.005398
     -1.57237      3.33456      3.88865         0.004083      0.001127      0.004156
     -0.38763      5.58744      3.17778         0.004957     -0.002826     -0.002431
      3.12740      8.50098      0.81390        -0.004159      0.005759     -0.004745
      4.71801      5.00053      1.87577        -0.009509     -0.006496      0.011620
     -0.95343      8.02026      3.91589         0.000080      0.002828     -0.000637
     -4.02007      8.53328      5.87869        -0.000533     -0.001172     -0.000439
      2.82480      4.89730      4.09181        -0.014663      0.003130      0.015092
      3.57496      2.71336      2.65038        -0.002080      0.000100      0.001805
     -2.13431      5.92582      5.31657        -0.002950     -0.005251     -0.002912
      1.46070      7.15423      4.49442         0.001468      0.002315      0.002356
     -0.54192      0.72719      3.62886        -0.000776      0.001275     -0.001813
      6.06269      2.55301      1.61627        -0.004025      0.006143     -0.000863
      1.03984      3.50391      2.38872        -0.010211      0.004723      0.002961
      1.54192      0.81542      0.98965        -0.004948     -0.000020      0.004745
      2.81909      3.67083      0.28524         0.000465      0.006271      0.009596
      2.65251      5.76561      6.62358         0.000571     -0.000269     -0.005450
     -0.34670      7.68141      6.55941        -0.000034     -0.001172      0.002936
      0.22135      4.95855      5.76081        -0.002599     -0.003469      0.003163
     -1.75040      7.47876      0.97972         0.003660     -0.003652     -0.001233
      4.55609      0.37724      2.01764        -0.000732     -0.000141     -0.000635
     -0.31925      4.90763      0.54704        -0.003979     -0.000894      0.006549
     -1.00520      1.97043      6.34463        -0.002840      0.003646     -0.000505
      2.43196      5.88759      1.57679        -0.002304     -0.003426     -0.002497
      3.98496      7.39753      3.14109        -0.007063     -0.005001      0.005010
      0.56808      7.46461      1.68654         0.000173      0.000368      0.000977
      1.94015      0.90632      3.40415         0.002738      0.001809     -0.000321
      4.05437      0.63385      7.00163         0.003166      0.000566      0.003271
      2.63419      4.18437      2.37435         0.021683     -0.002766     -0.023607
     -1.06985      4.33995      2.09300         0.013251     -0.003810     -0.006033
     -0.24908      6.85751      5.02626         0.001988     -0.002007     -0.004025
      0.12927      0.55330      6.58098         0.000323     -0.001563     -0.002055
      5.36525      1.43319      3.23327        -0.000180     -0.000289     -0.002910
      2.09981      3.91423      6.07204        -0.001934     -0.006450     -0.006321
      4.03000      7.12872      1.33972         0.005916      0.007202      0.005853
      3.44022      6.69628      4.95790         0.001732      0.007341     -0.002383
     -1.59352      3.96091      5.81178         0.001178     -0.004422     -0.001970
 -----------------------------------------------------------------------------------
    total drift:                               -0.005452      0.010874     -0.006609
```

Its 40 atoms have −548.8937 eV, or −13.72234 eV each, and its largest force is 0.032 eV/Å. Those leftover forces are taken off the slab's, and the work that they do is added back to its energy, so that only the face moves the atoms.

The slab's point 1:

```
       N       E                     dE             d eps       ncg     rms          rms(c)
DAV:   1    -0.109242948759E+04   -0.10924E+04   -0.14835E+01  5504   0.251E+01    0.150E+01
DAV:   2    -0.109228736050E+04    0.14213E+00   -0.18928E+00  6552   0.789E+00    0.125E+01
DAV:   3    -0.109223543930E+04    0.51921E-01   -0.35590E-01  6368   0.472E+00    0.632E+00
DAV:   4    -0.109220229295E+04    0.33146E-01   -0.17993E-01  6528   0.347E+00    0.109E+00
DAV:   5    -0.109219736006E+04    0.49329E-02   -0.58499E-02  6096   0.922E-01    0.900E-01
DAV:   6    -0.109219263322E+04    0.47268E-02   -0.97430E-03  6512   0.480E-01    0.570E-01
DAV:   7    -0.109219062502E+04    0.20082E-02   -0.61213E-03  5976   0.409E-01    0.427E-01
DAV:   8    -0.109218903349E+04    0.15915E-02   -0.23566E-03  6088   0.420E-01    0.169E-01
DAV:   9    -0.109219009027E+04   -0.10568E-02   -0.23010E-03  6008   0.222E-01    0.156E-01
DAV:  10    -0.109219033394E+04   -0.24367E-03   -0.32324E-04  4472   0.835E-02    0.112E-01
DAV:  11    -0.109219158944E+04   -0.12555E-02   -0.68084E-04  5192   0.176E-01    0.635E-02
DAV:  12    -0.109219319909E+04   -0.16096E-02   -0.11865E-03  5512   0.169E-01    0.608E-02
DAV:  13    -0.109219344180E+04   -0.24272E-03   -0.53816E-04  5304   0.906E-02    0.566E-02
DAV:  14    -0.109219349558E+04   -0.53782E-04   -0.28627E-05  2832   0.411E-02    0.507E-02
DAV:  15    -0.109219413173E+04   -0.63614E-03   -0.34379E-05  2920   0.644E-02    0.365E-02
DAV:  16    -0.109219509721E+04   -0.96548E-03   -0.46441E-04  4752   0.802E-02    0.301E-02
DAV:  17    -0.109219516959E+04   -0.72380E-04   -0.19741E-05  2768   0.470E-02    0.213E-02
DAV:  18    -0.109219564679E+04   -0.47721E-03   -0.23032E-05  2792   0.455E-02    0.152E-02
DAV:  19    -0.109219595291E+04   -0.30612E-03   -0.12019E-04  3376   0.541E-02    0.689E-03
DAV:  20    -0.109219607545E+04   -0.12253E-03   -0.47496E-05  2960   0.446E-02    0.109E-02
DAV:  21    -0.109219615247E+04   -0.77026E-04   -0.39334E-05  2792   0.462E-02    0.104E-02
DAV:  22    -0.109219624615E+04   -0.93677E-04   -0.83191E-05  3144   0.386E-02    0.866E-03
DAV:  23    -0.109219626083E+04   -0.14680E-04   -0.14399E-05  2608   0.439E-02
   1 F= -.10921963E+04 E0= -.10921963E+04  d E =-.131533E-21

  FREE ENERGIE OF THE ION-ELECTRON SYSTEM (eV)
  ---------------------------------------------------
  free  energy   TOTEN  =     -1092.19626083 eV

  energy  without entropy=    -1092.19626083  energy(sigma->0) =    -1092.19626083

 dipolmoment           0.000000      0.000000     -0.267334 electrons x Angstroem

 POSITION                                       TOTAL-FORCE (eV/Angst)
 -----------------------------------------------------------------------------------
     -0.19823      4.78704      7.55706        -0.108073     -0.016081      0.152095
      3.37957      7.45338      7.59290         0.018814     -0.004277      0.047484
     -1.52091      8.26118      8.45401        -0.033633     -0.049553      0.036405
      2.49448      5.17621      8.68480         0.005213      0.005116     -0.027751
      5.78938      2.63752      8.70142        -0.028288      0.060233     -0.062258
      5.18055      5.48734      8.97573         0.071650     -0.164434      0.011262
      4.55712      0.29173      9.24813        -0.009903      0.014082      0.051333
      0.81697      2.94525      9.31438         0.058824      0.097601      0.005206
      3.40319      2.75473      9.80345        -0.069317      0.057742     -0.015613
      3.73354      7.58293     10.33438        -0.041296     -0.025556     -0.011579
      0.24229      5.26964     10.22650         0.066570     -0.014550     -0.076685
      6.89507      0.81386     10.72219         0.069231     -0.024820     -0.011199
      5.80927      3.37401     11.04348        -0.051463     -0.009628     -0.036915
     -1.00036      7.76913     11.00936        -0.035882     -0.013245     -0.047024
      2.80315      4.95808     11.43043         0.054463      0.050976     -0.041435
      1.48544      7.21603     11.69801         0.005728     -0.005099     -0.008241
      4.29716      1.09494     11.75165        -0.043969     -0.011597     -0.022801
      1.51621      2.92437     11.89276         0.039340     -0.100957     -0.094511
     -2.11376      5.90973     12.45812        -0.027701      0.027948     -0.005967
      0.22135      4.95855     12.91377         0.056547      0.023226      0.242396
      3.42106      8.53328     13.03165         0.040902      0.265398      0.177048
      1.76635      0.60876     13.14647        -0.021073      0.204461     -0.311195
      3.86358      3.36544     13.29110        -0.747239     -0.031108      0.355919
      6.43594      1.97043     13.49759         0.227935     -0.183994      0.083665
     -0.34670      7.68141     13.71237         0.000680      0.028269     -0.182165
      2.65251      5.76561     13.77654        -0.183816     -0.276046      0.755236
      1.51250      3.18327     14.72507        -0.042975     -0.009575     -0.590441
      5.81529      4.42007     14.98687         0.055648      0.046680     -0.244268
      1.82081      8.01343     15.25373        -0.042285      0.068683     -0.072296
      4.38415      6.99120     15.41955         0.153481      0.027037     -0.087045
      0.23533      0.32786     15.42949         0.008333     -0.016637     -0.010014
      1.12537      5.40003     16.01662         0.016258      0.333499     -0.378169
      4.75610      2.06546     16.05610        -0.079084     -0.400100      0.120405
      3.41142      4.51297     16.31560         0.213475     -0.025891     -0.186288
     -0.20635      9.37274     16.45747         0.068910      0.009077      0.182005
     -0.26675      3.01636     16.82855        -0.458201     -0.149427      0.195342
      2.26837      2.22580     17.09021         0.164150     -0.439386     -0.161206
      2.67837      6.90997     17.58093         0.095701      0.165525     -0.031574
     -1.69422      5.09989     17.61761        -0.324246     -0.348997      0.106571
      5.57939      0.23452     18.09261         0.005916     -0.007235      0.009968
      4.56442      2.83535     18.31212        -0.000279      0.032737      0.093373
     -2.29484      7.56123     18.47468        -0.000273     -0.021034      0.005570
      1.65306      4.42089     18.44996        -0.033423      0.010059      0.095350
      0.12663      6.59994     18.83024        -0.018677      0.011050      0.037308
      2.99736      0.59818     19.04688        -0.007264      0.012294      0.028456
      0.30838      2.41740     19.45961         0.028994     -0.042015      0.080512
      4.00182      5.52133     19.86393         0.051165     -0.067283      0.021245
     -1.18350      4.46135     20.41106        -0.115113     -0.042240     -0.005357
      1.94860      8.03493     20.41816         0.025121      0.090303      0.051079
      0.34483      0.07331     20.50303        -0.045234     -0.017676     -0.004520
      2.69267      2.92934     20.86444         0.264459     -0.030370     -0.039730
      5.03913      1.51916     20.92443        -0.005654      0.119254     -0.025775
     -1.35997      7.36374     21.01586         0.048077     -0.040893     -0.021149
      1.30079      5.26615     20.96390         0.040940      0.114653      0.057005
      0.32650      2.70628     22.19216         0.055006      0.065837     -0.230639
      2.78656      9.26394     22.79960        -0.029043     -0.009213     -0.009545
      1.04977      7.34614      8.93956        -0.034547      0.004175     -0.078644
      1.97322      0.70271     10.40518         0.063560     -0.036758      0.051952
      4.05437      0.63385     14.15459         0.044562      0.084271     -0.165059
     -0.73851      6.97705     16.12637         0.018902     -0.183382      0.261842
      0.63356      0.41877     17.84398        -0.216440      0.383664      0.369447
      2.57286      0.43550     21.34940        -0.011144     -0.024053      0.095431
      4.58469      7.17459      8.78676         0.034717      0.076264     -0.136954
     -0.76081      4.16616      9.04119        -0.026300      0.003693     -0.033670
      2.19922      4.01669      9.91393        -0.113819     -0.032018     -0.013314
      5.32492      1.46642     10.35648         0.052747     -0.004164      0.066684
     -0.18225      6.79721     12.22046         0.023261     -0.031659      0.143476
      2.09981      3.91423     13.22500         1.180206      0.377136      0.005375
      0.12927      0.55330     13.73395        -0.020082      0.309648      0.013708
      2.72341      6.64116     15.77955        -0.316015     -0.275572      0.395522
      5.06470      3.85240     16.53283         0.285116      0.661660     -0.059384
      1.32759      3.69681     16.81418         0.498810      0.145440      0.453582
      4.05865      0.94563     17.67310        -0.254508      0.003069     -0.499667
     -1.52446      6.43489     19.57307         0.033276      0.005889     -0.075748
      0.80338      3.48700     20.74077        -0.149224     -0.015667     -0.029518
      6.15104      0.04374     21.12953         0.048991     -0.060296     -0.125178
      3.48545      6.71648     12.16667        -0.011693     -0.011596      0.093947
      5.84762      3.96091     12.96474        -0.389052     -0.567572     -0.663592
      2.10158      6.23403     19.39630        -0.060810     -0.119097     -0.010825
      4.50300      3.49596     20.17783        -0.088641     -0.035899     -0.008297
 -----------------------------------------------------------------------------------
    total drift:                                0.001134      0.008517      0.100423
```

The slab's point 2, which is its lowest:

```
       N       E                     dE             d eps       ncg     rms          rms(c)
DAV:   1    -0.108618837355E+04   -0.10862E+04   -0.32274E+02  3772   0.566E+01    0.801E+00
DAV:   2    -0.109193846201E+04   -0.57501E+01   -0.54399E+01  6472   0.423E+01    0.216E+00
DAV:   3    -0.109222250287E+04   -0.28404E+00   -0.29228E+00  6416   0.767E+00    0.204E+00
DAV:   4    -0.109224166050E+04   -0.19158E-01   -0.38109E-01  6504   0.335E+00    0.199E+00
DAV:   5    -0.109223078852E+04    0.10872E-01   -0.82800E-02  6336   0.142E+00    0.126E+00
DAV:   6    -0.109222905576E+04    0.17328E-02   -0.71751E-02  6144   0.132E+00    0.401E-01
DAV:   7    -0.109223242436E+04   -0.33686E-02   -0.22381E-02  6504   0.516E-01    0.406E-01
DAV:   8    -0.109223192376E+04    0.50060E-03   -0.28390E-03  6224   0.226E-01    0.309E-01
DAV:   9    -0.109223167748E+04    0.24628E-03   -0.81887E-04  6176   0.163E-01    0.196E-01
DAV:  10    -0.109223171831E+04   -0.40835E-04   -0.41802E-04  5112   0.936E-02    0.109E-01
DAV:  11    -0.109223181568E+04   -0.97372E-04   -0.10788E-04  3328   0.618E-02    0.530E-02
DAV:  12    -0.109223189838E+04   -0.82692E-04   -0.43448E-05  2848   0.505E-02    0.305E-02
DAV:  13    -0.109223195510E+04   -0.56728E-04   -0.22455E-05  2784   0.489E-02    0.180E-02
DAV:  14    -0.109223205314E+04   -0.98033E-04   -0.38522E-05  2800   0.428E-02    0.911E-03
DAV:  15    -0.109223211321E+04   -0.60076E-04   -0.18040E-05  2512   0.469E-02    0.538E-03
DAV:  16    -0.109223218393E+04   -0.70714E-04   -0.22684E-05  2616   0.362E-02    0.489E-03
DAV:  17    -0.109223224978E+04   -0.65852E-04   -0.22868E-05  2664   0.435E-02    0.466E-03
DAV:  18    -0.109223227834E+04   -0.28563E-04   -0.31351E-05  2648   0.379E-02    0.518E-03
DAV:  19    -0.109223230147E+04   -0.23124E-04   -0.18916E-05  2472   0.427E-02
   1 F= -.10922323E+04 E0= -.10922323E+04  d E =-.177421E-22

  FREE ENERGIE OF THE ION-ELECTRON SYSTEM (eV)
  ---------------------------------------------------
  free  energy   TOTEN  =     -1092.23230147 eV

  energy  without entropy=    -1092.23230147  energy(sigma->0) =    -1092.23230147

 dipolmoment           0.000000      0.000000     -0.249815 electrons x Angstroem

 POSITION                                       TOTAL-FORCE (eV/Angst)
 -----------------------------------------------------------------------------------
     -0.25634      4.81231      7.57373         0.004656      0.004708      0.013297
      3.38679      7.43436      7.58539        -0.002373     -0.012757      0.013369
     -1.50549      8.20254      8.45102         0.000203     -0.006761      0.005367
      2.47640      5.17015      8.65813        -0.008685     -0.002500     -0.002093
      5.77753      2.62044      8.70179        -0.004922      0.010367     -0.001299
      5.14480      5.44558      9.01996         0.006480      0.003351      0.007375
      4.56281      0.27090      9.26773        -0.001451     -0.001990      0.006577
      0.80510      2.94787      9.30354        -0.023712      0.006574     -0.003076
      3.38201      2.75635      9.79252        -0.007156      0.010511      0.001698
      3.72509      7.57513     10.32534        -0.005828     -0.003071      0.008099
      0.25360      5.25596     10.22213         0.001496     -0.005895     -0.015614
      6.91050      0.80603     10.72894        -0.006158      0.006243      0.004400
      5.80086      3.36664     11.04273         0.004266      0.000010     -0.012186
     -1.00876      7.75292     11.00850        -0.001538     -0.005204      0.003119
      2.80923      4.96077     11.41758        -0.018162     -0.010001      0.019929
      1.48366      7.21497     11.70044         0.002410      0.001701      0.000286
      4.29678      1.09273     11.75282         0.008190      0.002798     -0.007943
      1.52569      2.91757     11.89125         0.000759      0.005211      0.000285
     -2.11705      5.90890     12.46634         0.003398     -0.008118     -0.003696
      0.22135      4.95855     12.91377         0.062553     -0.042584      0.232922
      3.42106      8.53328     13.03165         0.045675      0.256801      0.176837
      1.76635      0.60876     13.14647        -0.001042      0.189596     -0.300188
      3.86358      3.36544     13.29110        -0.749396     -0.018747      0.364241
      6.43594      1.97043     13.49759         0.218753     -0.159706      0.075530
     -0.34670      7.68141     13.71237        -0.006846      0.070832     -0.114122
      2.65251      5.76561     13.77654        -0.208377     -0.306493      0.750627
      1.51250      3.18327     14.72507        -0.046344     -0.012998     -0.586682
      5.81529      4.42007     14.98687         0.071855      0.040302     -0.251103
      1.82081      8.01343     15.25373        -0.038336      0.062380     -0.068725
      4.38415      6.99120     15.41955         0.130966      0.022738     -0.084723
      0.23533      0.32786     15.42949         0.005041     -0.010397     -0.032324
      1.12537      5.40003     16.01662         0.018794      0.274012     -0.321295
      4.75610      2.06546     16.05610        -0.069221     -0.377147      0.076007
      3.41142      4.51297     16.31560         0.154778     -0.012558     -0.163156
     -0.20635      9.37274     16.45747         0.062321      0.009099      0.185870
     -0.26675      3.01636     16.82855        -0.387789     -0.126553      0.179037
      2.26837      2.22580     17.09021         0.152678     -0.378478     -0.173883
      2.67837      6.90997     17.58093         0.116200      0.134371     -0.035714
     -1.69422      5.09989     17.61761        -0.306839     -0.344972      0.078884
      5.58146      0.23713     18.09254        -0.001680      0.002333      0.000023
      4.56687      2.83890     18.30753         0.003471     -0.007460     -0.009316
     -2.28436      7.56249     18.45543         0.002225      0.009625     -0.008004
      1.63752      4.41131     18.46648        -0.008403      0.000859     -0.004705
      0.13506      6.59285     18.81140         0.005353      0.000843     -0.003196
      3.00452      0.60083     19.05240        -0.003724     -0.000380     -0.003793
      0.33927      2.38033     19.44583         0.009405      0.016475      0.000164
      4.01922      5.52102     19.85748        -0.008323      0.000484     -0.009228
     -1.16846      4.44089     20.38713         0.006057      0.022404     -0.009872
      1.93503      8.04128     20.39275        -0.004197     -0.003039     -0.003613
      0.34372      0.04294     20.49140         0.010360      0.005651     -0.019029
      2.70793      2.93665     20.84902        -0.023657     -0.002392     -0.008372
      5.05600      1.53990     20.90191         0.007734     -0.004526     -0.004829
     -1.33236      7.35606     20.99523         0.000835      0.009780      0.006543
      1.31635      5.27609     20.96922        -0.005083     -0.008087     -0.016209
      0.35656      2.69486     22.14599        -0.001249     -0.000998     -0.009246
      2.75568      9.26217     22.77021        -0.007363      0.000426      0.002600
      1.02350      7.32360      8.89033        -0.005771     -0.012131     -0.003057
      2.00138      0.69090     10.42496         0.007638     -0.005787      0.014507
      4.05437      0.63385     14.15459         0.047632      0.081224     -0.142969
     -0.73851      6.97705     16.12637         0.017463     -0.162267      0.249609
      0.63356      0.41877     17.84398        -0.183265      0.330028      0.325741
      2.55009      0.46589     21.36315        -0.003320      0.021799     -0.009517
      4.57975      7.14362      8.78737        -0.007831     -0.005467      0.003419
     -0.78138      4.15293      9.05389        -0.001703     -0.011285      0.041532
      2.18319      4.02380      9.90229         0.024503     -0.003644      0.015973
      5.33780      1.45285     10.36245        -0.005063      0.000493      0.010441
     -0.18020      6.79437     12.22437        -0.001486      0.002583      0.007969
      2.09981      3.91423     13.22500         1.225124      0.323474     -0.157949
      0.12927      0.55330     13.73395        -0.024719      0.280989      0.013784
      2.72341      6.64116     15.77955        -0.266416     -0.243912      0.388936
      5.06470      3.85240     16.53283         0.258394      0.593204     -0.054547
      1.32759      3.69681     16.81418         0.442529      0.099450      0.499751
      4.05865      0.94563     17.67310        -0.239765      0.014903     -0.407598
     -1.51437      6.43603     19.55112        -0.015618     -0.021271     -0.016136
      0.78745      3.50152     20.70048         0.018909     -0.039774      0.008742
      6.14297      0.04379     21.09878        -0.018122      0.009642     -0.021473
      3.48369      6.71470     12.16665        -0.000216      0.011210     -0.003863
      5.84762      3.96091     12.96474        -0.440951     -0.565606     -0.643753
      2.10729      6.22642     19.39528         0.007837      0.014348     -0.027781
      4.49979      3.49716     20.17126         0.005158     -0.018880     -0.017611
 -----------------------------------------------------------------------------------
    total drift:                               -0.009643      0.026936     -0.051055
```

The whole job in r²SCAN+rVV10, with the crystal's run, took 108 minutes on a machine with 16 CPU cores. For each point the relaxation's driver returned the following. Its force is the largest on a free atom, after the crystal's are taken off.

| Point | Energy (eV) | Work added back (eV) | Largest force (eV/Å) | Surface energy (J/m²) | Expected further fall (J/m²) | Electronic cycles |
| --- | --- | --- | --- | --- | --- | --- |
| 1 | −1092.1963 | −0.0033 | 0.265 | 0.6344 | 0.0039 | 23 |
| 2 | −1092.2323 | −0.0033 | 0.045 | 0.6303 | 0.0002 | 19 |

At the lowest point, γ = (E_slab + W − N e_crystal)/2A = (−1092.2323 + (−0.0033) − 80 × (−13.72234))/(2 × 70.56) = 0.03934 eV/Å², or 0.630 J/m². PET-MAD gave 0.597. The largest force on a held atom is 1.28 eV/Å. The relaxation ends here, since a further step is expected to gain under 0.004 J/m².

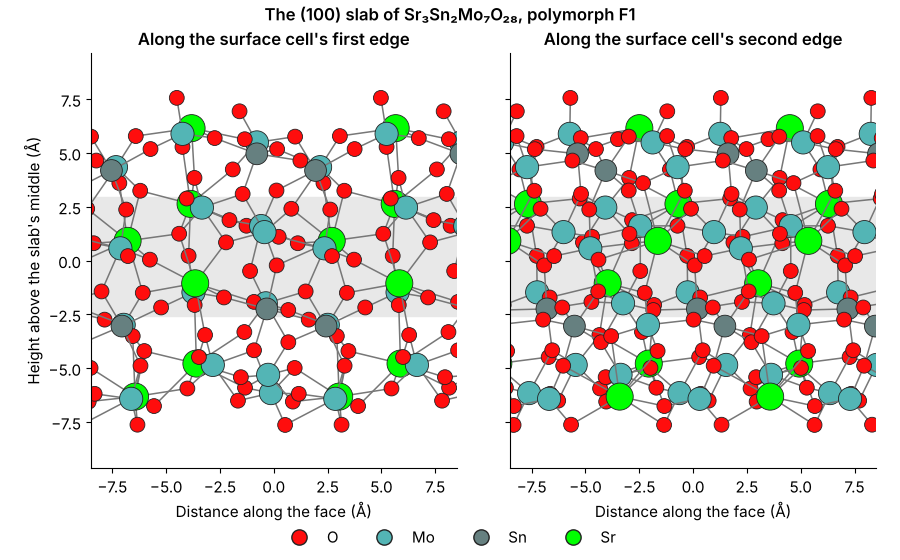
The (100) slab at its lowest point in DFT, seen edge on from two directions, with vacuum above and below. The grey band spans the atoms that were held where the crystal has them.

To test the thickness, the same cut is relaxed in PET-MAD with more repeats and a deeper skin of free atoms, in the cut's own symmetry. It returned:

| Atoms | Thickness (Å) | Energy (eV) | Crystal's energy per atom (eV) | γ (J/m²) |
| --- | --- | --- | --- | --- |
| 80 | 15.02 | −691.1265 | −8.704790 | 0.5968 |
| 120 | 22.30 | −1039.6297 | −8.704790 | 0.5614 |

Once relaxed it has O outermost. The atom that moved most is O 2, by 1.16 Å. The atoms are numbered in the order of VASP's output. In the table x and y lie in the face and z is the height above the slab's middle, all in Å. The move is from the atom's place in the crystal, and a positive outward move is away from the middle. Neighbours are counted out to the bonds' cutoffs.

| Atom | x | y | z | Move | Outward | Neighbours in the crystal, as cut and relaxed |
| --- | --- | --- | --- | --- | --- | --- |
| O 1 | −0.256 | 4.812 | −7.634 | 0.170 | +0.126 | 3, 2, 2 |
| O 2 | 3.387 | 7.434 | −7.623 | 1.162 | +0.381 | 3, 2, 2 |
| O 3 | −1.505 | 8.203 | −6.757 | 0.828 | −0.318 | 2, 2, 3 |
| O 4 | 2.476 | 5.170 | −6.550 | 0.722 | +0.072 | 3, 3, 2 |
| O 5 | 5.778 | 2.620 | −6.506 | 0.301 | +0.067 | 3, 2, 2 |
| O 6 | 5.145 | 5.446 | −6.188 | 0.617 | +0.009 | 3, 3, 2 |
| O 7 | 4.563 | 0.271 | −5.940 | 0.144 | −0.097 | 4, 3, 3 |
| O 8 | 0.805 | 2.948 | −5.905 | 0.649 | +0.238 | 3, 3, 3 |
| O 9 | 3.382 | 2.756 | −5.416 | 0.198 | +0.011 | 3, 3, 2 |
| O 10 | 3.725 | 7.575 | −4.883 | 0.316 | −0.031 | 2, 2, 3 |
| O 11 | 0.254 | 5.256 | −4.986 | 0.730 | +0.109 | 3, 3, 3 |
| O 12 | 6.910 | 0.806 | −4.479 | 0.096 | +0.053 | 2, 2, 2 |
| O 13 | 5.801 | 3.367 | −4.165 | 0.075 | −0.001 | 3, 3, 3 |
| O 14 | −1.009 | 7.753 | −4.200 | 0.280 | +0.060 | 3, 3, 3 |
| O 15 | 2.809 | 4.961 | −3.791 | 0.185 | −0.173 | 3, 3, 3 |
| O 16 | 1.484 | 7.215 | −3.508 | 0.084 | −0.053 | 3, 3, 3 |
| O 17 | 4.297 | 1.093 | −3.455 | 0.040 | 0.000 | 3, 3, 3 |
| O 18 | 1.526 | 2.918 | −3.317 | 0.178 | +0.151 | 2, 2, 2 |
| O 19 | −2.117 | 5.909 | −2.742 | 0.024 | +0.003 | 3, 3, 3 |
| O 20 | 0.221 | 4.959 | −2.294 | held |  | 3, 3, 3 |
| O 21 | 3.421 | 8.533 | −2.177 | held |  | 2, 2, 2 |
| O 22 | 1.766 | 0.609 | −2.062 | held |  | 3, 3, 3 |
| O 23 | 3.864 | 3.365 | −1.917 | held |  | 3, 3, 3 |
| O 24 | 6.436 | 1.970 | −1.711 | held |  | 3, 3, 3 |
| O 25 | −0.347 | 7.681 | −1.496 | held |  | 3, 3, 3 |
| O 26 | 2.653 | 5.766 | −1.432 | held |  | 3, 3, 3 |
| O 27 | 1.512 | 3.183 | −0.483 | held |  | 2, 2, 2 |
| O 28 | 5.815 | 4.420 | −0.221 | held |  | 3, 3, 3 |
| O 29 | 1.821 | 8.013 | 0.046 | held |  | 3, 3, 3 |
| O 30 | 4.384 | 6.991 | 0.211 | held |  | 2, 2, 2 |
| O 31 | 0.235 | 0.328 | 0.221 | held |  | 2, 2, 2 |
| O 32 | 1.125 | 5.400 | 0.808 | held |  | 3, 3, 3 |
| O 33 | 4.756 | 2.065 | 0.848 | held |  | 3, 3, 3 |
| O 34 | 3.411 | 4.513 | 1.107 | held |  | 3, 3, 3 |
| O 35 | −0.206 | 9.373 | 1.249 | held |  | 4, 4, 4 |
| O 36 | −0.267 | 3.016 | 1.620 | held |  | 3, 3, 3 |
| O 37 | 2.268 | 2.226 | 1.882 | held |  | 3, 3, 3 |
| O 38 | 2.678 | 6.910 | 2.373 | held |  | 2, 2, 2 |
| O 39 | −1.694 | 5.100 | 2.409 | held |  | 3, 3, 3 |
| O 40 | 5.581 | 0.237 | 2.884 | 0.026 | +0.024 | 2, 2, 2 |
| O 41 | 4.567 | 2.839 | 3.099 | 0.023 | −0.021 | 3, 3, 3 |
| O 42 | −2.284 | 7.562 | 3.247 | 0.107 | +0.100 | 3, 3, 3 |
| O 43 | 1.638 | 4.411 | 3.258 | 0.136 | −0.065 | 3, 3, 2 |
| O 44 | 0.135 | 6.593 | 3.603 | 0.145 | −0.123 | 3, 3, 3 |
| O 45 | 3.005 | 0.601 | 3.844 | 0.031 | +0.013 | 3, 3, 3 |
| O 46 | 0.339 | 2.380 | 4.238 | 0.217 | +0.116 | 2, 2, 2 |
| O 47 | 4.019 | 5.521 | 4.649 | 0.132 | +0.101 | 3, 3, 3 |
| O 48 | −1.168 | 4.441 | 5.179 | 0.206 | +0.186 | 3, 3, 3 |
| O 49 | 1.935 | 8.041 | 5.185 | 0.194 | +0.074 | 2, 2, 2 |
| O 50 | 0.344 | 0.043 | 5.283 | 0.152 | +0.058 | 3, 3, 3 |
| O 51 | 2.708 | 2.937 | 5.641 | 0.316 | +0.271 | 3, 3, 3 |
| O 52 | 5.056 | 1.540 | 5.694 | 0.150 | +0.117 | 3, 3, 3 |
| O 53 | −1.332 | 7.356 | 5.787 | 0.360 | −0.004 | 3, 2, 2 |
| O 54 | 1.316 | 5.276 | 5.761 | 0.099 | −0.094 | 3, 2, 2 |
| O 55 | 0.357 | 2.695 | 6.938 | 0.202 | +0.134 | 2, 1, 1 |
| O 56 | 2.756 | 9.262 | 7.562 | 0.178 | +0.054 | 2, 1, 1 |
| Sr 57 | 1.024 | 7.324 | −6.318 | 0.479 | −0.051 | 9, 8, 9 |
| Sr 58 | 2.001 | 0.691 | −4.783 | 0.260 | +0.132 | 9, 8, 9 |
| Sr 59 | 4.054 | 0.634 | −1.054 | held |  | 8, 8, 8 |
| Sr 60 | −0.739 | 6.977 | 0.918 | held |  | 9, 9, 9 |
| Sr 61 | 0.634 | 0.419 | 2.636 | held |  | 9, 9, 9 |
| Sr 62 | 2.550 | 0.466 | 6.155 | 0.384 | −0.078 | 8, 5, 5 |
| Mo 63 | 4.580 | 7.144 | −6.421 | 0.624 | −0.295 | 6, 5, 4 |
| Mo 64 | −0.781 | 4.153 | −6.154 | 0.394 | +0.192 | 6, 6, 6 |
| Mo 65 | 2.183 | 4.024 | −5.306 | 0.608 | −0.375 | 6, 5, 5 |
| Mo 66 | 5.338 | 1.453 | −4.846 | 0.041 | +0.024 | 6, 6, 5 |
| Mo 67 | −0.180 | 6.794 | −2.984 | 0.104 | −0.045 | 6, 6, 5 |
| Mo 68 | 2.100 | 3.914 | −1.983 | held |  | 6, 6, 6 |
| Mo 69 | 0.129 | 0.553 | −1.474 | held |  | 4, 4, 4 |
| Mo 70 | 2.723 | 6.641 | 0.571 | held |  | 6, 6, 6 |
| Mo 71 | 5.065 | 3.852 | 1.325 | held |  | 6, 6, 6 |
| Mo 72 | 1.328 | 3.697 | 1.606 | held |  | 6, 6, 6 |
| Mo 73 | 4.059 | 0.946 | 2.465 | held |  | 6, 6, 6 |
| Mo 74 | −1.514 | 6.436 | 4.343 | 0.115 | +0.085 | 6, 6, 6 |
| Mo 75 | 0.787 | 3.502 | 5.492 | 0.203 | +0.189 | 6, 6, 5 |
| Mo 76 | 6.143 | 0.044 | 5.891 | 0.145 | +0.078 | 4, 4, 4 |
| Sn 77 | 3.484 | 6.715 | −3.042 | 0.073 | −0.056 | 6, 6, 6 |
| Sn 78 | 5.848 | 3.961 | −2.243 | held |  | 6, 6, 6 |
| Sn 79 | 2.107 | 6.226 | 4.187 | 0.032 | −0.002 | 6, 6, 6 |
| Sn 80 | 4.500 | 3.497 | 4.963 | 0.093 | −0.080 | 6, 5, 5 |

These are the cut slab's bonds that have an atom within 2 Å of the outermost ones, with the same pairs of atoms after relaxing.

| Bond | Count | Mean and range as cut (Å) | Relaxed (Å) |
| --- | --- | --- | --- |
| Mo–O | 24 | 1.898 (1.71 to 2.30) | 1.956 (1.69 to 3.40) |
| Sn–O | 3 | 2.101 (2.06 to 2.14) | 2.053 (2.00 to 2.16) |
| Sr–O | 15 | 2.713 (2.42 to 3.01) | 2.689 (2.36 to 3.11) |

No surface stress is taken from this slab, since a held atom is under more than 0.5 eV/Å or has lost a neighbour.

By Tersoff and Hamann's rule, an STM's current follows the density of the states between the Fermi level and the bias, at the tip. The tip is set to follow the density that those states have on average 2.5 Å above the outermost atom, or 8 times their largest near 5 Å if that is more. From VASP's partial densities the program returned:

| States | Window on the slab's zero (eV) | Levels in it | Density followed (e/Å³) | Lowest and highest tip (Å) | Corrugation (Å) |
| --- | --- | --- | --- | --- | --- |
| filled | −2.68 to −2.17 | 40 | 3.93e−05 | −1.03 and 1.74 | at least 2.77 |
| empty | 0.50 to 1.01 | 20 | 7.41e−06 | −0.69 and 2.12 | at least 2.81 |

The tip is kept between −2.0 and 5 Å. An image that rests on few levels depends on the k-mesh. A crystal with a gap would have to be doped, or be a thin film on a conductor, to be imaged.

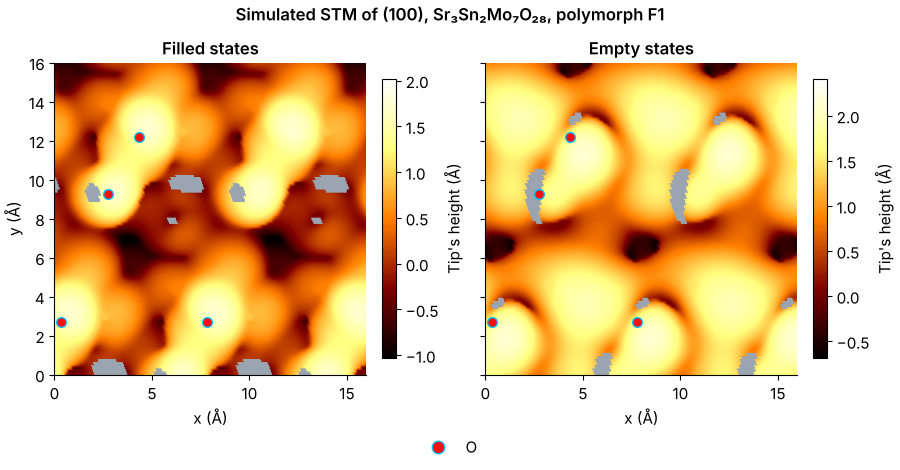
The (100) slab's upper side in a simulated constant-current STM, from its filled and empty states within 0.5 eV of the gap. Heights are from the outermost atom, and the atoms within 1.2 Å of that are marked in the left half. In the grey areas the tip came within 1.5 Å of an atom, or within 0.15 Å of its lowest allowed height, before it reached that current, and gaps of under about 1 Å between such areas are grey too.

#### The (0 1 −1) face

The slab has 80 atoms in 2 repeats of the crystal, and as cut is 14.1 Å thick between its outermost atoms, with 15.4 Å of vacuum. Its surface cell is 7.419 by 10.286 Å at 82.6°, with an area of 75.68 Å², and its k-mesh is 3×2×1. The cut breaks 2 Sn–O bonds, 5 Sr–O bonds and 2 Mo–O bonds in each surface cell. For speed the projectors are applied in real space, here and in the crystal's run. Its two sides differ, so a dipole correction is applied, and the energy is the mean of the two. The 33 atoms nearest the middle are held.

The crystal itself is calculated first, in a cell with the same surface vectors and a 3×2×3 mesh, so that errors of the mesh cancel. VASP printed:

```
  FREE ENERGIE OF THE ION-ELECTRON SYSTEM (eV)
  ---------------------------------------------------
  free  energy   TOTEN  =      -548.89295743 eV

  energy  without entropy=     -548.89295743  energy(sigma->0) =     -548.89295743

 POSITION                                       TOTAL-FORCE (eV/Angst)
 -----------------------------------------------------------------------------------
      2.59974      3.48884      5.62575         0.000283      0.000852     -0.000563
      3.27066      2.85868      2.37146        -0.001008      0.002681     -0.000678
      4.04007      1.33908      4.53587        -0.003515     -0.004907      0.007284
      4.44853      4.66812      3.65879        -0.006919     -0.001613      0.002372
      1.47957      0.91699      6.06807         0.004482     -0.005009      0.003733
      0.42468     -1.50322      6.18721        -0.004612      0.001707      0.007159
      7.34706      7.75948      1.15807        -0.005382     -0.003484     -0.007308
     -0.40424      0.06252      4.10020         0.012043      0.007457     -0.002876
      2.41445      6.57056      4.83895        -0.002055     -0.001993     -0.000546
      4.84862      6.97555      2.11299        -0.001052      0.004515      0.000690
      2.11249      0.57122      2.71709         0.018954     -0.000711     -0.012114
      0.70817      2.49085      4.04109         0.001742      0.000485     -0.001237
      2.81072     -1.44533      4.75777        -0.000057      0.006992     -0.004677
      3.92489      9.14344      0.66112         0.000490     -0.002825      0.001886
      2.52475      5.70972      1.17929        -0.000882     -0.000332     -0.000151
      6.68403      1.85546      6.23134        -0.002683     -0.004297     -0.005369
      0.84568      2.72849      1.38686         0.003901     -0.001434     -0.013414
      6.97893      5.19871      2.68380         0.004155      0.002485     -0.002919
      5.87450      2.18868      2.65702         0.008857     -0.006216      0.001049
      4.57241     -0.48822      2.57609        -0.005794      0.000159      0.001314
      4.92626      6.32226      5.88790         0.003763     -0.001294      0.002143
      4.20622      1.25945      0.54686         0.003230      0.002515     -0.001043
      7.12567      7.73708      3.91372        -0.003041      0.004751      0.007221
      0.06744      4.36252      5.74600        -0.001398      0.001675     -0.000175
      5.29258     -0.56655      6.14733         0.007659      0.000215     -0.002665
      5.19200      4.38848      0.65412         0.000988     -0.003755     -0.005575
      7.06553      0.12442      1.63121        -0.000251      0.005253     -0.003424
      2.13515      8.16356      2.68577         0.009292      0.007377     -0.005234
      7.41252      6.80718      6.13367         0.000832     -0.001278      0.000968
      1.85516      4.66046      3.34584        -0.000231     -0.002289      0.002414
      5.03408      3.67483      5.87745         0.002472     -0.002018      0.003322
      0.50607      1.51714      2.57953        -0.026950     -0.002690      0.017277
     -0.43863      0.03517      5.89323        -0.007104      0.000371      0.011314
      3.45739      7.24085      6.08153        -0.002837      0.002200      0.003019
      5.31748      5.24638      2.26639        -0.002393      0.000913     -0.000686
      1.04950      2.93717      6.24744        -0.002123     -0.001275     -0.001538
      4.24971      1.49076      2.70572        -0.005432      0.006618      0.000681
      7.79473      8.62442      2.58136         0.004495     -0.010594      0.003066
      4.06159      8.77805      2.70827        -0.002780     -0.004420     -0.009443
      3.33098      0.10247      6.07389         0.000863      0.003213      0.004719
 -----------------------------------------------------------------------------------
    total drift:                               -0.010279      0.003343     -0.018066
```

Its 40 atoms have −548.8930 eV, or −13.72232 eV each, and its largest force is 0.032 eV/Å. Those leftover forces are taken off the slab's, and the work that they do is added back to its energy, so that only the face moves the atoms.

The slab's point 1:

```
       N       E                     dE             d eps       ncg     rms          rms(c)
DAV:   1    -0.109165016817E+04   -0.10917E+04   -0.47977E-04  4936   0.133E-01    0.476E-02
DAV:   2    -0.109165035863E+04   -0.19047E-03   -0.28043E-04  4792   0.680E-02    0.425E-02
DAV:   3    -0.109165079473E+04   -0.43610E-03   -0.34015E-05  2928   0.648E-02    0.295E-02
DAV:   4    -0.109165175217E+04   -0.95744E-03   -0.42728E-04  5032   0.113E-01    0.177E-02
DAV:   5    -0.109165213378E+04   -0.38161E-03   -0.19600E-04  4248   0.675E-02    0.158E-02
DAV:   6    -0.109165258832E+04   -0.45454E-03   -0.83248E-05  3192   0.605E-02    0.119E-02
DAV:   7    -0.109165318195E+04   -0.59363E-03   -0.25090E-04  4336   0.712E-02    0.926E-03
DAV:   8    -0.109165334207E+04   -0.16013E-03   -0.46241E-05  2960   0.483E-02    0.681E-03
DAV:   9    -0.109165357659E+04   -0.23452E-03   -0.32971E-05  2848   0.539E-02    0.527E-03
DAV:  10    -0.109165371746E+04   -0.14087E-03   -0.82238E-05  3320   0.463E-02    0.568E-03
DAV:  11    -0.109165375012E+04   -0.32660E-04   -0.19615E-05  2728   0.470E-02    0.460E-03
DAV:  12    -0.109165378026E+04   -0.30143E-04   -0.17739E-05  2536   0.359E-02    0.416E-03
DAV:  13    -0.109165385811E+04   -0.77849E-04   -0.34632E-05  2824   0.424E-02    0.249E-03
DAV:  14    -0.109165386324E+04   -0.51345E-05   -0.16997E-05  2664   0.394E-02
   1 F= -.10916539E+04 E0= -.10916539E+04  d E =-.413267E-16

  FREE ENERGIE OF THE ION-ELECTRON SYSTEM (eV)
  ---------------------------------------------------
  free  energy   TOTEN  =     -1091.65386324 eV

  energy  without entropy=    -1091.65386324  energy(sigma->0) =    -1091.65386324

 dipolmoment           0.000000      0.000000     -0.579019 electrons x Angstroem

 POSITION                                       TOTAL-FORCE (eV/Angst)
 -----------------------------------------------------------------------------------
      5.57875      4.55499      7.99829        -0.130630      0.035180      0.045763
      7.20519      7.55518      8.12901         0.006147      0.013557      0.061836
      0.75336      2.55834      8.27168         0.067776      0.009175      0.041739
      8.35793     10.16585      8.63553         0.036250      0.138355      0.105300
      4.72338      6.99702      9.27217        -0.137466      0.130892      0.004684
      3.32549      2.60873      9.03772         0.021682     -0.127571      0.032288
      5.70228      9.79185      9.27957         0.057859     -0.180130      0.005893
      5.85761      1.96737      9.66149        -0.027848     -0.058457      0.060000
      7.27774      5.36484     10.06324         0.016572     -0.032169      0.064181
      2.17435      7.89555      9.50332         0.262987      0.029093      0.046355
      2.06123      0.43681      9.67292         0.106511     -0.162671      0.068148
      4.61528      4.50213     10.64532        -0.060786     -0.052329      0.077924
      7.08279      7.98715     10.85921        -0.036091      0.024411      0.066483
      0.78663      2.48371     10.95673        -0.028502      0.087430      0.102356
      7.07458      0.07651     11.19369         0.006053     -0.025827      0.092158
      3.97503      1.39459     11.62940        -0.041428     -0.015300      0.169278
      4.13858      8.77056     11.84086        -0.038675     -0.092419      0.046847
      2.44887      6.56381     11.86739         0.011296     -0.015210      0.029172
      2.59974      3.48884     12.67163         0.032517      0.117853     -0.004585
      7.48656      4.36252     12.79188         0.145415     -0.475818      0.429376
      4.92626      6.32226     12.93377         0.113142      0.078538      0.054963
      1.47957      0.91699     13.11395         0.327290      0.112388      0.190208
      6.61763      9.63418     13.19321        -0.751452     -0.006473      0.152892
      1.74973      8.69751     13.23308         0.278159     -0.539687      0.296909
      6.68403      1.85546     13.27721         0.046318      0.399776      0.055741
      4.22079      8.72326     14.38703         0.078421      0.078906      0.631844
      3.88153      1.65156     14.49429         0.030572      0.113115      0.415454
      2.61442      6.40652     14.50129        -0.089537     -0.101871      0.234643
      6.03659      5.02255     14.99824         0.037120      0.091627      0.416348
      1.21428      2.97279     15.01946         0.039304     -0.007550      0.335257
      8.27938     10.19230     15.22703        -0.040569     -0.294836      0.663242
      7.08011      7.58823     15.47138        -0.069315     -0.036725      0.515120
      3.53815      4.23862     15.95316         0.244596     -0.433106     -0.154153
      1.96019      0.12176     16.21163         0.062999     -0.067944      0.210597
      4.58699      6.97559     16.41626         0.255174      0.323414      0.079582
      5.88908      9.65249     16.49719        -0.206472     -0.043425      0.170772
      5.66846      2.46178     16.52397         0.145069     -0.043345      0.174795
      0.82468      5.42663     16.52594        -0.360951      0.049782     -0.017075
      2.12707      8.03503     16.55726         0.066481      0.111741      0.329014
      3.12652      1.95555     17.50836        -0.031920     -0.038571      0.053463
      5.86375      5.02401     17.80861        -0.028787     -0.064342      0.092046
      8.06265      9.94940     17.90335         0.001965      0.045499     -0.027539
      7.04987      7.49685     18.02315        -0.023029      0.017365      0.034052
      4.07057      8.78494     18.39463        -0.053368     -0.044029      0.175353
      2.91800      5.80150     18.48458        -0.028876      0.048915     -0.012921
      1.05485      3.83829     18.96917        -0.060878     -0.055011     -0.001926
      1.37093      0.71960     19.46417        -0.007585      0.025592      0.049172
      6.20134      1.62686     19.85217         0.018706      0.029153      0.027318
      3.63476      3.25997     20.20196        -0.046735     -0.000603     -0.013399
      1.57200      8.38597     19.96362         0.091712     -0.043686     -0.017586
      5.23193      7.13175     20.18453         0.005325      0.012830     -0.016796
      7.64840      6.12555     20.48585        -0.034572      0.106163     -0.062888
      6.79102      9.31024     20.42301         0.046641     -0.007932     -0.033290
      2.87336      5.88895     21.01306        -0.011756      0.103027     -0.024235
      1.21062      3.68322     21.60580         0.005861      0.067040     -0.026758
      0.22266      0.34071     21.89364        -0.008826      0.017301      0.149048
      2.10223      4.55724     10.27378         0.007932     -0.050466     -0.061101
      5.03408      3.67483     12.92332         0.107230      0.086417     -0.237439
      7.41252      6.80718     13.17954         0.054761      0.144928     -1.102513
      0.54469      1.92353     17.18601         0.134246      0.369362      0.302202
      3.82458      0.84387     19.55484         0.012207      0.016814     -0.004838
      6.14170      4.08056     20.08501         0.011067     -0.024207      0.049805
      5.62990      5.39112      9.46421         0.260325     -0.019175     -0.202157
      0.43703      1.47559      9.52205        -0.109201     -0.099739     -0.175825
      7.85898      8.49640      9.37375        -0.244938      0.048632     -0.106052
      4.20565      1.37253      9.83343        -0.019273      0.222171     -0.190788
      6.98048      0.03517     12.93911         0.373092      0.106857     -1.051528
      3.45739      7.24085     13.12740        -0.267697     -0.193306     -0.167866
      1.04950      2.93717     13.29331        -0.362446      0.150248     -0.783801
      4.00701      2.50945     16.10656        -0.260656      0.440031     -0.595779
      7.93976      8.98095     16.41970         0.133029      0.687351     -0.152902
      6.48426      5.88749     16.42153         0.066215     -0.403462     -0.019945
      4.26428      8.95457     16.54589         0.027759     -0.180503     -1.154723
      6.96266      7.57439     19.79736         0.047327     -0.009392      0.054438
      2.15911      4.28470     20.31006         0.063292      0.003249      0.015737
      7.29062      0.22353     20.25353        -0.087947     -0.124564     -0.131948
      3.97874      8.70569      9.84910        -0.037556      0.078063     -0.091378
      3.33098      0.10247     13.11977        -0.096298      0.042398      0.512976
      2.75112      6.04113     16.54844        -0.121288     -0.586398     -1.360843
      3.25809      7.33266     19.66121        -0.001050     -0.056395      0.011805
 -----------------------------------------------------------------------------------
    total drift:                               -0.007609     -0.011029      0.096401
```

The slab's point 2, which is its lowest:

```
       N       E                     dE             d eps       ncg     rms          rms(c)
DAV:   1    -0.108441272143E+04   -0.10844E+04   -0.35428E+02  3684   0.584E+01    0.540E+00
DAV:   2    -0.109133487314E+04   -0.69222E+01   -0.67431E+01  6480   0.428E+01    0.218E+00
DAV:   3    -0.109168392671E+04   -0.34905E+00   -0.36050E+00  6448   0.835E+00    0.192E+00
DAV:   4    -0.109170810457E+04   -0.24178E-01   -0.47940E-01  6536   0.352E+00    0.183E+00
DAV:   5    -0.109169479514E+04    0.13309E-01   -0.92790E-02  6248   0.142E+00    0.129E+00
DAV:   6    -0.109168873713E+04    0.60580E-02   -0.10968E-01  6168   0.151E+00    0.407E-01
DAV:   7    -0.109169281176E+04   -0.40746E-02   -0.34460E-02  6432   0.581E-01    0.448E-01
DAV:   8    -0.109169226179E+04    0.54997E-03   -0.39199E-03  6424   0.235E-01    0.372E-01
DAV:   9    -0.109169164366E+04    0.61813E-03   -0.67168E-04  5568   0.127E-01    0.298E-01
DAV:  10    -0.109169095325E+04    0.69041E-03   -0.19227E-03  5936   0.222E-01    0.133E-01
DAV:  11    -0.109169099962E+04   -0.46367E-04   -0.53590E-04  5456   0.917E-02    0.854E-02
DAV:  12    -0.109169103180E+04   -0.32187E-04   -0.44553E-05  3072   0.479E-02    0.590E-02
DAV:  13    -0.109169104223E+04   -0.10431E-04   -0.28427E-05  2704   0.525E-02
   1 F= -.10916910E+04 E0= -.10916910E+04  d E =-.588576E-27

  FREE ENERGIE OF THE ION-ELECTRON SYSTEM (eV)
  ---------------------------------------------------
  free  energy   TOTEN  =     -1091.69104223 eV

  energy  without entropy=    -1091.69104223  energy(sigma->0) =    -1091.69104223

 dipolmoment           0.000000      0.000000     -0.533248 electrons x Angstroem

 POSITION                                       TOTAL-FORCE (eV/Angst)
 -----------------------------------------------------------------------------------
      5.53680      4.57493      7.98308        -0.022586     -0.019541     -0.006852
      7.18287      7.56351      8.17781         0.010303     -0.004251     -0.004389
      0.78305      2.57428      8.29800         0.031305      0.014494     -0.014011
      8.36865     10.19682      8.64577        -0.025329     -0.042306      0.013279
      4.68181      6.99602      9.26998         0.018807     -0.011608      0.001738
      3.34718      2.58997      9.02324        -0.018335      0.012938      0.009554
      5.74683      9.76743      9.32011        -0.014325      0.019383      0.030710
      5.86718      1.96616      9.69014         0.020682      0.002006     -0.013093
      7.28578      5.34169     10.03906        -0.016671      0.001326     -0.007263
      2.14821      7.95428      9.53984         0.015895     -0.002253     -0.008434
      2.09635      0.43706      9.69181        -0.024025      0.021867     -0.024107
      4.62792      4.50729     10.63623        -0.002928      0.002975     -0.001895
      7.06357      7.96783     10.89373        -0.000383      0.001801      0.003275
      0.78595      2.47691     10.97519        -0.003034     -0.015204     -0.012070
      7.06640      0.05969     11.19125         0.018348      0.015838     -0.011863
      3.97342      1.40730     11.64307        -0.002007     -0.016527      0.007510
      4.13652      8.76312     11.84994         0.008209      0.018261     -0.016100
      2.45154      6.55509     11.86943        -0.003510      0.000966     -0.000573
      2.59974      3.48884     12.67163         0.038158      0.137121     -0.003740
      7.48656      4.36252     12.79188         0.135537     -0.474116      0.437619
      4.92626      6.32226     12.93377         0.124994      0.068303      0.074297
      1.47957      0.91699     13.11395         0.293094      0.057357      0.185302
      6.61763      9.63418     13.19321        -0.714303      0.018443      0.158223
      1.74973      8.69751     13.23308         0.255461     -0.508461      0.298184
      6.68403      1.85546     13.27721         0.031326      0.336673      0.039175
      4.22079      8.72326     14.38703         0.089591      0.105124      0.698977
      3.88153      1.65156     14.49429         0.032210      0.118208      0.434238
      2.61442      6.40652     14.50129        -0.098279     -0.103556      0.283206
      6.03659      5.02255     14.99824         0.027094      0.085438      0.421768
      1.21428      2.97279     15.01946         0.038620     -0.021097      0.353558
      8.27938     10.19230     15.22703        -0.043266     -0.292474      0.605592
      7.08011      7.58823     15.47138        -0.078445     -0.049806      0.483125
      3.53815      4.23862     15.95316         0.241921     -0.425851     -0.136238
      1.96019      0.12176     16.21163         0.082677     -0.094736      0.208526
      4.58699      6.97559     16.41626         0.227567      0.328059      0.119839
      5.88908      9.65249     16.49719        -0.253886     -0.049564      0.164586
      5.66846      2.46178     16.52397         0.119676     -0.039623      0.162896
      0.82468      5.42663     16.52594        -0.378228      0.056021     -0.023020
      2.12707      8.03503     16.55726         0.074783      0.123857      0.330196
      3.12620      1.95148     17.50911        -0.004372      0.006901     -0.007973
      5.86743      5.02311     17.81416        -0.001753      0.010163     -0.007161
      8.06632      9.96065     17.89744        -0.002067     -0.013509     -0.016454
      7.04162      7.50947     18.01262         0.020985      0.000687     -0.020661
      4.06738      8.79111     18.40370         0.002774      0.000045     -0.029954
      2.89446      5.81333     18.48827         0.006721     -0.006004     -0.018050
      1.04968      3.82769     18.97199        -0.002191      0.006700     -0.007478
      1.37266      0.72772     19.50863        -0.003907      0.002636     -0.025796
      6.20251      1.63301     19.87414        -0.001938      0.001891     -0.011887
      3.62505      3.27850     20.20475         0.003296     -0.001096     -0.006389
      1.57699      8.39275     19.95744        -0.000965     -0.008614     -0.002559
      5.24463      7.13509     20.17891         0.003677     -0.004295     -0.004183
      7.66650      6.13257     20.45690        -0.007490      0.001897      0.001970
      6.79232      9.31720     20.41226        -0.002851     -0.010971     -0.005123
      2.87965      5.91573     21.01427        -0.001439     -0.010180     -0.013545
      1.20230      3.73759     21.60552         0.003421     -0.006215     -0.010971
      0.18882      0.32750     21.92424        -0.000794      0.001545     -0.030641
      2.11011      4.53575     10.25623         0.007398     -0.001219      0.006466
      5.03408      3.67483     12.92332         0.112355      0.116512     -0.242477
      7.41252      6.80718     13.17954         0.065317      0.100223     -1.019017
      0.54469      1.92353     17.18601         0.133005      0.377260      0.330965
      3.82523      0.86037     19.56083         0.003274     -0.003846      0.007129
      6.15708      4.08145     20.10680         0.004079      0.003843      0.000986
      5.63505      5.40304      9.44929        -0.001222      0.034434      0.024682
      0.45195      1.47109      9.52707         0.017608      0.031408      0.061298
      7.81695      8.52743      9.41463         0.004863      0.017685     -0.005306
      4.21843      1.37071      9.84522         0.002236     -0.002428      0.011411
      6.98048      0.03517     12.93911         0.359241      0.074613     -0.879664
      3.45739      7.24085     13.12740        -0.275246     -0.316152     -0.192041
      1.04950      2.93717     13.29331        -0.357932      0.222032     -0.830805
      4.00701      2.50945     16.10656        -0.273170      0.397734     -0.531398
      7.93976      8.98095     16.41970         0.167989      0.751122     -0.094733
      6.48426      5.88749     16.42153         0.057465     -0.468975      0.106742
      4.26428      8.95457     16.54589         0.015827     -0.149417     -1.049365
      6.97135      7.58225     19.78617        -0.006469      0.005458      0.034743
      2.15684      4.31154     20.30156        -0.001112      0.005821      0.005347
      7.28366      0.22145     20.27490        -0.003104      0.005206      0.012164
      3.97621      8.70956      9.85785        -0.015632     -0.013663     -0.012343
      3.33098      0.10247     13.11977        -0.120304      0.027464      0.590853
      2.75112      6.04113     16.54844        -0.147400     -0.575276     -1.376421
      3.26683      7.34217     19.66058         0.003099      0.013093      0.015912
 -----------------------------------------------------------------------------------
    total drift:                               -0.006211     -0.077124      0.029165
```

The whole job in r²SCAN+rVV10, with the crystal's run, took 73 minutes on a machine with 16 CPU cores. For each point the relaxation's driver returned the following. Its force is the largest on a free atom, after the crystal's are taken off.

| Point | Energy (eV) | Work added back (eV) | Largest force (eV/Å) | Surface energy (J/m²) | Expected further fall (J/m²) | Electronic cycles |
| --- | --- | --- | --- | --- | --- | --- |
| 1 | −1091.6539 | 0.0038 | 0.331 | 0.6495 | 0.0038 | 14 |
| 2 | −1091.6910 | 0.0030 | 0.071 | 0.6455 | 0.0003 | 13 |

At the lowest point, γ = (E_slab + W − N e_crystal)/2A = (−1091.6910 + (0.0030) − 80 × (−13.72232))/(2 × 75.68) = 0.04029 eV/Å², or 0.645 J/m². PET-MAD gave 0.607. The largest force on a held atom is 1.50 eV/Å. The relaxation ends here, since a further step is expected to gain under 0.004 J/m².

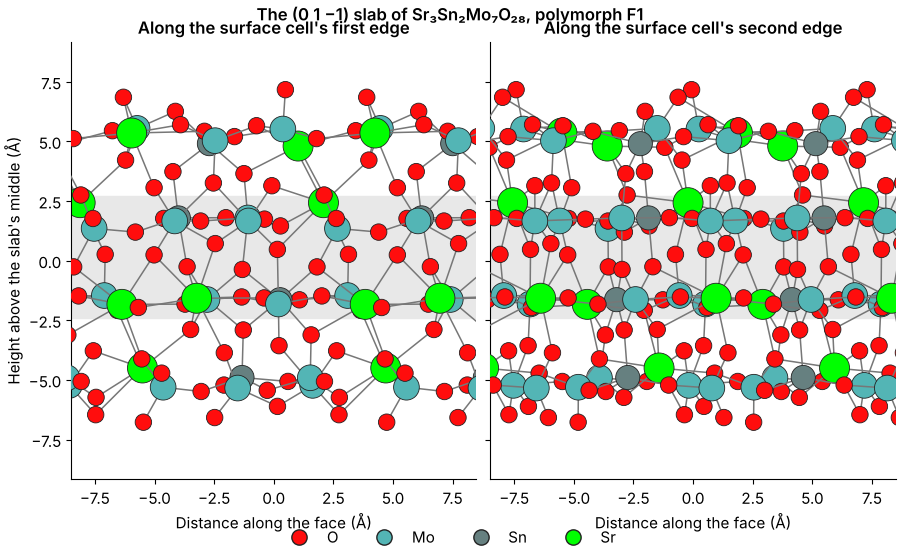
The (0 1 −1) slab at its lowest point in DFT, seen edge on from two directions, with vacuum above and below. The grey band spans the atoms that were held where the crystal has them.

To test the thickness, the same cut is relaxed in PET-MAD with more repeats and a deeper skin of free atoms, in the cut's own symmetry. It returned:

| Atoms | Thickness (Å) | Energy (eV) | Crystal's energy per atom (eV) | γ (J/m²) |
| --- | --- | --- | --- | --- |
| 80 | 14.11 | −690.6522 | −8.704816 | 0.6069 |
| 120 | 20.91 | −1039.2992 | −8.704816 | 0.5588 |

Once relaxed it has O outermost. The atom that moved most is O 49, by 0.57 Å. The atoms are numbered in the order of VASP's output. In the table x and y lie in the face and z is the height above the slab's middle, all in Å. The move is from the atom's place in the crystal, and a positive outward move is away from the middle. Neighbours are counted out to the bonds' cutoffs.

| Atom | x | y | z | Move | Outward | Neighbours in the crystal, as cut and relaxed |
| --- | --- | --- | --- | --- | --- | --- |
| O 1 | 5.537 | 4.575 | −6.774 | 0.484 | −0.283 | 3, 1, 1 |
| O 2 | 7.183 | 7.564 | −6.579 | 0.257 | +0.026 | 3, 1, 1 |
| O 3 | 0.783 | 2.574 | −6.459 | 0.214 | +0.135 | 3, 2, 2 |
| O 4 | 7.044 | −0.004 | −6.111 | 0.134 | +0.031 | 3, 2, 2 |
| O 5 | 4.682 | 6.996 | −5.487 | 0.201 | −0.111 | 2, 2, 2 |
| O 6 | 3.347 | 2.590 | −5.734 | 0.483 | +0.394 | 2, 2, 2 |
| O 7 | 5.747 | 9.767 | −5.437 | 0.342 | +0.302 | 3, 3, 2 |
| O 8 | 5.867 | 1.966 | −5.067 | 0.223 | +0.013 | 2, 2, 2 |
| O 9 | 7.286 | 5.342 | −4.718 | 0.459 | −0.309 | 2, 2, 2 |
| O 10 | 2.148 | 7.954 | −5.217 | 0.284 | +0.192 | 2, 2, 2 |
| O 11 | 2.096 | 0.437 | −5.065 | 0.153 | +0.071 | 3, 3, 3 |
| O 12 | 4.628 | 4.507 | −4.121 | 0.250 | +0.068 | 3, 3, 3 |
| O 13 | 7.064 | 7.968 | −3.863 | 0.248 | +0.066 | 2, 2, 2 |
| O 14 | 0.786 | 2.477 | −3.782 | 0.137 | +0.112 | 3, 3, 2 |
| O 15 | 7.066 | 0.060 | −3.566 | 0.069 | −0.045 | 3, 3, 2 |
| O 16 | 3.973 | 1.407 | −3.114 | 0.113 | −0.061 | 3, 3, 3 |
| O 17 | 4.137 | 8.763 | −2.907 | 0.047 | −0.046 | 3, 3, 3 |
| O 18 | 2.452 | 6.555 | −2.887 | 0.043 | +0.015 | 3, 3, 3 |
| O 19 | 2.600 | 3.489 | −2.085 | held |  | 3, 3, 3 |
| O 20 | 7.487 | 4.363 | −1.965 | held |  | 4, 4, 3 |
| O 21 | 4.926 | 6.322 | −1.823 | held |  | 3, 3, 3 |
| O 22 | 1.480 | 0.917 | −1.643 | held |  | 3, 3, 3 |
| O 23 | 6.618 | 9.634 | −1.564 | held |  | 3, 3, 3 |
| O 24 | 1.750 | 8.698 | −1.524 | held |  | 3, 3, 3 |
| O 25 | 6.684 | 1.855 | −1.480 | held |  | 3, 3, 3 |
| O 26 | 4.221 | 8.723 | −0.370 | held |  | 3, 3, 3 |
| O 27 | 3.882 | 1.652 | −0.263 | held |  | 3, 3, 3 |
| O 28 | 2.614 | 6.407 | −0.256 | held |  | 3, 3, 3 |
| O 29 | 6.037 | 5.023 | 0.241 | held |  | 3, 3, 3 |
| O 30 | 1.214 | 2.973 | 0.263 | held |  | 2, 2, 2 |
| O 31 | 8.279 | 10.192 | 0.470 | held |  | 3, 3, 3 |
| O 32 | 7.080 | 7.588 | 0.715 | held |  | 3, 3, 3 |
| O 33 | 3.538 | 4.239 | 1.196 | held |  | 2, 2, 2 |
| O 34 | 1.960 | 0.122 | 1.455 | held |  | 2, 2, 2 |
| O 35 | 4.587 | 6.976 | 1.659 | held |  | 3, 3, 3 |
| O 36 | 5.889 | 9.652 | 1.740 | held |  | 2, 2, 2 |
| O 37 | 5.668 | 2.462 | 1.767 | held |  | 2, 2, 2 |
| O 38 | 0.825 | 5.427 | 1.769 | held |  | 2, 2, 2 |
| O 39 | 2.127 | 8.035 | 1.800 | held |  | 3, 3, 3 |
| O 40 | 3.126 | 1.951 | 2.752 | 0.026 | +0.010 | 3, 3, 3 |
| O 41 | 5.867 | 5.023 | 3.057 | 0.083 | +0.060 | 2, 2, 2 |
| O 42 | 8.066 | 9.961 | 3.141 | 0.077 | +0.016 | 3, 3, 2 |
| O 43 | 7.042 | 7.509 | 3.256 | 0.075 | +0.072 | 3, 3, 3 |
| O 44 | 4.067 | 8.791 | 3.647 | 0.033 | +0.028 | 3, 3, 3 |
| O 45 | 2.894 | 5.813 | 3.731 | 0.243 | −0.110 | 3, 3, 2 |
| O 46 | 1.050 | 3.828 | 4.215 | 0.298 | +0.293 | 3, 3, 3 |
| O 47 | 1.373 | 0.728 | 4.752 | 0.097 | +0.043 | 3, 3, 3 |
| O 48 | 6.203 | 1.633 | 5.117 | 0.289 | +0.288 | 4, 4, 3 |
| O 49 | 3.625 | 3.279 | 5.448 | 0.567 | +0.477 | 3, 3, 3 |
| O 50 | 1.577 | 8.393 | 5.201 | 0.097 | +0.049 | 3, 3, 3 |
| O 51 | 5.245 | 7.135 | 5.422 | 0.312 | +0.191 | 3, 3, 3 |
| O 52 | 7.667 | 6.133 | 5.700 | 0.501 | +0.430 | 3, 3, 2 |
| O 53 | 6.792 | 9.317 | 5.655 | 0.353 | +0.341 | 3, 3, 3 |
| O 54 | 2.880 | 5.916 | 6.257 | 0.184 | −0.167 | 3, 2, 2 |
| O 55 | 1.202 | 3.738 | 6.849 | 0.333 | +0.310 | 3, 2, 2 |
| O 56 | 7.608 | 0.328 | 7.167 | 0.319 | +0.110 | 2, 1, 1 |
| Sr 57 | 2.110 | 4.536 | −4.501 | 0.314 | +0.135 | 9, 8, 7 |
| Sr 58 | 5.034 | 3.675 | −1.834 | held |  | 8, 8, 8 |
| Sr 59 | 7.413 | 6.807 | −1.577 | held |  | 9, 9, 9 |
| Sr 60 | 0.545 | 1.924 | 2.429 | held |  | 9, 9, 8 |
| Sr 61 | 3.825 | 0.860 | 4.804 | 0.202 | −0.157 | 8, 6, 6 |
| Sr 62 | 6.157 | 4.081 | 5.350 | 0.144 | +0.133 | 9, 7, 7 |
| Mo 63 | 5.635 | 5.403 | −5.308 | 0.380 | −0.137 | 4, 4, 4 |
| Mo 64 | 0.452 | 1.471 | −5.230 | 0.121 | +0.098 | 6, 6, 6 |
| Mo 65 | 7.817 | 8.527 | −5.342 | 0.235 | +0.213 | 6, 6, 4 |
| Mo 66 | 4.218 | 1.371 | −4.912 | 0.155 | −0.094 | 6, 5, 5 |
| Mo 67 | 6.980 | 0.035 | −1.818 | held |  | 6, 6, 6 |
| Mo 68 | 3.457 | 7.241 | −1.629 | held |  | 6, 6, 6 |
| Mo 69 | 1.050 | 2.937 | −1.464 | held |  | 6, 6, 5 |
| Mo 70 | 4.007 | 2.509 | 1.350 | held |  | 4, 4, 4 |
| Mo 71 | 7.940 | 8.981 | 1.663 | held |  | 6, 6, 6 |
| Mo 72 | 6.484 | 5.887 | 1.665 | held |  | 6, 6, 6 |
| Mo 73 | 4.264 | 8.955 | 1.789 | held |  | 6, 6, 6 |
| Mo 74 | 6.971 | 7.582 | 5.029 | 0.101 | +0.053 | 6, 5, 5 |
| Mo 75 | 2.157 | 4.312 | 5.545 | 0.426 | +0.380 | 6, 6, 4 |
| Mo 76 | 7.284 | 0.221 | 5.518 | 0.226 | +0.187 | 6, 6, 5 |
| Sn 77 | 3.976 | 8.710 | −4.899 | 0.151 | −0.104 | 6, 5, 5 |
| Sn 78 | 3.331 | 0.102 | −1.637 | held |  | 6, 6, 6 |
| Sn 79 | 2.751 | 6.041 | 1.792 | held |  | 6, 6, 6 |
| Sn 80 | 3.267 | 7.342 | 4.904 | 0.347 | −0.253 | 6, 5, 5 |

These are the cut slab's bonds that have an atom within 2 Å of the outermost ones, with the same pairs of atoms after relaxing.

| Bond | Count | Mean and range as cut (Å) | Relaxed (Å) |
| --- | --- | --- | --- |
| Mo–O | 37 | 1.929 (1.71 to 2.33) | 1.957 (1.68 to 2.64) |
| Sn–O | 8 | 2.056 (2.02 to 2.09) | 2.020 (1.94 to 2.13) |
| Sr–O | 11 | 2.658 (2.42 to 2.96) | 2.691 (2.46 to 3.19) |

No surface stress is taken from this slab, since a held atom is under more than 0.5 eV/Å or has lost a neighbour.

By Tersoff and Hamann's rule, an STM's current follows the density of the states between the Fermi level and the bias, at the tip. The tip is set to follow the density that those states have on average 2.5 Å above the outermost atom, or 8 times their largest near 5 Å if that is more. From VASP's partial densities the program returned:

| States | Window on the slab's zero (eV) | Levels in it | Density followed (e/Å³) | Lowest and highest tip (Å) | Corrugation (Å) |
| --- | --- | --- | --- | --- | --- |
| empty | −0.18 to 0.33 | 16 | 1.93e−05 | −0.42 and 1.93 | at least 2.35 |

The tip is kept between −2.0 and 5 Å. An image that rests on few levels depends on the k-mesh. Narrow numerical spikes, at 1 grid point, were replaced by the median around them. A crystal with a gap would have to be doped, or be a thin film on a conductor, to be imaged.

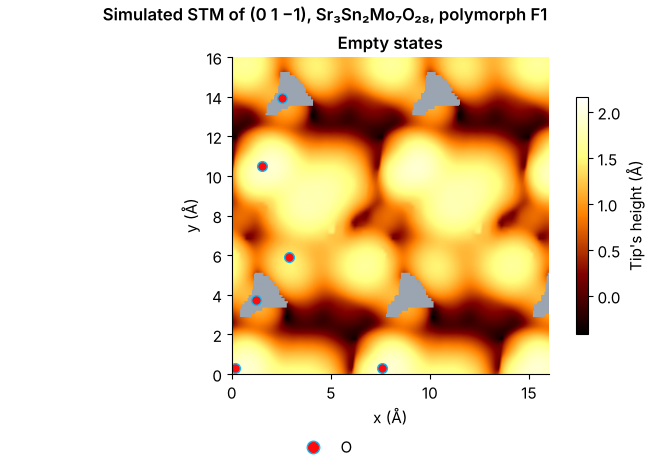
The (0 1 −1) slab's upper side in a simulated constant-current STM, from its empty states within 0.5 eV of the gap. Heights are from the outermost atom, and the atoms within 1.2 Å of that are marked in the left half. In the grey areas the tip came within 1.5 Å of an atom, or within 0.15 Å of its lowest allowed height, before it reached that current, and gaps of under about 1 Å between such areas are grey too.

### What the slabs give

| Face | DFT (J/m²) | PET-MAD (J/m²) | Ratio | 2γ in DFT (meV/Å²) |
| --- | --- | --- | --- | --- |
| (001) | 0.510 | 0.479 | 1.06 | 63.6 |
| (100) | 0.630 | 0.597 | 1.06 | 78.7 |
| (0 1 −1) | 0.645 | 0.607 | 1.06 | 80.6 |

The errors of (001) in J/m² are 0.000 for further relaxation, 0.004 for the thickness and 0.000 for the mesh, which combine as √(0.000² + 0.004² + 0.000²) = 0.004 (rounded up to 0.01). The errors of (100) in J/m² are 0.000 for further relaxation, 0.035 for the thickness and 0.000 for the mesh, which combine as √(0.000² + 0.035² + 0.000²) = 0.035. The errors of (0 1 −1) in J/m² are 0.000 for further relaxation, 0.048 for the thickness and 0.000 for the mesh, which combine as √(0.000² + 0.048² + 0.000²) = 0.048. The mesh's was found on (001), and is taken for every face. The error bars cover further relaxation, the thickness and the mesh. They don't cover the functional's own error.

The least work that parts the crystal along (001) is that of making two faces, 2γ = 1.019 J/m². A real crack takes more.

### Other orderings of this polymorph

Each of these is ranked in the same way, and the faces below are calculated in DFT. Its indices refer to its own conventional cell, so they needn't name the same plane.

#### F1-2

It stands for 17% of the weight, and its P1 cell has a = 7.394, b = 7.473 and c = 9.833 Å, α = 71.5°, β = 83.0° and γ = 81.8°. In PET-MAD its faces have (001) 0.490, (010) 0.604, (100) 0.718, (011) 0.723, (2 0 −1) 0.811, (0 1 −1) 0.825, (1 −1 0) 0.875, (101) 0.890, (111) 0.901, (1 0 −1) 0.908 and (110) 0.912 J/m².

##### The (001) face of F1-2

The slab has 80 atoms in 2 repeats of the crystal, and as cut is 18.0 Å thick between its outermost atoms, with 15.4 Å of vacuum. Its surface cell is 7.394 by 7.473 Å at 81.8°, with an area of 54.69 Å², and its k-mesh is 3×3×1. The cut breaks 6 Sr–O bonds and 1 Sn–O bond in each surface cell. For speed the projectors are applied in real space, here and in the crystal's run. Its two sides differ, so a dipole correction is applied, and the energy is the mean of the two. The 28 atoms nearest the middle are held.

The crystal itself is calculated first, in a cell with the same surface vectors and a 3×3×2 mesh, so that errors of the mesh cancel. VASP printed:

```
  FREE ENERGIE OF THE ION-ELECTRON SYSTEM (eV)
  ---------------------------------------------------
  free  energy   TOTEN  =      -548.85313240 eV

  energy  without entropy=     -548.85313240  energy(sigma->0) =     -548.85313240

 POSITION                                       TOTAL-FORCE (eV/Angst)
 -----------------------------------------------------------------------------------
      5.18112      4.47925      0.67925         0.007299      0.002013     -0.000601
      6.11278      2.89395      8.90004        -0.000733     -0.001632     -0.010350
      7.64485      7.64407      7.44564        -0.000810     -0.000463     -0.002252
      7.82004      5.93487      1.11117         0.005388     -0.004916      0.000274
      5.23534      6.31975      7.65211        -0.011982     -0.000690     -0.015447
      4.11498      5.25877      5.55338        -0.008151      0.001132      0.003294
      1.26823      2.38625      2.94311        -0.000104      0.000422      0.000461
      3.19072      7.76398      6.22875         0.001435      0.000373      0.007940
      4.81694      5.75945      3.10129        -0.000324      0.001866     -0.000121
      5.70043      0.79407      2.31950         0.003826     -0.005182     -0.002150
      5.74661      9.30291      6.27513         0.000635      0.003423      0.000362
      4.43113      8.74124      8.55059         0.005441     -0.000106     -0.004257
      6.47515      6.61435      5.15649        -0.002931      0.001963     -0.003872
      5.09573      3.19972      3.93167        -0.002277     -0.003823      0.001125
      3.63250      2.20789      0.97247         0.002536      0.000570     -0.001285
      2.98052      6.43004      8.62266        -0.003988      0.001027      0.000018
      3.43045      3.94757      7.74529         0.001359      0.006928     -0.006016
      0.62595      0.91680      0.76040         0.008990      0.000993     -0.004200
      1.04794      2.52222      7.79994        -0.008843      0.000658     -0.001640
      8.20048      9.00813      5.12208        -0.006619      0.005572      0.002891
      7.31777      4.67869      3.40886         0.000629      0.002035     -0.003145
      6.54169      4.30126      6.16208        -0.001617     -0.002229      0.001168
      2.03620      7.10929      3.63184        -0.001106     -0.000741      0.000521
      2.61222      4.68695      1.58606        -0.006750      0.002011      0.006257
      1.55188      5.57621      6.30268        -0.003962      0.004683      0.005912
      7.46254      5.15680      8.56274         0.004252      0.001789      0.000261
      2.23134      2.70682      5.46142        -0.000350      0.000188     -0.005170
      4.39751      8.31288      3.80254         0.008261     -0.002360     -0.002912
      2.32051      4.64259      3.94027        -0.000003      0.000405     -0.001824
      3.95861      7.25389      1.23987         0.001309     -0.001242      0.000338
      7.44952      3.52373      1.08597        -0.000617      0.003506     -0.001022
      2.84865      2.40518      7.21426        -0.006652     -0.014419      0.008864
      3.17005      6.08438      6.84136         0.027423     -0.015553     -0.000450
      5.79296      4.86202      4.22188        -0.002315      0.005322      0.005768
      7.49414      7.55578      0.75594        -0.020120      0.012336      0.019316
      3.58554      3.83208      0.39331        -0.008624     -0.003393     -0.000483
      6.97163      6.02258      7.12241         0.009657     -0.008577      0.005734
      2.62921      8.64458      4.21521         0.004522      0.007117     -0.001989
      6.30598      8.54531      4.38291         0.001023     -0.001465      0.000854
      6.56544      2.36425      6.98431         0.004894      0.000459     -0.002171
 -----------------------------------------------------------------------------------
    total drift:                                0.004573      0.004663     -0.009020
```

Its 40 atoms have −548.8531 eV, or −13.72133 eV each, and its largest force is 0.032 eV/Å. Those leftover forces are taken off the slab's, and the work that they do is added back to its energy, so that only the face moves the atoms.

The slab's point 1:

```
       N       E                     dE             d eps       ncg     rms          rms(c)
DAV:   1    -0.109437412869E+04   -0.10944E+04   -0.14819E+01  7240   0.254E+01    0.151E+01
DAV:   2    -0.109421675697E+04    0.15737E+00   -0.19361E+00  8068   0.800E+00    0.133E+01
DAV:   3    -0.109416415207E+04    0.52605E-01   -0.27755E-01  8064   0.404E+00    0.759E+00
DAV:   4    -0.109413563913E+04    0.28513E-01   -0.13703E-01  8160   0.392E+00    0.128E+00
DAV:   5    -0.109413556631E+04    0.72821E-04   -0.73471E-02  7704   0.117E+00    0.842E-01
DAV:   6    -0.109413331422E+04    0.22521E-02   -0.97279E-03  8224   0.469E-01    0.642E-01
DAV:   7    -0.109413235575E+04    0.95846E-03   -0.43023E-03  7688   0.340E-01    0.424E-01
DAV:   8    -0.109413170150E+04    0.65425E-03   -0.17417E-03  7696   0.397E-01    0.201E-01
DAV:   9    -0.109413249156E+04   -0.79006E-03   -0.16865E-03  7496   0.219E-01    0.175E-01
DAV:  10    -0.109413274895E+04   -0.25739E-03   -0.16287E-04  4624   0.110E-01    0.932E-02
DAV:  11    -0.109413373894E+04   -0.98998E-03   -0.77033E-04  6568   0.177E-01    0.415E-02
DAV:  12    -0.109413427262E+04   -0.53368E-03   -0.57253E-04  6584   0.941E-02    0.358E-02
DAV:  13    -0.109413444806E+04   -0.17544E-03   -0.57845E-05  3880   0.533E-02    0.316E-02
DAV:  14    -0.109413496241E+04   -0.51435E-03   -0.69549E-05  3960   0.730E-02    0.169E-02
DAV:  15    -0.109413527475E+04   -0.31234E-03   -0.26785E-04  5352   0.578E-02    0.209E-02
DAV:  16    -0.109413532652E+04   -0.51772E-04   -0.19900E-05  3352   0.457E-02    0.161E-02
DAV:  17    -0.109413564717E+04   -0.32065E-03   -0.91210E-05  4136   0.537E-02    0.864E-03
DAV:  18    -0.109413570175E+04   -0.54576E-04   -0.50145E-05  3584   0.481E-02    0.649E-03
DAV:  19    -0.109413576178E+04   -0.60037E-04   -0.62656E-05  3696   0.440E-02    0.758E-03
DAV:  20    -0.109413579579E+04   -0.34008E-04   -0.28445E-05  3264   0.442E-02    0.562E-03
DAV:  21    -0.109413578021E+04    0.15583E-04   -0.29615E-05  3352   0.358E-02
   1 F= -.10941358E+04 E0= -.10941358E+04  d E =-.194311E-62

  FREE ENERGIE OF THE ION-ELECTRON SYSTEM (eV)
  ---------------------------------------------------
  free  energy   TOTEN  =     -1094.13578021 eV

  energy  without entropy=    -1094.13578021  energy(sigma->0) =    -1094.13578021

 dipolmoment           0.000000      0.000000     -0.358188 electrons x Angstroem

 POSITION                                       TOTAL-FORCE (eV/Angst)
 -----------------------------------------------------------------------------------
      1.35888      2.39473      7.66754        -0.010292     -0.129668      0.081534
      4.69196      5.53081      7.77057         0.104280      0.026936      0.054669
      7.30361      4.80704      8.06722        -0.090612     -0.029491      0.046924
      1.98365      7.12959      8.37087         0.063235      0.107686      0.059288
      3.41830      0.85972      8.57687         0.059826      0.020166      0.000557
      5.19435      3.06973      8.67007         0.011082     -0.040366      0.016090
      7.17276      1.59273      9.90210        -0.116358      0.026765      0.064844
      6.44221      6.58137      9.88443         0.015604      0.050771      0.079670
      2.27104      2.71571     10.21228         0.014095     -0.038408      0.094691
      4.09779      5.23026     10.27350        -0.045098     -0.004714      0.057463
      6.56780      4.29351     10.89545         0.005037     -0.018703      0.015138
      2.17252      0.35678     10.98460         0.014124      0.052870      0.019499
      4.71512      1.97070     11.15103        -0.017731     -0.078253      0.018481
      1.55442      5.57819     11.03765        -0.048025     -0.005046      0.000920
      6.56246      0.23543     12.16576         0.011424     -0.012277      0.019367
      5.23928      6.29381     12.40035        -0.012592      0.010530      0.056578
      3.41706      3.96219     12.51777         0.007098     -0.028000      0.004707
      1.05877      2.53558     12.60366        -0.031235     -0.001190      0.047775
      3.36958      1.34423     13.30748        -0.085572      0.081152      0.034315
      7.46254      5.15680     13.31963         0.087368     -0.097017      0.128010
      2.98052      6.43004     13.37955         0.093417     -0.025694     -0.255797
      6.11278      2.89395     13.65692         0.110533      0.065101      0.228272
      5.31664      0.06197     14.72949         0.064075      0.013114      0.017730
      1.82302      3.89654     14.81064         0.015631      0.027070      0.110275
      4.82957      5.18763     15.02270         0.021983     -0.057461      0.084321
      0.56140      1.51759     15.16141        -0.008915      0.002343      0.063113
      2.74774      0.26967     15.63630        -0.043227      0.042053      0.196384
      6.89750      3.77381     16.36974        -0.070295      0.068734      0.302693
      2.46530      5.36599     16.99335         0.012382     -0.110324      0.206905
      4.95246      1.34216     17.15153        -0.012786      0.008432      0.051308
      0.05913      0.26141     17.45909         0.006418     -0.001746      0.001681
      2.17172      2.69201     17.68208         0.010433      0.180557      0.095376
      4.53303      3.89560     17.85278        -0.155286      0.090304      0.044059
      6.29281      6.17946     17.98191        -0.045211     -0.182595      0.035002
      0.94184      4.59085     19.17231         0.056107     -0.190280     -0.148876
      6.61067      2.19707     19.20673        -0.016785     -0.047809      0.183260
      3.42841      5.68656     19.51166        -0.025495      0.245081      0.550967
      4.25050      0.84148     19.60362        -0.016729      0.184811      0.343364
      7.75283      7.24750     20.18382         0.021732      0.002393      0.033799
      3.38600      3.36689     20.27020         0.016853      0.013565      0.012223
      5.86062      4.88819     20.31115        -0.041351      0.046904      0.055190
      1.74391      1.19385     20.38699        -0.043240     -0.001418      0.002303
      7.71002      3.19292     21.52465         0.004835      0.016586      0.018741
      5.36013      1.76715     21.78108        -0.033538      0.015488     -0.020512
      4.58797      6.91852     21.83023         0.008043     -0.006096      0.003382
      2.27348      5.38487     21.89237         0.018514      0.033631     -0.022011
      4.63166      4.31482     22.60856         0.051683      0.060874     -0.003311
      0.28855      0.61397     22.52848         0.013437      0.037330      0.072658
      3.12962      2.19684     22.69858        -0.018994      0.009719     -0.039281
      7.26832      5.72881     22.84411         0.001354     -0.001273     -0.046448
      6.38395      2.44943     24.23796         0.025309      0.003953     -0.076013
      2.97733      6.72193     24.26909         0.062856      0.010126     -0.026595
      3.91911      1.45983     24.96283         0.037563     -0.037495      0.051271
      1.62308      4.26841     24.62186         0.047454     -0.112836      0.003211
      4.50103      4.13556     25.14379        -0.002623     -0.002682      0.063371
      7.79892      6.72129     25.16442         0.082270     -0.036222     -0.008608
      2.30837      4.66411      8.53994         0.009152      0.005950     -0.040843
      1.25243      6.50346     15.13621         0.019741      0.013578     -0.217012
      4.09413      2.83661     15.29011         0.008781     -0.024233     -0.192400
      2.45603      0.22531     17.99051         0.044771      0.170171     -0.013848
      1.35444      1.80385     24.39337         0.011271      0.016792      0.043523
      5.39750      6.39965     24.30799        -0.018816     -0.000288     -0.021739
      1.63464      1.22872      8.89794         0.010323     -0.007328     -0.110097
      5.78688      4.80374      8.88295        -0.030427     -0.015910     -0.112022
      3.17898      6.06930     11.57717         0.082327     -0.013595     -0.067428
      6.97711      5.99219     11.86263        -0.018824      0.047267     -0.047361
      2.84061      2.42161     11.97965        -0.015082      0.013619     -0.064170
      4.78262      6.81182     14.44355        -0.192327     -0.063835     -0.461444
      7.62966      3.13850     14.80618         0.024297     -0.036457     -0.142178
      2.76473      4.22730     18.26545         0.224499     -0.436121     -0.522901
      5.92848      0.44474     18.27211         0.052880      0.089244     -0.132658
      3.34473      1.69418     20.92637        -0.030058     -0.101185     -0.071977
      7.04129      1.56418     21.20490         0.034788     -0.008793     -0.095628
      4.08484      5.34907     21.23471        -0.000122     -0.002137     -0.078776
      4.69685      2.79190     24.07012        -0.076546      0.089008     -0.015779
      1.42512      5.87753     24.01567        -0.176553      0.154735      0.195640
      5.20545      1.14583      9.40064        -0.093241      0.073830     -0.138404
      6.63052      2.38927     11.75924         0.035269      0.008541     -0.070464
      6.44150      4.12803     18.43315        -0.124204     -0.247418     -0.600372
      7.79247      5.30097     20.99320         0.034039      0.016588     -0.105588
 -----------------------------------------------------------------------------------
    total drift:                               -0.006917      0.008026      0.130389
```

The slab's point 2, which is its lowest:

```
       N       E                     dE             d eps       ncg     rms          rms(c)
DAV:   1    -0.109416410160E+04   -0.10942E+04   -0.12464E-04  5040   0.937E-02    0.576E-02
DAV:   2    -0.109416416387E+04   -0.62265E-04   -0.23245E-04  5216   0.500E-02    0.332E-02
DAV:   3    -0.109416422178E+04   -0.57910E-04   -0.15657E-05  3344   0.372E-02    0.223E-02
DAV:   4    -0.109416433307E+04   -0.11129E-03   -0.28142E-05  3424   0.463E-02    0.882E-03
DAV:   5    -0.109416434654E+04   -0.13468E-04   -0.16203E-05  3200   0.423E-02
   1 F= -.10941643E+04 E0= -.10941643E+04  d E =-.299174E-13

  FREE ENERGIE OF THE ION-ELECTRON SYSTEM (eV)
  ---------------------------------------------------
  free  energy   TOTEN  =     -1094.16434654 eV

  energy  without entropy=    -1094.16434654  energy(sigma->0) =    -1094.16434654

 dipolmoment           0.000000      0.000000     -0.310800 electrons x Angstroem

 POSITION                                       TOTAL-FORCE (eV/Angst)
 -----------------------------------------------------------------------------------
      1.33892      2.36405      7.66894        -0.009104      0.025302     -0.022347
      4.73277      5.56478      7.78365         0.001177      0.007617      0.017133
      7.32301      4.78346      8.10098        -0.001961     -0.003336     -0.002769
      1.99988      7.11029      8.40183        -0.005637     -0.016824      0.001693
      3.42323      0.86834      8.56131        -0.008443     -0.001095     -0.001592
      5.17355      3.08209      8.67147        -0.003922      0.012394      0.005860
      7.15646      1.59539      9.90381         0.014712      0.012355     -0.010894
      6.44328      6.59263      9.90063        -0.007162     -0.007370     -0.003052
      2.26849      2.71089     10.21420        -0.004261     -0.004222     -0.002908
      4.09676      5.22594     10.28118        -0.007936     -0.007927     -0.017421
      6.56332      4.29549     10.90352        -0.003760     -0.003633      0.001923
      2.17912      0.36066     10.98699        -0.008989     -0.011655      0.009838
      4.70954      1.95430     11.15695         0.011483      0.004950     -0.006533
      1.55205      5.58007     11.03915         0.010494      0.005938      0.002443
      6.57285      0.23869     12.18156        -0.008957     -0.012829      0.001206
      5.23924      6.29891     12.40920        -0.009410      0.012135     -0.019992
      3.41993      3.95886     12.52078         0.005598      0.026055     -0.004040
      1.05735      2.53413     12.60828        -0.014384      0.009195     -0.011015
      3.36958      1.34423     13.30748        -0.100676      0.074311      0.081993
      7.46254      5.15680     13.31963         0.081618     -0.082058      0.109523
      2.98052      6.43004     13.37955         0.073505     -0.036590     -0.283722
      6.11278      2.89395     13.65692         0.095149      0.067077      0.225151
      5.31664      0.06197     14.72949         0.055743      0.015750      0.030886
      1.82302      3.89654     14.81064         0.024592      0.029697      0.115388
      4.82957      5.18763     15.02270         0.019483     -0.058926      0.088001
      0.56140      1.51759     15.16141        -0.009184      0.004834      0.071059
      2.74774      0.26967     15.63630        -0.059971      0.053975      0.206526
      6.89750      3.77381     16.36974        -0.073191      0.072545      0.306227
      2.46530      5.36599     16.99335         0.023494     -0.124667      0.224001
      4.95246      1.34216     17.15153        -0.014309      0.017517      0.034754
      0.05913      0.26141     17.45909         0.007182     -0.006177     -0.033257
      2.17172      2.69201     17.68208         0.023740      0.202227      0.098193
      4.53303      3.89560     17.85278        -0.142563      0.102429      0.073011
      6.29281      6.17946     17.98191        -0.070452     -0.254186      0.071327
      0.94184      4.59085     19.17231         0.039921     -0.187176     -0.142697
      6.61067      2.19707     19.20673         0.086075      0.065294     -0.019383
      3.42841      5.68656     19.51166         0.017748      0.314969      0.513377
      4.25050      0.84148     19.60362        -0.115817      0.181201      0.211747
      7.77745      7.24839     20.17799        -0.011012     -0.021331     -0.014061
      3.39076      3.37535     20.27900        -0.008074      0.000958      0.023324
      5.85896      4.89011     20.32716        -0.023238      0.023359      0.000652
      1.74777      1.20174     20.40339         0.000862      0.001958      0.006550
      7.73685      3.21739     21.54043        -0.004292     -0.009090     -0.010573
      5.38347      1.78353     21.66855        -0.044367      0.024426      0.033569
      4.60750      6.93844     21.81618         0.000644      0.017463      0.001563
      2.28751      5.42839     21.87879        -0.030718      0.025631     -0.004334
      4.60612      4.36191     22.65275         0.004471      0.009127      0.021302
      0.25708      0.63621     22.55985         0.013189     -0.000126     -0.014469
      3.17867      2.20107     22.71437         0.003034     -0.016878      0.008036
      7.27713      5.76178     22.85067         0.019117      0.005162     -0.012369
      6.28252      2.48316     24.21103        -0.043576     -0.000347      0.034723
      2.98861      6.81137     24.24390        -0.015336      0.022545     -0.018268
      3.80894      1.65959     25.08501        -0.011238      0.053120      0.067445
      1.69484      4.33679     24.58831         0.034879     -0.001114     -0.012981
      4.58586      4.32430     25.25002         0.000456      0.035330      0.022945
      7.81950      6.77926     25.17893         0.019690     -0.010974     -0.005894
      2.33590      4.64303      8.53138         0.001041      0.009847      0.012864
      1.25243      6.50346     15.13621         0.010811      0.020120     -0.221839
      4.09413      2.83661     15.29011         0.014512     -0.024533     -0.190615
      2.45603      0.22531     17.99051         0.035176      0.203486      0.014034
      1.30029      1.90030     24.37458         0.009218     -0.007600     -0.024253
      5.41143      6.56626     24.28889        -0.001738      0.030524     -0.010608
      1.63911      1.21839      8.90675         0.008212      0.012163      0.041222
      5.79927      4.80570      8.89868         0.014265      0.004533      0.012167
      3.17678      6.06978     11.57752         0.013147      0.011365      0.015917
      6.97645      6.00377     11.86786         0.016021     -0.015970      0.008145
      2.83957      2.42072     11.98247        -0.025292     -0.047048      0.007406
      4.78262      6.81182     14.44355        -0.158189     -0.079943     -0.406256
      7.62966      3.13850     14.80618         0.018915     -0.042295     -0.159603
      2.76473      4.22730     18.26545         0.158140     -0.470591     -0.500202
      5.92848      0.44474     18.27211         0.104413      0.136386      0.010345
      3.35968      1.70167     20.93499         0.049303     -0.033797     -0.024168
      7.06992      1.58377     21.19293        -0.016223     -0.032680      0.019419
      4.09288      5.36900     21.22973         0.004479     -0.031974      0.008622
      4.62291      2.96227     24.18065         0.034883     -0.067764     -0.136682
      1.43765      5.95902     24.01040        -0.024543      0.017705      0.031122
      5.19707      1.15744      9.39381        -0.009280     -0.007781     -0.001285
      6.62851      2.39088     11.75819         0.003378      0.005544      0.002484
      6.44150      4.12803     18.43315        -0.094021     -0.255311     -0.544723
      7.80132      5.31736     20.99387         0.017252      0.007299     -0.010312
 -----------------------------------------------------------------------------------
    total drift:                                0.003151      0.012680      0.145884
```

The whole job in r²SCAN+rVV10, with the crystal's run, took 154 minutes on a machine with 16 CPU cores. For each point the relaxation's driver returned the following. Its force is the largest on a free atom, after the crystal's are taken off.

| Point | Energy (eV) | Work added back (eV) | Largest force (eV/Å) | Surface energy (J/m²) | Expected further fall (J/m²) | Electronic cycles |
| --- | --- | --- | --- | --- | --- | --- |
| 1 | −1094.1358 | −0.0034 | 0.282 | 0.5225 | 0.0041 | 21 |
| 2 | −1094.1643 | −0.0021 | 0.156 | 0.5185 | 0.0026 | 5 |

At the lowest point, γ = (E_slab + W − N e_crystal)/2A = (−1094.1643 + (−0.0021) − 80 × (−13.72133))/(2 × 54.69) = 0.03236 eV/Å², or 0.518 J/m². PET-MAD gave 0.490. The largest force on a held atom is 0.70 eV/Å. The relaxation ends here, since a further step is expected to gain under 0.004 J/m².

To test the thickness, the same cut is relaxed in PET-MAD with more repeats and a deeper skin of free atoms, in the cut's own symmetry. It returned:

| Atoms | Thickness (Å) | Energy (eV) | Crystal's energy per atom (eV) | γ (J/m²) |
| --- | --- | --- | --- | --- |
| 80 | 17.96 | −692.7469 | −8.701195 | 0.4905 |
| 120 | 27.26 | −1041.0055 | −8.701195 | 0.4596 |

Once relaxed it has O outermost. The atom that moved most is O 53, by 1.65 Å. The atoms are numbered in the order of VASP's output. In the table x and y lie in the face and z is the height above the slab's middle, all in Å. The move is from the atom's place in the crystal, and a positive outward move is away from the middle. Neighbours are counted out to the bonds' cutoffs.

| Atom | x | y | z | Move | Outward | Neighbours in the crystal, as cut and relaxed |
| --- | --- | --- | --- | --- | --- | --- |
| O 1 | 1.339 | 2.364 | −9.013 | 0.080 | +0.031 | 3, 2, 2 |
| O 2 | 4.733 | 5.565 | −8.898 | 0.225 | +0.075 | 3, 2, 2 |
| O 3 | 7.323 | 4.783 | −8.581 | 0.123 | +0.065 | 3, 2, 2 |
| O 4 | 2.000 | 7.110 | −8.280 | 0.039 | −0.013 | 3, 2, 2 |
| O 5 | 3.423 | 0.868 | −8.120 | 0.099 | −0.002 | 3, 2, 2 |
| O 6 | 5.174 | 3.082 | −8.010 | 0.142 | +0.017 | 3, 3, 2 |
| O 7 | 7.156 | 1.595 | −6.778 | 0.034 | −0.025 | 2, 2, 2 |
| O 8 | 6.443 | 6.593 | −6.781 | 0.041 | +0.013 | 1, 1, 1 |
| O 9 | 2.268 | 2.711 | −6.467 | 0.038 | +0.004 | 2, 2, 2 |
| O 10 | 4.097 | 5.226 | −6.400 | 0.047 | +0.029 | 2, 2, 2 |
| O 11 | 6.563 | 4.295 | −5.778 | 0.027 | +0.015 | 1, 1, 1 |
| O 12 | 2.179 | 0.361 | −5.695 | 0.050 | −0.001 | 1, 1, 1 |
| O 13 | 4.710 | 1.954 | −5.525 | 0.136 | −0.125 | 2, 2, 2 |
| O 14 | 1.552 | 5.580 | −5.642 | 0.021 | +0.020 | 2, 2, 2 |
| O 15 | 6.573 | 0.239 | −4.500 | 0.025 | +0.021 | 2, 2, 2 |
| O 16 | 5.239 | 6.299 | −4.272 | 0.021 | 0.000 | 1, 1, 1 |
| O 17 | 3.420 | 3.959 | −4.161 | 0.024 | −0.019 | 2, 2, 2 |
| O 18 | 1.057 | 2.534 | −4.073 | 0.054 | −0.051 | 2, 2, 2 |
| O 19 | 3.370 | 1.344 | −3.374 | held |  | 2, 2, 2 |
| O 20 | 7.463 | 5.157 | −3.362 | held |  | 2, 2, 2 |
| O 21 | 2.981 | 6.430 | −3.302 | held |  | 2, 2, 2 |
| O 22 | 6.113 | 2.894 | −3.025 | held |  | 3, 3, 3 |
| O 23 | 5.317 | 0.062 | −1.952 | held |  | 3, 3, 3 |
| O 24 | 1.823 | 3.897 | −1.871 | held |  | 3, 3, 3 |
| O 25 | 4.830 | 5.188 | −1.659 | held |  | 2, 2, 2 |
| O 26 | 0.561 | 1.518 | −1.520 | held |  | 2, 2, 2 |
| O 27 | 2.748 | 0.270 | −1.045 | held |  | 4, 4, 4 |
| O 28 | 6.897 | 3.774 | −0.312 | held |  | 3, 3, 3 |
| O 29 | 2.465 | 5.366 | 0.312 | held |  | 3, 3, 3 |
| O 30 | 4.952 | 1.342 | 0.470 | held |  | 3, 3, 3 |
| O 31 | 0.059 | 0.261 | 0.778 | held |  | 3, 3, 3 |
| O 32 | 2.172 | 2.692 | 1.001 | held |  | 3, 3, 3 |
| O 33 | 4.533 | 3.896 | 1.171 | held |  | 3, 3, 3 |
| O 34 | 6.293 | 6.179 | 1.300 | held |  | 3, 3, 3 |
| O 35 | 0.942 | 4.591 | 2.491 | held |  | 2, 2, 2 |
| O 36 | 6.611 | 2.197 | 2.525 | held |  | 1, 1, 1 |
| O 37 | 3.428 | 5.687 | 2.830 | held |  | 2, 2, 2 |
| O 38 | 4.250 | 0.841 | 2.922 | held |  | 2, 2, 2 |
| O 39 | 7.777 | 7.248 | 3.496 | 0.061 | −0.034 | 1, 1, 1 |
| O 40 | 3.391 | 3.375 | 3.597 | 0.071 | 0.000 | 1, 1, 1 |
| O 41 | 5.859 | 4.890 | 3.646 | 0.024 | +0.002 | 2, 2, 2 |
| O 42 | 1.748 | 1.202 | 3.722 | 0.090 | +0.050 | 2, 2, 2 |
| O 43 | 7.737 | 3.217 | 4.859 | 0.063 | +0.045 | 2, 2, 2 |
| O 44 | 5.383 | 1.784 | 4.987 | 0.124 | −0.034 | 1, 1, 1 |
| O 45 | 4.607 | 6.938 | 5.135 | 0.031 | +0.021 | 2, 2, 2 |
| O 46 | 2.288 | 5.428 | 5.197 | 0.090 | +0.029 | 2, 2, 2 |
| O 47 | 4.606 | 4.362 | 5.971 | 0.075 | +0.052 | 2, 2, 2 |
| O 48 | 0.257 | 0.636 | 5.878 | 0.128 | −0.053 | 2, 2, 2 |
| O 49 | 3.179 | 2.201 | 6.033 | 0.203 | +0.041 | 2, 2, 2 |
| O 50 | 7.277 | 5.762 | 6.169 | 0.153 | −0.100 | 3, 3, 3 |
| O 51 | 6.283 | 2.483 | 7.529 | 0.633 | +0.188 | 3, 3, 2 |
| O 52 | 2.989 | 6.811 | 7.562 | 0.157 | +0.140 | 3, 3, 3 |
| O 53 | 3.809 | 1.660 | 8.403 | 1.649 | +0.769 | 2, 2, 3 |
| O 54 | 1.695 | 4.337 | 7.907 | 0.218 | +0.134 | 2, 2, 2 |
| O 55 | 4.586 | 4.324 | 8.568 | 1.292 | +0.320 | 4, 3, 2 |
| O 56 | 7.819 | 6.779 | 8.497 | 0.557 | −0.484 | 3, 2, 2 |
| Sr 57 | 2.336 | 4.643 | −8.150 | 0.166 | +0.166 | 9, 8, 7 |
| Sr 58 | 1.252 | 6.503 | −1.545 | held |  | 8, 8, 8 |
| Sr 59 | 4.094 | 2.837 | −1.391 | held |  | 11, 11, 11 |
| Sr 60 | 2.456 | 0.225 | 1.309 | held |  | 9, 9, 9 |
| Sr 61 | 1.300 | 1.900 | 7.693 | 0.213 | −0.055 | 8, 6, 6 |
| Sr 62 | 5.411 | 6.566 | 7.607 | 0.815 | −0.295 | 11, 8, 7 |
| Mo 63 | 1.639 | 1.218 | −7.775 | 0.101 | +0.065 | 3, 3, 3 |
| Mo 64 | 5.799 | 4.806 | −7.783 | 0.098 | +0.080 | 3, 3, 3 |
| Mo 65 | 3.177 | 6.070 | −5.104 | 0.026 | +0.021 | 4, 4, 4 |
| Mo 66 | 6.976 | 6.004 | −4.814 | 0.023 | +0.011 | 3, 3, 3 |
| Mo 67 | 2.840 | 2.421 | −4.699 | 0.021 | −0.011 | 4, 4, 4 |
| Mo 68 | 4.783 | 6.812 | −2.238 | held |  | 3, 3, 3 |
| Mo 69 | 7.630 | 3.139 | −1.875 | held |  | 4, 4, 4 |
| Mo 70 | 2.765 | 4.227 | 1.584 | held |  | 3, 3, 3 |
| Mo 71 | 5.928 | 0.445 | 1.591 | held |  | 3, 3, 3 |
| Mo 72 | 3.360 | 1.702 | 4.253 | 0.077 | +0.043 | 4, 4, 4 |
| Mo 73 | 7.070 | 1.584 | 4.511 | 0.048 | +0.020 | 3, 3, 3 |
| Mo 74 | 4.093 | 5.369 | 4.548 | 0.061 | −0.035 | 4, 4, 4 |
| Mo 75 | 4.623 | 2.962 | 7.499 | 0.779 | +0.444 | 3, 3, 3 |
| Mo 76 | 1.438 | 5.959 | 7.329 | 0.183 | −0.089 | 4, 4, 4 |
| Sn 77 | 5.197 | 1.157 | −7.288 | 0.259 | −0.254 | 6, 5, 5 |
| Sn 78 | 6.629 | 2.391 | −4.923 | 0.071 | −0.017 | 6, 6, 6 |
| Sn 79 | 6.441 | 4.128 | 1.752 | held |  | 6, 6, 6 |
| Sn 80 | 7.801 | 5.317 | 4.312 | 0.062 | −0.041 | 6, 6, 6 |

These are the cut slab's bonds that have an atom within 2 Å of the outermost ones, with the same pairs of atoms after relaxing.

| Bond | Count | Mean and range as cut (Å) | Relaxed (Å) |
| --- | --- | --- | --- |
| Mo–O | 13 | 1.774 (1.69 to 1.92) | 1.773 (1.71 to 1.95) |
| Sn–O | 5 | 2.080 (2.01 to 2.11) | 2.028 (1.98 to 2.07) |
| Sr–O | 22 | 2.689 (2.44 to 3.15) | 2.749 (2.44 to 4.18) |

Over the orderings F1-1 and F1-2, which stand for 100% of the weight at 300 K, the lowest face in DFT averages 0.51 J/m², with a spread of 0.00. The weighted mean is (0.826 × 0.510 + 0.174 × 0.518)/1.000 = 0.511 J/m².

### Result

Of the 3 faces calculated in r²SCAN+rVV10, the lowest is (001) at 0.51 ± 0.01 J/m², with O outermost. Its cut breaks 1 Sn–O bond and 4 Sr–O bonds in each surface cell. Making two such faces takes 2γ = 1.02 J/m², or 64 meV/Å². Next come (100) at 0.63 ± 0.04 and (0 1 −1) at 0.65 ± 0.05 J/m². PET-MAD gives 0.48, 0.60 and 0.61 for these. The error bars cover further relaxation, the thickness and the mesh. They don't cover the functional's own error. In PET-MAD the 12 faces run from 0.48 to 1.20 J/m².

By PET-MAD's energies the equilibrium crystal has the most area on (001) (32% of its area), (100) (26%) and (0 1 −1) (22%), with a mean of 0.59 J/m².

### Limits

The faces are clean, in vacuum and at 0 K, and have the crystal's own composition. A rearrangement that one shake missed, a reconstruction in a larger cell, another termination or adsorbed molecules could lower them. The two sides of (001) differ, so its energy is their mean. The two sides of (100) differ, so its energy is their mean. The two sides of (0 1 −1) differ, so its energy is their mean.

On (001) of F1-1 the slab's unlike sides leave an electric field in its middle, so γ in DFT may change with the thickness by more than PET-MAD's test and the ± show.

Further known sources of error: the slab's atoms that were held still; the cell's limited size.

## Adsorption of small molecules on Sr₃Sn₂Mo₇O₂₈, polymorph F1

### Set-up

The slabs are cut from F1-1, the ordering of polymorph F1 that stands for the most weight at 300 K, 83%. Its indices are those of the surface energies.

The adsorption energy is E = E_both − E_slab − E_molecule, which is negative where the molecule binds. It bears on how the crystal takes to air, and on its use as a sensor or a catalyst.

The face is (001), on its best cut. It is the upper side of the (001) slab, whose other side differs and isn't searched. It is in a slab of 80 atoms whose surface cell is 7.42 by 7.44 Å at 100.1°, with one molecule in it. The sites are searched in PET-MAD, an open machine-learned potential trained on r²SCAN, with the D3 dispersion correction added. D3 alone treats Mo as Ag. In each try the molecule is turned at random, lowered at a random place until it touches, and relaxed together with 18 of the slab's atoms. Those over 4 Å under the top are held. Water is also started split, as OH and H. A molecule counts as split if its own bonds have changed. After each try the molecule is taken away and the face relaxed again. If that lies over 0.05 eV under the clean face, the molecule has also set off a change of the face, and E_slab is the changed face's energy. A try doesn't count if it gains over 6 eV, if it only swaps an H with the slab, or if the molecule or a piece of it ends over 4.5 Å from the slab.

### The search

PET-MAD returned −693.0487 eV for the clean slab, and the following for the molecules alone.

| Molecule | Energy (eV) | Bonds (Å) |
| --- | --- | --- |
| H₂O | −15.3019 | O–H 0.96, O–H 0.96 |
| CO₂ | −24.7570 | C–O 1.16, C–O 1.16 |
| CO | −16.0395 | O–C 1.13 |
| NH₃ | −20.7768 | N–H 1.01, N–H 1.01, N–H 1.01 |

#### H₂O

The contacts are the shortest distance from each of the molecule's elements to the slab, and name the molecule's atom first. The height is its mean above the face's outermost atom.

| Started | Ended | Energy (eV) | E_slab (eV) | Adsorption energy (eV) | Its bonds (Å) | Closest contacts (Å) | Height (Å) | Face's largest move (Å) | Counts |
| --- | --- | --- | --- | --- | --- | --- | --- | --- | --- |
| whole | whole | −710.0022 | −693.0487 | −1.651 | O–H 0.97, O–H 1.01 | H–O 1.59, O–Sn 2.14 | 0.26 | 0.15 | yes |
| split | whole | −710.0012 | −693.0487 | −1.650 | O–H 0.97, O–H 1.02 | H–O 1.58, O–Sn 2.14 | 0.27 | 0.15 | yes |
| whole | whole | −710.0009 | −693.0487 | −1.650 | O–H 0.97, O–H 1.02 | H–O 1.56, O–Sn 2.13 | 0.26 | 0.14 | yes |
| split | whole | −709.9039 | −693.0487 | −1.553 | O–H 0.97, O–H 1.02 | H–O 1.55, O–Sn 2.15 | 0.35 | 0.08 | yes |
| whole | whole | −709.9037 | −693.0487 | −1.553 | O–H 0.97, O–H 1.02 | H–O 1.56, O–Sn 2.15 | 0.36 | 0.09 | yes |
| split | whole | −709.9035 | −693.0487 | −1.553 | O–H 0.97, O–H 1.02 | H–O 1.56, O–Sn 2.15 | 0.35 | 0.08 | yes |
| whole | whole | −709.9034 | −693.0487 | −1.553 | O–H 0.97, O–H 1.02 | H–O 1.55, O–Sn 2.15 | 0.36 | 0.08 | yes |
| whole | whole | −709.9033 | −693.0487 | −1.553 | O–H 0.97, O–H 1.02 | H–O 1.56, O–Sn 2.15 | 0.33 | 0.11 | yes |
| split | split | −709.8488 | −693.0487 | −1.498 | O–H 0.96 | H–O 1.00, O–Sn 1.96 | 0.00 | 0.26 | yes |
| split | split | −709.8145 | −693.0487 | −1.464 | O–H 0.96 | H–O 1.00, O–Sn 1.96 | 0.14 | 0.25 | yes |
| whole | whole | −709.5902 | −693.0487 | −1.239 | O–H 0.97, O–H 0.97 | O–Sn 2.21, H–O 2.38 | 0.66 | 0.17 | yes |
| split | split | −709.4802 | −693.0487 | −1.130 | O–H 0.96 | H–O 1.04, O–Sn 2.02 | 0.31 | 0.57 | yes |
| split | whole | −709.1018 | −693.0487 | −0.751 | O–H 0.96, O–H 0.97 | H–O 2.06, O–Sr 2.56 | 1.13 | 0.19 | yes |
| whole | whole | −709.1010 | −693.0487 | −0.750 | O–H 0.96, O–H 0.97 | H–O 2.12, O–Sr 2.56 | 1.15 | 0.17 | yes |
| whole | whole | −709.0985 | −693.0487 | −0.748 | O–H 0.96, O–H 0.96 | H–O 2.23, O–Sr 2.56 | 1.20 | 0.18 | yes |
| whole | whole | −709.0985 | −693.0487 | −0.748 | O–H 0.96, O–H 0.96 | H–O 2.23, O–Sr 2.56 | 1.21 | 0.19 | yes |
| whole | whole | −709.0818 | −693.0487 | −0.731 | O–H 0.96, O–H 0.96 | H–O 2.34, O–Sr 2.55 | 1.42 | 0.12 | yes |
| split | whole | −709.0753 | −693.0487 | −0.725 | O–H 0.96, O–H 0.97 | H–O 2.13, O–Sr 2.56 | 1.46 | 0.12 | yes |
| whole | whole | −709.0468 | −693.0487 | −0.696 | O–H 0.96, O–H 0.97 | H–O 1.91, O–Sr 2.60 | 1.61 | 0.19 | yes |
| whole | whole | −709.0127 | −693.0487 | −0.662 | O–H 0.96, O–H 0.97 | H–O 1.91, O–Sr 2.61 | 1.73 | 0.22 | yes |
| whole | whole | −709.0118 | −693.0487 | −0.661 | O–H 0.96, O–H 0.97 | H–O 1.93, O–Sr 2.62 | 1.73 | 0.21 | yes |
| whole | whole | −708.6116 | −693.0487 | −0.261 | O–H 0.96, O–H 0.97 | H–O 1.85, O–O 2.78 | 1.37 | 0.11 | yes, though still falling |
| split | split | −707.6520 | −693.0487 | 0.699 | O–H 0.97 | H–O 0.97, O–Mo 2.04 | 0.21 | 1.21 | yes |
| split | split | −707.3224 | −693.0487 | 1.028 | O–H 0.96 | H–O 0.97, O–Mo 1.98 | 1.13 | 0.57 | yes |
| split | split | −707.0639 | −693.0487 | 1.287 | O–H 0.96 | H–O 1.00, O–Sr 2.22 | 1.27 | 0.44 | yes |
| split | split | −705.3942 | −693.0487 | 2.956 | O–H 0.98 | O–O 1.45, H–Sn 1.68 | 0.57 | 0.33 | yes |
| split | split | −705.3590 | −693.0487 | 2.992 | O–H 0.99 | O–O 1.44, H–Sn 1.67 | 0.32 | 0.26 | yes |
| split | split | −704.7839 | −693.0487 | 3.567 | H–H 0.75 | O–O 1.42, H–Sr 2.85 | 1.28 | 1.08 | yes |

#### CO₂

| Started | Ended | Energy (eV) | E_slab (eV) | Adsorption energy (eV) | Its bonds (Å) | Closest contacts (Å) | Height (Å) | Face's largest move (Å) | Counts |
| --- | --- | --- | --- | --- | --- | --- | --- | --- | --- |
| whole | whole | −718.5769 | −693.0487 | −0.771 | C–O 1.15, C–O 1.17 | O–Sn 2.34, C–O 2.62 | 1.22 | 0.08 | yes |
| whole | whole | −718.5381 | −693.0487 | −0.732 | C–O 1.15, C–O 1.17 | O–Sn 2.34, C–O 2.86 | 1.39 | 0.05 | yes |
| whole | whole | −718.5215 | −693.0487 | −0.716 | C–O 1.15, C–O 1.17 | O–Sn 2.33, C–O 2.76 | 1.37 | 0.08 | yes |
| whole | whole | −718.5115 | −693.0487 | −0.706 | C–O 1.15, C–O 1.17 | O–Sn 2.36, C–O 2.80 | 1.32 | 0.10 | yes |
| whole | whole | −718.5049 | −693.0487 | −0.699 | C–O 1.15, C–O 1.17 | O–Sn 2.37, C–O 2.89 | 1.43 | 0.05 | yes |
| whole | whole | −718.5049 | −693.0487 | −0.699 | C–O 1.15, C–O 1.17 | O–Sn 2.37, C–O 2.97 | 1.42 | 0.06 | yes |
| whole | whole | −718.3356 | −693.0487 | −0.530 | C–O 1.15, C–O 1.17 | O–Sr 2.70, C–O 2.86 | 2.27 | 0.15 | yes |
| whole | whole | −718.3345 | −693.0487 | −0.529 | C–O 1.15, C–O 1.17 | O–Sr 2.69, C–O 2.87 | 2.27 | 0.19 | yes |
| whole | whole | −718.3238 | −693.0487 | −0.518 | C–O 1.15, C–O 1.17 | O–Sr 2.69, C–O 2.77 | 2.29 | 0.13 | yes |
| whole | whole | −718.2436 | −693.0487 | −0.438 | C–O 1.15, C–O 1.16 | O–Sr 2.61, C–O 3.55 | 2.73 | 0.06 | yes |
| whole | whole | −718.2003 | −693.0487 | −0.395 | C–O 1.16, C–O 1.16 | C–O 2.66, O–O 2.83 | 2.00 | 0.16 | yes |
| whole | whole | −718.1744 | −693.0487 | −0.369 | C–O 1.16, C–O 1.16 | O–O 3.10, C–O 3.11 | 2.13 | 0.10 | yes |
| whole | whole | −718.1558 | −693.0487 | −0.350 | C–O 1.16, C–O 1.16 | C–O 3.05, O–O 3.12 | 2.21 | 0.11 | yes |
| whole | whole | −718.1229 | −693.0487 | −0.317 | C–O 1.16, C–O 1.16 | O–O 3.02, C–O 3.15 | 2.40 | 0.05 | yes |

#### CO

| Started | Ended | Energy (eV) | E_slab (eV) | Adsorption energy (eV) | Its bonds (Å) | Closest contacts (Å) | Height (Å) | Face's largest move (Å) | Counts |
| --- | --- | --- | --- | --- | --- | --- | --- | --- | --- |
| whole | whole | −709.7654 | −693.0487 | −0.677 | O–C 1.12 | C–Sn 2.39, O–O 3.03 | 1.05 | 0.10 | yes |
| whole | whole | −709.4230 | −693.0487 | −0.335 | O–C 1.12 | C–Sr 2.93, O–O 3.67 | 2.15 | 0.08 | yes |
| whole | whole | −709.4216 | −693.0487 | −0.333 | O–C 1.12 | C–O 2.91, O–O 3.49 | 2.40 | 0.05 | yes |
| whole | whole | −709.4084 | −693.0487 | −0.320 | O–C 1.12 | C–Sr 2.95, O–O 3.94 | 2.58 | 0.06 | yes |
| whole | whole | −709.4061 | −693.0487 | −0.318 | O–C 1.12 | C–O 2.81, O–O 3.27 | 2.34 | 0.11 | yes |
| whole | whole | −709.3903 | −693.0487 | −0.302 | O–C 1.12 | C–Sr 2.97, O–O 3.56 | 2.29 | 0.09 | yes |
| whole | whole | −709.3552 | −693.0487 | −0.267 | O–C 1.13 | O–Sn 2.53, C–O 2.95 | 1.16 | 0.05 | yes |
| whole | whole | −709.2841 | −693.0487 | −0.196 | O–C 1.13 | O–Sr 2.88, C–O 3.27 | 2.29 | 0.05 | yes |
| whole | whole | −709.2439 | −693.0487 | −0.156 | O–C 1.13 | C–O 3.27, O–O 3.30 | 2.80 | 0.03 | yes |
| whole | whole | −709.2400 | −693.0487 | −0.152 | O–C 1.13 | O–O 3.13, C–O 3.15 | 2.33 | 0.02 | yes |
| whole | whole | −709.2357 | −693.0487 | −0.147 | O–C 1.13 | C–O 3.26, O–O 3.40 | 2.37 | 0.08 | yes |
| whole | whole | −709.2122 | −693.0487 | −0.124 | O–C 1.13 | C–O 3.06, O–O 3.11 | 1.92 | 0.07 | yes |
| whole | whole | −709.1979 | −693.0487 | −0.110 | O–C 1.13 | C–O 3.23, O–O 3.25 | 2.33 | 0.02 | yes |
| whole | whole | −709.1818 | −693.0487 | −0.094 | O–C 1.13 | C–O 3.38, O–O 3.45 | 2.51 | 0.02 | yes |

#### NH₃

| Started | Ended | Energy (eV) | E_slab (eV) | Adsorption energy (eV) | Its bonds (Å) | Closest contacts (Å) | Height (Å) | Face's largest move (Å) | Counts |
| --- | --- | --- | --- | --- | --- | --- | --- | --- | --- |
| whole | whole | −715.8566 | −693.0487 | −2.031 | N–H 1.01, N–H 1.02, N–H 1.03 | H–O 1.87, N–Sn 2.18 | 0.58 | 0.15 | yes |
| whole | whole | −715.8559 | −693.0487 | −2.030 | N–H 1.01, N–H 1.02, N–H 1.03 | H–O 1.89, N–Sn 2.18 | 0.59 | 0.15 | yes |
| whole | whole | −715.8549 | −693.0487 | −2.029 | N–H 1.01, N–H 1.02, N–H 1.03 | H–O 1.89, N–Sn 2.18 | 0.58 | 0.15 | yes |
| whole | whole | −715.8475 | −693.0487 | −2.022 | N–H 1.01, N–H 1.02, N–H 1.02 | H–O 2.03, N–Sn 2.19 | 0.62 | 0.14 | yes |
| whole | whole | −715.8455 | −693.0487 | −2.020 | N–H 1.01, N–H 1.01, N–H 1.02 | H–O 2.12, N–Sn 2.19 | 0.61 | 0.14 | yes |
| whole | whole | −714.5805 | −693.0487 | −0.755 | N–H 1.01, N–H 1.01, N–H 1.01 | H–O 2.50, N–Sr 2.67 | 1.91 | 0.12 | yes |
| whole | whole | −714.5764 | −693.0487 | −0.751 | N–H 1.01, N–H 1.01, N–H 1.01 | H–O 2.60, N–Sr 2.65 | 1.95 | 0.11 | yes |
| whole | whole | −714.5718 | −693.0487 | −0.746 | N–H 1.01, N–H 1.01, N–H 1.01 | H–O 2.44, N–Sr 2.67 | 1.96 | 0.10 | yes |
| whole | whole | −714.5647 | −693.0487 | −0.739 | N–H 1.01, N–H 1.01, N–H 1.01 | N–Sr 2.66, H–O 2.69 | 1.99 | 0.13 | yes |
| whole | whole | −714.5642 | −693.0487 | −0.739 | N–H 1.01, N–H 1.01, N–H 1.01 | N–Sr 2.66, H–O 2.70 | 1.99 | 0.11 | yes |
| whole | whole | −714.5540 | −693.0487 | −0.728 | N–H 1.01, N–H 1.01, N–H 1.01 | H–O 2.58, N–Sr 2.67 | 1.91 | 0.11 | yes |
| whole | whole | −713.9957 | −693.0487 | −0.170 | N–H 1.01, N–H 1.01, N–H 1.01 | H–O 2.50, N–O 3.22 | 2.43 | 0.03 | yes |
| whole | whole | −713.9836 | −693.0487 | −0.158 | N–H 1.01, N–H 1.01, N–H 1.01 | H–O 2.57, N–O 3.10 | 2.26 | 0.05 | yes |
| whole | whole | −713.9624 | −693.0487 | −0.137 | N–H 1.01, N–H 1.01, N–H 1.01 | H–O 2.27, N–O 3.25 | 2.23 | 0.04 | yes |

For the most strongly bound try, NH₃, E = −715.8566 − (−693.0487) − (−20.7768) = −2.031 eV. The whole search took 12 minutes on a machine with 60 CPU cores.

### The check in DFT

These lowest tries are run as they are in r²SCAN+rVV10, with a dipole correction, a 600 eV cutoff and a 2×2×1 mesh. Forces remain, since DFT relaxes nothing here and the held atoms never moved. For the clean slab VASP printed:

```
       N       E                     dE             d eps       ncg     rms          rms(c)
DAV:   1    -0.109462598032E+04   -0.10946E+04   -0.13492E+01  4832   0.218E+01    0.136E+01
DAV:   2    -0.109428941345E+04    0.33657E+00   -0.29510E+00  6296   0.105E+01    0.111E+01
DAV:   3    -0.109428608148E+04    0.33320E-02   -0.50849E-01  6008   0.466E+00    0.644E+00
DAV:   4    -0.109428369110E+04    0.23904E-02   -0.14326E-01  6208   0.392E+00    0.197E+00
DAV:   5    -0.109427513475E+04    0.85563E-02   -0.34620E-02  5984   0.157E+00    0.551E-01
DAV:   6    -0.109427579402E+04   -0.65926E-03   -0.92005E-03  6192   0.325E-01    0.422E-01
DAV:   7    -0.109427576678E+04    0.27233E-04   -0.18377E-03  4664   0.201E-01    0.165E-01
DAV:   8    -0.109427583109E+04   -0.64304E-04   -0.64612E-04  4016   0.141E-01
   1 F= -.10942758E+04 E0= -.10942758E+04  d E =-.217225E-13

  FREE ENERGIE OF THE ION-ELECTRON SYSTEM (eV)
  ---------------------------------------------------
  free  energy   TOTEN  =     -1094.27583109 eV

  energy  without entropy=    -1094.27583109  energy(sigma->0) =    -1094.27583109

 dipolmoment           0.000000      0.000000     -0.318060 electrons x Angstroem
```

With NH₃:

```
       N       E                     dE             d eps       ncg     rms          rms(c)
DAV:   1    -0.111691295443E+04   -0.11169E+04   -0.13474E+01  4800   0.217E+01    0.138E+01
DAV:   2    -0.111662090111E+04    0.29205E+00   -0.30683E+00  6424   0.105E+01    0.112E+01
DAV:   3    -0.111661883833E+04    0.20628E-02   -0.50559E-01  6080   0.478E+00    0.625E+00
DAV:   4    -0.111660989173E+04    0.89466E-02   -0.14255E-01  6352   0.410E+00    0.182E+00
DAV:   5    -0.111660257012E+04    0.73216E-02   -0.33955E-02  6064   0.154E+00    0.550E-01
DAV:   6    -0.111660308357E+04   -0.51345E-03   -0.81979E-03  6360   0.315E-01    0.419E-01
DAV:   7    -0.111660313447E+04   -0.50899E-04   -0.16181E-03  4776   0.184E-01    0.182E-01
DAV:   8    -0.111660324357E+04   -0.10910E-03   -0.56412E-04  3888   0.142E-01    0.119E-01
DAV:   9    -0.111660327062E+04   -0.27049E-04   -0.12521E-04  2648   0.114E-01
   1 F= -.11166033E+04 E0= -.11166033E+04  d E =-.148537E-47

  FREE ENERGIE OF THE ION-ELECTRON SYSTEM (eV)
  ---------------------------------------------------
  free  energy   TOTEN  =     -1116.60327062 eV

  energy  without entropy=    -1116.60327062  energy(sigma->0) =    -1116.60327062

 dipolmoment           0.000000      0.000000     -0.747010 electrons x Angstroem

 POSITION                                       TOTAL-FORCE (eV/Angst)
 -----------------------------------------------------------------------------------
      2.02863      1.99825     27.31012        -0.018668     -0.064901      0.086285
      2.80844      3.27075     26.56273         0.025501      0.033426      0.007957
      1.19384      3.42486     27.01143        -0.039614      0.031486      0.033290
      1.91215      2.78320     26.68116         0.039642      0.001636     -0.100383
      4.17859      1.16647      8.16498        -0.046842     -0.036227     -0.057258
      5.94357      6.41605      8.81080         0.103712      0.085184      0.067675
      5.71634      3.14035      9.28665         0.032008      0.035681      0.041964
      1.24397      1.46377      9.21041         0.005795     -0.003290      0.059650
      3.05328      3.83519      8.90826         0.009235     -0.030527      0.037709
      1.14054      6.31138      9.60619        -0.039637      0.051986      0.040780
      3.89621      1.51870     10.87796        -0.006843      0.029879      0.050833
      6.62224      0.32497     10.99418        -0.029218      0.040264      0.111809
     -0.66564      5.36208     11.19508        -0.048324     -0.064886      0.100226
      1.97090      3.71347     11.43798         0.069505      0.035330      0.066635
      1.42125      0.52009     11.89780         0.042889     -0.000982      0.049913
     -0.48909      2.83368     12.00189        -0.036055     -0.002444      0.019663
      4.53263      4.23348     12.01723         0.014579     -0.012750      0.006888
      2.67753      6.24252     12.11910         0.010082     -0.027716      0.040033
      5.25253      1.13362     13.29868        -0.038981      0.003047      0.042487
      5.66068      6.34351     13.45004         0.045002     -0.239515      0.160059
      0.75829      4.87051     13.49499         0.161151      0.003510      0.034386
      2.85202      2.60031     13.66752        -0.128595      0.108778      0.154274
      0.38096      1.53956     14.12257         0.229030      0.100264      0.253710
      5.71134      4.03023     14.31516        -0.110571      0.061035      0.221239
      3.21821      5.13558     14.53038        -0.010807      0.064224      0.313389
      2.76699      0.19203     14.60298        -0.058691     -0.040215      0.292505
      1.24564      3.57194     15.77376         0.025660      0.037411      0.131974
      4.44643      7.11445     15.86292        -0.020068      0.010183      0.116768
     -0.54409      5.81608     15.92617         0.108302      0.017947      0.140610
      3.55748      2.14945     16.43762         0.128775      0.009304      0.188837
      1.04568      1.08370     16.59924        -0.084030     -0.081459      0.276328
      4.66782      4.55002     16.87180        -0.083956     -0.158594      0.324913
      2.16937      5.72869     17.24215         0.126126      0.141458      0.532153
      6.11779      2.75009     18.30843         0.138210      0.128600      0.355955
      4.29969      6.92207     18.67700        -0.028464      0.022398      0.093543
     -0.15449      5.33560     18.76517        -0.002128     -0.140735      0.120912
      3.07975      0.69986     18.80486         0.029689      0.034584      0.052810
      1.23097      2.96500     19.16376        -0.047806      0.015841      0.130416
      2.51276      5.34215     20.18693         0.003914     -0.200384      0.454585
      5.31526      4.13703     20.45256        -0.006377      0.009052      0.538728
      6.75851      1.86801     20.68158        -0.013819     -0.082092      0.267918
      1.93223      0.14784     20.92836         0.056111      0.107034      0.219776
      0.11497      4.35170     21.39108        -0.061760      0.066374      0.132813
      5.57492      6.62341     21.38151        -0.008877      0.055896      0.088783
      4.51920      0.71579     21.48898        -0.183609      0.019897     -0.004438
      2.63890      2.74548     21.59549        -0.003185     -0.175888      0.096989
      3.93220      4.95345     22.75935        -0.098254      0.033636      0.067807
      5.67112      2.86013     22.95023         0.006619     -0.151521      0.161025
      0.74329      1.27250     22.92544         0.012967      0.040141      0.041131
      1.54150      6.46393     23.14385        -0.008248     -0.002421      0.077508
     -0.96790      5.42596     23.58167         0.159284      0.057081      0.173146
      5.69959      0.48652     23.75934        -0.086729      0.015369      0.211175
      3.22820      1.66515     24.00644        -0.007868      0.020350      0.063585
      1.37272      4.02354     24.01250        -0.005990     -0.075859     -0.008373
      1.36191      0.13514     25.35554        -0.001763      0.040919      0.001708
      4.38352      3.49493     25.57602         0.020453     -0.010692     -0.010235
      6.82909      2.24948     25.37565         0.066500      0.040363      0.032147
      2.23787      5.74020     25.91607         0.031143      0.001004     -0.027610
     -0.33673      4.94096     26.07339         0.009535     -0.104578     -0.019409
      4.73243      0.84588     26.30964        -0.039449     -0.033215      0.044530
      3.58867      6.39582      9.60796        -0.009274      0.010017     -0.045770
      0.56445      3.81671      9.47515         0.004003      0.083718     -0.107320
      6.04374      2.19623     15.89599         0.031750     -0.028062     -0.435557
      3.66530      3.12897     18.89720         0.002937      0.022811     -0.364495
      0.48639      0.41245     18.92890        -0.003583     -0.009384     -0.487162
      4.64931      5.91009     25.31116         0.036190     -0.001529     -0.077423
      4.12675      2.45694      9.31865        -0.133704     -0.033794     -0.130318
     -0.36485      7.22312      9.90695         0.025443     -0.062461     -0.120336
      2.90887      4.48415     12.65580        -0.067272     -0.006641     -0.185426
      6.57494      4.39740     12.66074         0.009895      0.017774     -0.256830
      6.93440      0.69139     12.79807        -0.008221      0.015803     -0.195408
      2.08862      1.98582     15.51321        -0.204319      0.017063     -0.526134
      5.11549      5.54704     15.53770         0.102941     -0.028053     -0.637752
      2.63824      6.51709     18.78875        -0.021757      0.003526     -0.755105
     -0.31927      3.74779     19.44318        -0.032453      0.045486     -0.509443
      2.86155      0.98032     22.10093        -0.049801      0.122805     -0.203370
      6.50398      0.82983     22.08849         0.234276      0.158582     -0.165139
      5.63529      4.50530     22.27390        -0.050172     -0.127669     -0.564863
      0.75214      5.79817     25.02665        -0.087601      0.031243     -0.066040
      5.06851      1.95656     25.04739        -0.037413      0.029674     -0.194092
      3.26954      0.81222     12.68051        -0.013098      0.012884     -0.133959
      1.38234      5.60735     15.34777        -0.083587     -0.046693     -0.590177
      1.96779      4.68755     22.14561        -0.009059     -0.102021     -0.442267
      1.31430      2.10019     24.69481         0.057687      0.005240     -0.009834
 -----------------------------------------------------------------------------------
    total drift:                               -0.026610     -0.007470     -0.007723
```

For NH₃ alone:

```
  FREE ENERGIE OF THE ION-ELECTRON SYSTEM (eV)
  ---------------------------------------------------
  free  energy   TOTEN  =       -20.19720939 eV

  energy  without entropy=      -20.19720939  energy(sigma->0) =      -20.19720939
```

So E = −1116.6033 − (−1094.2758) − (−20.1972) = −2.130 eV, against PET-MAD's −2.031. The largest force on the molecule's atoms is 0.11 eV/Å.

With H₂O:

```
       N       E                     dE             d eps       ncg     rms          rms(c)
DAV:   1    -0.111144022120E+04   -0.11114E+04   -0.13560E+01  4912   0.221E+01    0.143E+01
DAV:   2    -0.111112929849E+04    0.31092E+00   -0.30348E+00  6432   0.105E+01    0.109E+01
DAV:   3    -0.111113631969E+04   -0.70212E-02   -0.53759E-01  6096   0.512E+00    0.563E+00
DAV:   4    -0.111110698967E+04    0.29330E-01   -0.14621E-01  6240   0.403E+00    0.136E+00
DAV:   5    -0.111110115803E+04    0.58316E-02   -0.35191E-02  6128   0.140E+00    0.546E-01
DAV:   6    -0.111110159804E+04   -0.44001E-03   -0.78890E-03  6368   0.326E-01    0.404E-01
DAV:   7    -0.111110170464E+04   -0.10660E-03   -0.15171E-03  4824   0.177E-01    0.174E-01
DAV:   8    -0.111110172551E+04   -0.20867E-04   -0.22597E-04  2896   0.152E-01
   1 F= -.11111017E+04 E0= -.11111017E+04  d E =-.102467E-49

  FREE ENERGIE OF THE ION-ELECTRON SYSTEM (eV)
  ---------------------------------------------------
  free  energy   TOTEN  =     -1111.10172551 eV

  energy  without entropy=    -1111.10172551  energy(sigma->0) =    -1111.10172551

 dipolmoment           0.000000      0.000000     -0.451428 electrons x Angstroem

 POSITION                                       TOTAL-FORCE (eV/Angst)
 -----------------------------------------------------------------------------------
      1.43821      3.65757     26.75501        -0.013831      0.042172      0.056035
      2.92476      3.22698     26.34057        -0.009632      0.029568      0.032454
      4.17859      1.16647      8.16498        -0.046794     -0.035595     -0.055585
      5.94357      6.41605      8.81080         0.103269      0.084776      0.068176
      5.71634      3.14035      9.28665         0.030918      0.034976      0.042829
      1.24397      1.46377      9.21041         0.006160     -0.003315      0.059737
      3.05328      3.83519      8.90826         0.009881     -0.031159      0.038324
      1.14054      6.31138      9.60619        -0.039147      0.051937      0.041586
      3.89621      1.51870     10.87796        -0.006483      0.030220      0.050445
      6.62224      0.32497     10.99418        -0.028892      0.040301      0.113009
     -0.66564      5.36208     11.19508        -0.048986     -0.064954      0.100717
      1.97090      3.71347     11.43798         0.069189      0.035124      0.066293
      1.42125      0.52009     11.89780         0.041846     -0.001092      0.049354
     -0.48909      2.83368     12.00189        -0.036950     -0.003645      0.020272
      4.53263      4.23348     12.01723         0.015945     -0.013104      0.007117
      2.67753      6.24252     12.11910         0.010173     -0.027521      0.040052
      5.25253      1.13362     13.29868        -0.039972      0.003388      0.042353
      5.66068      6.34351     13.45004         0.045083     -0.240188      0.160252
      0.75829      4.87051     13.49499         0.160333      0.003484      0.035522
      2.85202      2.60031     13.66752        -0.128929      0.108995      0.155209
      0.38096      1.53956     14.12257         0.228594      0.100499      0.254565
      5.71134      4.03023     14.31516        -0.110017      0.061795      0.219871
      3.21821      5.13558     14.53038        -0.011901      0.063165      0.311174
      2.76699      0.19203     14.60298        -0.058791     -0.039931      0.292545
      1.24564      3.57194     15.77376         0.023981      0.039939      0.133022
      4.44643      7.11445     15.86292        -0.020427      0.010308      0.116805
     -0.54409      5.81608     15.92617         0.109545      0.017385      0.140877
      3.55748      2.14945     16.43762         0.129002      0.009396      0.189558
      1.04568      1.08370     16.59924        -0.084598     -0.081766      0.276460
      4.66782      4.55002     16.87180        -0.083680     -0.158571      0.324515
      2.16937      5.72869     17.24215         0.124937      0.140203      0.530601
      6.11779      2.75009     18.30843         0.135345      0.124205      0.357769
      4.29969      6.92207     18.67700        -0.029335      0.023007      0.094360
     -0.15449      5.33560     18.76517        -0.002163     -0.140894      0.119775
      3.07975      0.69986     18.80486         0.030098      0.033945      0.053929
      1.23097      2.96500     19.16376        -0.047904      0.012956      0.130977
      2.51276      5.34215     20.18693         0.005276     -0.200109      0.458060
      5.31526      4.13703     20.45256        -0.013564      0.000685      0.547218
      6.75851      1.86801     20.68158        -0.028948     -0.085812      0.284849
      1.93223      0.14784     20.92836         0.064733      0.132244      0.200845
      0.11497      4.35170     21.39108        -0.089499      0.057177      0.107934
      5.57492      6.62341     21.38151        -0.018639      0.070611      0.083404
      4.51920      0.71579     21.48898        -0.141959      0.014538      0.021353
      2.63890      2.74548     21.59549         0.005669     -0.187248      0.100748
      3.93349      4.95176     22.76063        -0.131265      0.056526      0.061863
      5.66482      2.86231     22.96056         0.031685     -0.132269      0.122099
      0.74180      1.27499     22.92197        -0.005814      0.047066      0.013193
      1.53713      6.46826     23.13525         0.011128     -0.001180      0.065280
     -0.96894      5.43021     23.57909         0.149546      0.045855      0.158079
      5.70809      0.48813     23.76719        -0.077995     -0.000750      0.189935
      3.23089      1.66660     24.01528        -0.029139     -0.004235      0.042373
      1.37059      4.02716     24.00261        -0.006511     -0.080652     -0.028035
      1.34572      0.15142     25.33880        -0.025528      0.094541      0.024712
      4.33407      3.45595     25.63831         0.035840     -0.035579     -0.031511
      6.84214      2.29376     25.37829         0.114501      0.039824     -0.009720
      2.24285      5.76548     25.88879         0.010997      0.003675     -0.053292
     -0.31743      4.94484     26.06228         0.043780     -0.083514     -0.073325
      4.80206      0.80621     26.29215        -0.028620     -0.034893      0.008563
      1.99598      2.88356     26.56268         0.027040     -0.080176     -0.000311
      3.58867      6.39582      9.60796        -0.009603      0.010135     -0.044869
      0.56445      3.81671      9.47515         0.003355      0.083064     -0.108299
      6.04374      2.19623     15.89599         0.031926     -0.028043     -0.433670
      3.66530      3.12897     18.89720         0.002066      0.022051     -0.363753
      0.48639      0.41245     18.92890        -0.002312     -0.008707     -0.488802
      4.66330      5.88875     25.32930         0.031602     -0.002197     -0.002425
      4.12675      2.45694      9.31865        -0.133407     -0.033531     -0.128311
     -0.36485      7.22312      9.90695         0.027315     -0.061100     -0.120334
      2.90887      4.48415     12.65580        -0.062580     -0.005651     -0.180607
      6.57494      4.39740     12.66074         0.008472      0.017594     -0.253553
      6.93440      0.69139     12.79807        -0.007395      0.014454     -0.193821
      2.08862      1.98582     15.51321        -0.204134      0.016462     -0.526599
      5.11549      5.54704     15.53770         0.102884     -0.028810     -0.637632
      2.63824      6.51709     18.78875        -0.021765      0.002749     -0.756641
     -0.31927      3.74779     19.44318        -0.021631      0.058317     -0.499995
      2.86155      0.98032     22.10093        -0.052384      0.167642     -0.181177
      6.50398      0.82983     22.08849         0.241003      0.168102     -0.186562
      5.63529      4.50530     22.27390        -0.036698     -0.156993     -0.541008
      0.75041      5.82475     25.01260        -0.057869     -0.007722     -0.018734
      5.09408      1.94594     25.05896        -0.067863      0.052975     -0.099024
      3.26954      0.81222     12.68051        -0.010424      0.012388     -0.135771
      1.38234      5.60735     15.34777        -0.083869     -0.047440     -0.587537
      1.96779      4.68755     22.14561         0.007167     -0.122467     -0.469027
      1.31961      2.10555     24.68929        -0.012439     -0.019609     -0.007113
 -----------------------------------------------------------------------------------
    total drift:                               -0.030844      0.001752      0.002833
```

For H₂O alone:

```
  FREE ENERGIE OF THE ION-ELECTRON SYSTEM (eV)
  ---------------------------------------------------
  free  energy   TOTEN  =       -15.06444121 eV

  energy  without entropy=      -15.06444121  energy(sigma->0) =      -15.06444121
```

So E = −1111.1017 − (−1094.2758) − (−15.0644) = −1.761 eV, against PET-MAD's −1.651. The largest force on the molecule's atoms is 0.08 eV/Å.

With H₂O, split:

```
       N       E                     dE             d eps       ncg     rms          rms(c)
DAV:   1    -0.111124011817E+04   -0.11112E+04   -0.12989E+01  4640   0.220E+01    0.126E+01
DAV:   2    -0.111097761614E+04    0.26250E+00   -0.32509E+00  6424   0.106E+01    0.116E+01
DAV:   3    -0.111096086677E+04    0.16749E-01   -0.47068E-01  6120   0.421E+00    0.805E+00
DAV:   4    -0.111098353558E+04   -0.22669E-01   -0.18182E-01  6256   0.515E+00    0.356E+00
DAV:   5    -0.111096358824E+04    0.19947E-01   -0.55131E-02  6096   0.250E+00    0.574E-01
DAV:   6    -0.111096448565E+04   -0.89742E-03   -0.15824E-02  6272   0.423E-01    0.491E-01
DAV:   7    -0.111096444953E+04    0.36124E-04   -0.23299E-03  5024   0.248E-01    0.220E-01
DAV:   8    -0.111096454735E+04   -0.97820E-04   -0.64069E-04  4080   0.141E-01    0.126E-01
DAV:   9    -0.111096455107E+04   -0.37197E-05   -0.13836E-04  2648   0.129E-01
   1 F= -.11109646E+04 E0= -.11109646E+04  d E =-.108635E-17

  FREE ENERGIE OF THE ION-ELECTRON SYSTEM (eV)
  ---------------------------------------------------
  free  energy   TOTEN  =     -1110.96455107 eV

  energy  without entropy=    -1110.96455107  energy(sigma->0) =    -1110.96455107

 dipolmoment           0.000000      0.000000     -0.198950 electrons x Angstroem

 POSITION                                       TOTAL-FORCE (eV/Angst)
 -----------------------------------------------------------------------------------
      2.34439      3.46209     26.57488         0.040332      0.081959      0.018517
     -0.56597      3.33466     25.80008        -0.042902      0.051161      0.056582
      4.17859      1.16647      8.16498        -0.047794     -0.033537     -0.056598
      5.94357      6.41605      8.81080         0.105799      0.087365      0.068701
      5.71634      3.14035      9.28665         0.028625      0.034069      0.042122
      1.24397      1.46377      9.21041         0.005915     -0.006331      0.059867
      3.05328      3.83519      8.90826         0.011263     -0.033634      0.037309
      1.14054      6.31138      9.60619        -0.042427      0.054383      0.041821
      3.89621      1.51870     10.87796        -0.006838      0.032359      0.049342
      6.62224      0.32497     10.99418        -0.027150      0.040498      0.115674
     -0.66564      5.36208     11.19508        -0.049068     -0.063714      0.103830
      1.97090      3.71347     11.43798         0.070832      0.035309      0.069692
      1.42125      0.52009     11.89780         0.038958     -0.001891      0.050073
     -0.48909      2.83368     12.00189        -0.036518     -0.003192      0.021451
      4.53263      4.23348     12.01723         0.015277     -0.013274      0.008016
      2.67753      6.24252     12.11910         0.009977     -0.028716      0.041701
      5.25253      1.13362     13.29868        -0.037645      0.002559      0.042862
      5.66068      6.34351     13.45004         0.044606     -0.238758      0.159458
      0.75829      4.87051     13.49499         0.159985      0.002974      0.033673
      2.85202      2.60031     13.66752        -0.129942      0.109963      0.157086
      0.38096      1.53956     14.12257         0.230487      0.099575      0.252975
      5.71134      4.03023     14.31516        -0.111807      0.062590      0.219437
      3.21821      5.13558     14.53038        -0.010315      0.063110      0.312959
      2.76699      0.19203     14.60298        -0.059903     -0.038619      0.292791
      1.24564      3.57194     15.77376         0.026116      0.036092      0.131305
      4.44643      7.11445     15.86292        -0.020806      0.008014      0.116103
     -0.54409      5.81608     15.92617         0.107583      0.018073      0.139639
      3.55748      2.14945     16.43762         0.125255      0.007452      0.184975
      1.04568      1.08370     16.59924        -0.084564     -0.084052      0.279711
      4.66782      4.55002     16.87180        -0.083824     -0.155957      0.320530
      2.16937      5.72869     17.24215         0.128293      0.145063      0.535224
      6.11779      2.75009     18.30843         0.134827      0.096348      0.352696
      4.29969      6.92207     18.67700        -0.019546      0.031854      0.100336
     -0.15449      5.33560     18.76517         0.006962     -0.139141      0.111820
      3.07975      0.69986     18.80486         0.011193      0.049409      0.081560
      1.23097      2.96500     19.16376        -0.015816     -0.020796      0.146187
      2.51276      5.34215     20.18693        -0.011006     -0.156863      0.389105
      5.31526      4.13703     20.45256         0.060549     -0.035152      0.289730
      6.75851      1.86801     20.68158         0.020475     -0.279594      0.426644
      1.93223      0.14784     20.92836         0.132880      0.233723      0.274840
      0.11497      4.35170     21.39108        -0.063032      0.039335      0.055760
      5.57492      6.62341     21.38151         0.003732      0.197710      0.125678
      4.51920      0.71579     21.48898         0.065415     -0.062854      0.194267
      2.63890      2.74548     21.59549         0.094986     -0.382745      0.215289
      3.93333      4.96831     22.73912        -0.136790      0.057779      0.045937
      5.63069      2.85003     22.93009         0.048012     -0.144959      0.151962
      0.73897      1.30138     22.95445        -0.036926     -0.000610     -0.014240
      1.54617      6.47920     23.13198        -0.009342     -0.006607      0.059179
     -0.96380      5.41282     23.57641         0.158571      0.030770      0.130627
      5.74884      0.53443     23.82299        -0.007484     -0.023171      0.061963
      3.22662      1.64123     24.01057         0.022663     -0.025116     -0.017003
      1.38429      4.02779     23.99947         0.017482     -0.064333     -0.036802
      1.28774      0.06830     25.27864        -0.017223      0.135116      0.024800
      4.49558      3.54045     25.53034         0.007228     -0.069834     -0.059459
      6.80917      2.41509     25.40699         0.092372     -0.119822     -0.086874
      2.27193      5.81302     25.86615         0.031707     -0.015397     -0.028644
     -0.30948      4.87557     26.04624         0.092479     -0.077870     -0.112710
      4.78271      0.88466     26.31778        -0.045611     -0.042065      0.036305
      1.98780      2.56831     26.57027        -0.053292     -0.134873     -0.016603
      3.58867      6.39582      9.60796        -0.009858      0.009615     -0.045642
      0.56445      3.81671      9.47515         0.003166      0.082301     -0.109591
      6.04374      2.19623     15.89599         0.030915     -0.026293     -0.435327
      3.66530      3.12897     18.89720         0.025052      0.050188     -0.361282
      0.48639      0.41245     18.92890        -0.008097     -0.018785     -0.527487
      4.73591      5.98114     25.40770         0.068521     -0.011191      0.040106
      4.12675      2.45694      9.31865        -0.134373     -0.032969     -0.131315
     -0.36485      7.22312      9.90695         0.026013     -0.061041     -0.121488
      2.90887      4.48415     12.65580        -0.066097     -0.007610     -0.182856
      6.57494      4.39740     12.66074         0.009510      0.018507     -0.254767
      6.93440      0.69139     12.79807        -0.006327      0.013676     -0.196446
      2.08862      1.98582     15.51321        -0.199982      0.018910     -0.527902
      5.11549      5.54704     15.53770         0.101387     -0.029453     -0.636540
      2.63824      6.51709     18.78875        -0.013010     -0.069578     -0.761656
     -0.31927      3.74779     19.44318        -0.124542      0.188081     -0.452449
      2.86155      0.98032     22.10093        -0.785832     -0.085862     -0.705930
      6.50398      0.82983     22.08849         0.715625      0.700550      0.132994
      5.63529      4.50530     22.27390        -0.293298     -0.204565     -0.371689
      0.77780      5.78478     25.00499        -0.188330      0.039385      0.003127
      4.88178      1.93431     24.98898        -0.008151      0.227476     -0.070686
      3.26954      0.81222     12.68051        -0.013244      0.011595     -0.134214
      1.38234      5.60735     15.34777        -0.085035     -0.048295     -0.587350
      1.96779      4.68755     22.14561         0.027502     -0.110585     -0.397073
      1.31443      2.09772     24.79511        -0.014780      0.004807      0.026286
 -----------------------------------------------------------------------------------
    total drift:                                0.008807      0.007579     -0.020358
```

So E = −1110.9646 − (−1094.2758) − (−15.0644) = −1.624 eV, against PET-MAD's −1.498. The largest force on the molecule's atoms is 0.15 eV/Å.

With CO₂:

```
       N       E                     dE             d eps       ncg     rms          rms(c)
DAV:   1    -0.112053198606E+04   -0.11205E+04   -0.13572E+01  4808   0.217E+01    0.135E+01
DAV:   2    -0.112023854306E+04    0.29344E+00   -0.30755E+00  6456   0.104E+01    0.115E+01
DAV:   3    -0.112023031045E+04    0.82326E-02   -0.49687E-01  6176   0.455E+00    0.670E+00
DAV:   4    -0.112023255027E+04   -0.22398E-02   -0.13591E-01  6328   0.405E+00    0.170E+00
DAV:   5    -0.112022391594E+04    0.86343E-02   -0.35213E-02  6168   0.158E+00    0.544E-01
DAV:   6    -0.112022446007E+04   -0.54412E-03   -0.90649E-03  6392   0.322E-01    0.413E-01
DAV:   7    -0.112022436908E+04    0.90988E-04   -0.16926E-03  4864   0.190E-01    0.201E-01
DAV:   8    -0.112022441924E+04   -0.50163E-04   -0.89799E-04  4808   0.144E-01    0.989E-02
DAV:   9    -0.112022443466E+04   -0.15422E-04   -0.97910E-05  2640   0.107E-01
   1 F= -.11202244E+04 E0= -.11202244E+04  d E =-.206669E-53

  FREE ENERGIE OF THE ION-ELECTRON SYSTEM (eV)
  ---------------------------------------------------
  free  energy   TOTEN  =     -1120.22443466 eV

  energy  without entropy=    -1120.22443466  energy(sigma->0) =    -1120.22443466

 dipolmoment           0.000000      0.000000     -0.504412 electrons x Angstroem

 POSITION                                       TOTAL-FORCE (eV/Angst)
 -----------------------------------------------------------------------------------
      2.63782      3.35081     27.48523        -0.019607      0.052003     -0.119508
      4.17859      1.16647      8.16498        -0.047302     -0.037073     -0.056851
      5.94357      6.41605      8.81080         0.101351      0.084104      0.066903
      5.71634      3.14035      9.28665         0.033644      0.036647      0.041516
      1.24397      1.46377      9.21041         0.005316     -0.001165      0.059228
      3.05328      3.83519      8.90826         0.008254     -0.030073      0.037397
      1.14054      6.31138      9.60619        -0.038740      0.050759      0.039619
      3.89621      1.51870     10.87796        -0.006602      0.030590      0.048552
      6.62224      0.32497     10.99418        -0.029386      0.039738      0.110262
     -0.66564      5.36208     11.19508        -0.048225     -0.065911      0.098633
      1.97090      3.71347     11.43798         0.067333      0.034786      0.064845
      1.42125      0.52009     11.89780         0.041202     -0.000610      0.048357
     -0.48909      2.83368     12.00189        -0.035060     -0.001593      0.018014
      4.53263      4.23348     12.01723         0.014309     -0.011615      0.006674
      2.67753      6.24252     12.11910         0.011205     -0.030088      0.037848
      5.25253      1.13362     13.29868        -0.037510      0.003503      0.043517
      5.66068      6.34351     13.45004         0.044416     -0.239904      0.159436
      0.75829      4.87051     13.49499         0.158977      0.002227      0.031477
      2.85202      2.60031     13.66752        -0.129202      0.110572      0.154240
      0.38096      1.53956     14.12257         0.228399      0.100768      0.254723
      5.71134      4.03023     14.31516        -0.110541      0.059679      0.220388
      3.21821      5.13558     14.53038        -0.008533      0.063726      0.312954
      2.76699      0.19203     14.60298        -0.059206     -0.038730      0.293421
      1.24564      3.57194     15.77376         0.025583      0.033566      0.132787
      4.44643      7.11445     15.86292        -0.020075      0.012006      0.117315
     -0.54409      5.81608     15.92617         0.106093      0.018670      0.141612
      3.55748      2.14945     16.43762         0.129661      0.009493      0.189645
      1.04568      1.08370     16.59924        -0.085837     -0.081632      0.278531
      4.66782      4.55002     16.87180        -0.084337     -0.160068      0.327717
      2.16937      5.72869     17.24215         0.127287      0.142331      0.534836
      6.11779      2.75009     18.30843         0.143263      0.132454      0.355954
      4.29969      6.92207     18.67700        -0.025293      0.023216      0.093069
     -0.15449      5.33560     18.76517        -0.001485     -0.136311      0.125314
      3.07975      0.69986     18.80486         0.028743      0.037324      0.053183
      1.23097      2.96500     19.16376        -0.045430      0.016135      0.130947
      2.51276      5.34215     20.18693        -0.001833     -0.196989      0.446712
      5.31526      4.13703     20.45256         0.007658     -0.002544      0.505561
      6.75851      1.86801     20.68158        -0.026668     -0.052729      0.230784
      1.93223      0.14784     20.92836         0.092125      0.113256      0.199977
      0.11497      4.35170     21.39108        -0.011136      0.054012      0.188047
      5.57492      6.62341     21.38151        -0.027818      0.062719      0.059795
      4.51920      0.71579     21.48898        -0.170681      0.016425      0.029085
      2.63890      2.74548     21.59549        -0.028404     -0.140786      0.075287
      3.92974      4.94538     22.75179        -0.115828      0.056402      0.079848
      5.67956      2.85815     22.95552         0.029439     -0.178485      0.153751
      0.74897      1.26997     22.90525         0.022182      0.067867      0.059964
      1.53722      6.46305     23.14603         0.014374      0.002983      0.106977
      6.44492      5.43645     23.57152         0.169261      0.062718      0.190427
      5.71585      0.48675     23.76275        -0.105352      0.052144      0.244628
      3.22281      1.68087     24.00424        -0.015847     -0.001672      0.095770
      1.38249      4.02669     24.04095        -0.018027     -0.074774      0.022616
      1.37507      0.18908     25.35431        -0.013490      0.104248      0.039058
      4.38786      3.48942     25.53919        -0.044992      0.040911      0.021923
      6.87467      2.28988     25.39122         0.149455      0.041752      0.014626
      2.18792      5.74269     25.94956         0.024140     -0.029334     -0.020619
     -0.42290      5.01606     26.05151         0.081380     -0.066384     -0.043139
      4.76918      0.84977     26.28831        -0.016819      0.012607      0.026729
      1.92022      2.68493     26.84414        -0.090694     -0.092894     -0.039508
      3.29468      3.97254     28.19333         0.124284      0.096579      0.139168
      3.58867      6.39582      9.60796        -0.008888      0.009372     -0.046605
      0.56445      3.81671      9.47515         0.003866      0.083823     -0.108933
      6.04374      2.19623     15.89599         0.031569     -0.028016     -0.436046
      3.66530      3.12897     18.89720         0.004718      0.025172     -0.363115
      0.48639      0.41245     18.92890        -0.007004     -0.008845     -0.484066
      4.59639      5.91050     25.35070         0.077769     -0.000205     -0.086755
      4.12675      2.45694      9.31865        -0.134324     -0.034250     -0.131196
     -0.36485      7.22312      9.90695         0.024849     -0.062524     -0.121037
      2.90887      4.48415     12.65580        -0.067381     -0.007561     -0.186269
      6.57494      4.39740     12.66074         0.010871      0.018075     -0.256802
      6.93440      0.69139     12.79807        -0.007625      0.014644     -0.196458
      2.08862      1.98582     15.51321        -0.202931      0.016950     -0.524863
      5.11549      5.54704     15.53770         0.101875     -0.026587     -0.637188
      2.63824      6.51709     18.78875        -0.020648      0.002431     -0.755203
     -0.31927      3.74779     19.44318        -0.055153      0.022752     -0.532996
      2.86155      0.98032     22.10093         0.000204      0.023309     -0.262359
      6.50398      0.82983     22.08849         0.156074      0.051076     -0.332699
      5.63529      4.50530     22.27390        -0.081102     -0.046155     -0.491562
      0.71791      5.82895     25.04126        -0.131893     -0.058841     -0.056972
      5.11036      1.97637     25.04320        -0.017162     -0.093499     -0.159533
      3.26954      0.81222     12.68051        -0.013005      0.011965     -0.134275
      1.38234      5.60735     15.34777        -0.083244     -0.046381     -0.588796
      1.96779      4.68755     22.14561        -0.032107     -0.056483     -0.342899
      1.31592      2.10548     24.65429        -0.018702     -0.017782     -0.043392
 -----------------------------------------------------------------------------------
    total drift:                               -0.014422     -0.011181     -0.001846
```

For CO₂ alone:

```
  FREE ENERGIE OF THE ION-ELECTRON SYSTEM (eV)
  ---------------------------------------------------
  free  energy   TOTEN  =       -25.19075556 eV

  energy  without entropy=      -25.19075556  energy(sigma->0) =      -25.19075556
```

So E = −1120.2244 − (−1094.2758) − (−25.1908) = −0.758 eV, against PET-MAD's −0.771. The largest force on the molecule's atoms is 0.21 eV/Å.

### Result

| Molecule | PET-MAD (eV) | DFT at that geometry, where checked (eV) | Closest contacts (Å) |
| --- | --- | --- | --- |
| NH₃ | −2.03 | −2.13 | H–O 1.87, N–Sn 2.18 |
| H₂O | −1.65 | −1.76 | H–O 1.59, O–Sn 2.14 |
| H₂O, split | −1.50 | −1.62 | H–O 1.00, O–Sn 1.96 |
| CO₂ | −0.77 | −0.76 | O–Sn 2.34, C–O 2.62 |
| CO | −0.68 |  | C–Sn 2.39, O–O 3.03 |

DFT differs from PET-MAD by −0.10, −0.11, −0.13 and +0.01 eV. The largest in size, 0.13 eV, is taken as PET-MAD's error bar for the molecules that were checked.

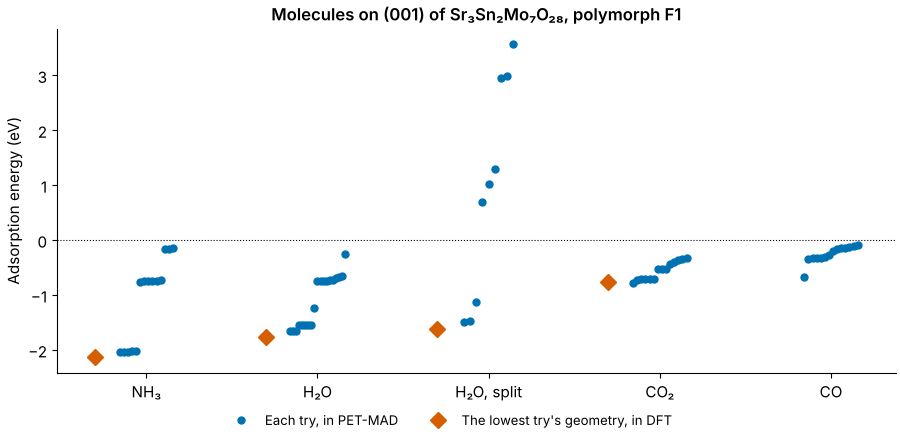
The adsorption energy at the end of each try that counts. Below zero the molecule is bound.

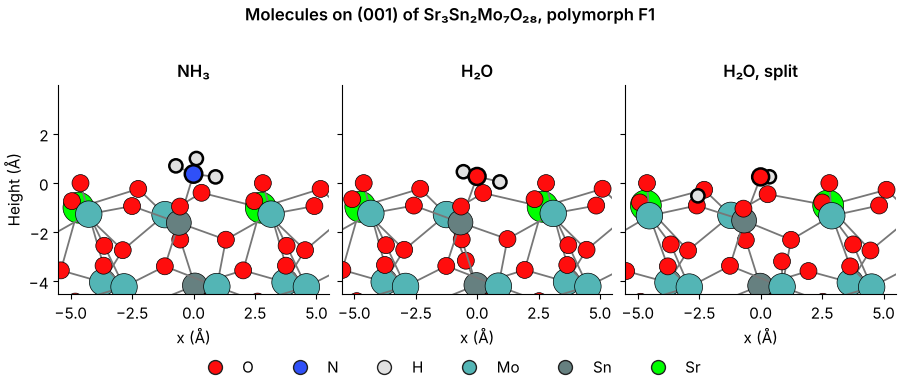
The geometries of the most strongly bound molecules in PET-MAD, seen along y, with a slice of the slab 7.2 Å deep. The molecule's atoms have heavy outlines and are drawn in front, and heights are from the face's outermost atom, which can lie outside the slice.

### Limits

These are static energies at 0 K for one molecule in each cell, with no zero-point energy or entropy. No barrier to splitting was calculated, and a search from random starts can miss the lowest site. Molecules with a spin, such as O₂, were left out, as PET-MAD has none. CO₂ was only started straight, and its lowest try stayed nearly so. Bent and bonded to the face, it might bind far more strongly.
